# Simulated properties of Mg3TeI10, polymorph S1 (part 1 of 2)

The nominal charges in Mg3TeI10 are Mg +2, Te +4 and I -1. A structure search gave the polymorphs and their orderings their names. “The learned potential” is the interatomic potential of that search. PET-MAD and PET-OMat are open learned potentials, and are named wherever they're used. Our DFT code, like VASP, is a plane-wave DFT code. These logs supplement a report on the compound, whose other calculations supply the inputs that aren't derived here.

S1, an ordered state, as relaxed in r²SCAN+rVV10 with no U, in fractional coordinates:
P-1; a 7.225, b 11.047, c 14.625, α 70.9, β 80.4, γ 70.9
Mg 2i 0.401 0.200 0.499
Mg 2i 0.799 0.400 0.499
Mg 1b 0.000 0.000 0.500
Mg 1a 0.000 0.000 0.000
Te 2i 0.386 0.227 0.000
I 2i 0.451 0.351 0.619
I 2i 0.150 0.449 0.379
I 2i 0.123 0.351 0.126
I 2i 0.525 0.547 0.126
I 2i 0.917 0.751 0.124
I 2i 0.299 0.948 0.127
I 2i 0.282 0.852 0.876
I 2i 0.949 0.848 0.380
I 2i 0.249 0.751 0.622
I 2i 0.350 0.047 0.380
Mg has 6 I at 2.88–2.94 Å; Te has 6 I at 2.77–3.24 Å.
By those neighbours, the Mg polyhedra share edges with one another and form isolated groups and sheets; the Te polyhedra share edges with one another and form isolated groups. All the bonds between cations and anions together form chains and sheets.

A calculation below may use another cell or other axes, or relax the structure again.

## Elastic constants of Mg3TeI10, polymorph S1

The elastic tensor says how hard the crystal is to deform in each way, and so whether it is mechanically stable, how stiff a polycrystal or a film of it would be, and how fast sound travels in it. It is found here by straining the cell a little, relaxing the atoms and reading the stress.

### The set-up

The calculations are in VASP, with the projector augmented-wave method, plane waves up to 600 eV and r²SCAN+rVV10. The cell has 28 atoms, and its k-mesh is 3×2×2, centred on Γ. There is no spin polarisation or spin–orbit coupling. Every distorted cell keeps that mesh and the same Fourier grids, of which the finer is 150×240×300, so that the errors of the grids cancel between cells. VASP calculates one fixed geometry at a time, which is called a point, and a quasi-Newton optimiser outside it moves the atoms between points, with a first guess at the curvatures that it corrects as it goes. The first point of a run starts from rough orbitals in PBE.

The cell had already been relaxed, and the atoms were now relaxed again within it. A soft crystal's stress depends strongly on where its atoms sit, so the limit on forces is 3 meV/Å, or 6 after eight points. VASP's input for the last of these points was:

```
ENCUT = 600
PREC = Normal
LASPH = True
GGA_COMPAT = False
LMAXMIX = 6
LREAL = False
ISIF = 2
ALGO = Normal
EDIFF = 1.4e-06
NELM = 100
NELMIN = 5
NBANDS = 108
ISMEAR = 0
SIGMA = 0.03
NGXF = 150
NGYF = 240
NGZF = 300
NGX = 48
NGY = 72
NGZ = 96
AMIX = 0.4
AMIX_MAG = 0.6
BMIX_MAG = 0.3
AMIN = 0.1
METAGGA = R2SCAN
LUSE_VDW = True
IVDW_NL = 2
BPARAM = 11.95
CPARAM = 0.0093
```

At the first point the electrons settled in these cycles, whose columns are the step, the energy in eV, its change, the change of the band energy, the number of evaluations, and the residuals of the orbitals and of the density:

```
DAV:   1    -0.584869402473E+03   -0.58487E+03   -0.63055E+00  1772   0.814E+00    0.545E+00
DAV:   2    -0.584673069836E+03    0.19633E+00   -0.62499E-01  1880   0.220E+00    0.664E+00
DAV:   3    -0.584672443398E+03    0.62644E-03   -0.74518E-02  2112   0.603E-01    0.517E+00
DAV:   4    -0.584650185631E+03    0.22258E-01   -0.52402E-02  1944   0.604E-01    0.149E+00
DAV:   5    -0.584651230809E+03   -0.10452E-02   -0.16946E-02  1984   0.287E-01    0.523E-01
DAV:   6    -0.584651061194E+03    0.16962E-03   -0.60958E-04  2048   0.662E-02    0.405E-01
DAV:   7    -0.584650907451E+03    0.15374E-03   -0.44790E-04  2080   0.594E-02    0.154E-01
DAV:   8    -0.584650926376E+03   -0.18925E-04   -0.43688E-04  2000   0.487E-02    0.110E-01
DAV:   9    -0.584650917402E+03    0.89738E-05   -0.57917E-05  1928   0.223E-02    0.731E-02
DAV:  10    -0.584650918290E+03   -0.88828E-06   -0.16902E-05  1992   0.874E-03    0.373E-02
DAV:  11    -0.584650919293E+03   -0.10031E-05   -0.36206E-06  1424   0.581E-03
```

For each point the next listing has VASP's last cycle, its energy in eV and its stress, and then the largest force. The stress is in kbar, in the order xx, yy, zz, xy, yz, zx, and is positive in compression. Below, stresses are multiplied by −0.1, to be in GPa and positive in tension, and are put in the order xx, yy, zz, yz, xz, xy.

```
point 1
DAV:  11    -0.584650919293E+03   -0.10031E-05   -0.36206E-06  1424   0.581E-03
   1 F= -.58465092E+03 E0= -.58465092E+03  d E =-.541760E-20
  in kB      -0.23792    -0.29056    -0.09194    -0.04680    -0.04456     0.31103
  largest force 35.6 meV/Å
point 2
DAV:   8    -0.584652573363E+03   -0.40733E-06   -0.38680E-06  1608   0.495E-03
   1 F= -.58465257E+03 E0= -.58465257E+03  d E =-.593574E-12
  in kB      -0.31401    -0.29349    -0.02151    -0.02546    -0.16631    -0.23540
  largest force 24.2 meV/Å
point 3
DAV:   6    -0.584653324926E+03    0.28502E-07   -0.96595E-06  1904   0.735E-03
   1 F= -.58465332E+03 E0= -.58465332E+03  d E =-.988006E-11
  in kB      -0.32930    -0.29040    -0.15045    -0.02603    -0.15997    -0.07538
  largest force 3.1 meV/Å
point 4
DAV:   5    -0.584653327164E+03   -0.10422E-07   -0.16116E-06  1104   0.317E-03
   1 F= -.58465333E+03 E0= -.58465333E+03  d E =-.847203E-11
  in kB      -0.33187    -0.29366    -0.13417    -0.02416    -0.15520    -0.08239
  largest force 0.8 meV/Å
point 5
DAV:   5    -0.584653327179E+03   -0.37962E-08   -0.99433E-09   936   0.258E-04
   1 F= -.58465333E+03 E0= -.58465333E+03  d E =-.860807E-11
  in kB      -0.33261    -0.29482    -0.13402    -0.02414    -0.15493    -0.08248
  largest force 1.2 meV/Å
```

The last point's cell, and its atoms' positions in Å and forces in eV/Å, follow. The atoms are in the order 6 Mg, 2 Te and 20 I.

```
  volume of cell :     1040.19
      direct lattice vectors                 reciprocal lattice vectors
    -7.224662400  0.000000000  0.000000000    -0.138414772 -0.047905905  0.039119225
     3.613176600-10.439569300  0.000000000    -0.000000000 -0.095789392  0.029259057
     2.439782400  4.212634300 13.791479200     0.000000000  0.000000000  0.072508538

 POSITION                                       TOTAL-FORCE (eV/Angst)
 -----------------------------------------------------------------------------------
      1.22313     -6.24910      6.87854         0.000016      0.000015     -0.000031
     -2.39821     -4.15741      6.88743         0.000009      0.000007     -0.000016
      1.22651     -2.06952      6.90405        -0.000009     -0.000007      0.000016
      1.21989      2.10632      6.89574         0.000000      0.000000      0.000000
      0.00000      0.00000      0.00000         0.000000      0.000000      0.000000
     -2.39483      0.02217      6.91294        -0.000016     -0.000015      0.000031
      0.00103     -8.07597      0.00007        -0.000070     -0.000482     -0.000036
     -1.17273      1.84903     13.79141         0.000070      0.000482      0.000036
      2.42242     -4.16888      8.54088        -0.000025      0.000016      0.000236
      0.01583     -4.15291      5.22099         0.000045     -0.000048      0.000107
     -1.12717     -6.23895      1.73543        -0.000134      0.000072     -0.000192
     -3.59413     -2.05805      5.25060         0.000025     -0.000016     -0.000236
     -4.74007     -4.19827      1.73829        -0.000413     -0.000020     -0.000495
     -1.18399     -2.07784      1.69291        -0.000475      0.000751      0.000739
     -4.93189      0.00013      1.76732        -0.000327     -0.000015      0.000015
     -3.60136      2.13311     12.09889         0.000364      0.000752     -0.000760
      0.01175      0.01240      5.24729        -0.000096     -0.000017     -0.000261
      2.42966     -8.36004      1.69259        -0.000364     -0.000752      0.000760
      0.01229     -4.14909     12.09857         0.000475     -0.000751     -0.000739
      3.56837     -2.02867     12.05319         0.000413      0.000020      0.000495
     -1.18346     -6.23934      8.54419         0.000096      0.000017      0.000261
     -0.04454      0.01202     12.05605         0.000134     -0.000072      0.000192
      3.76018     -6.22706     12.02416         0.000327      0.000015     -0.000015
     -1.18753     -2.07402      8.57049        -0.000045      0.000048     -0.000107
      2.41843      0.02004      8.58273        -0.000037      0.000049     -0.000207
     -3.59013     -6.24698      5.20875         0.000037     -0.000049      0.000207
      0.01296     -8.34633      5.24400         0.000017      0.000072     -0.000077
     -1.18467      2.11939      8.54748        -0.000017     -0.000072      0.000077
 -----------------------------------------------------------------------------------
    total drift:                               -0.000000      0.000000     -0.000000
```

This is the unstrained structure of polymorph S1. Reduced by its symmetry, with the conventional cell in Å and degrees and one atom of each site, it is:

```
P-1; a 7.225, b 11.047, c 14.625, α 70.9, β 80.4, γ 70.9
Mg 2i 0.401 0.200 0.499
Mg 2i 0.799 0.400 0.499
Mg 1b 0.000 0.000 0.500
Mg 1a 0.000 0.000 0.000
Te 2i 0.387 0.226 0.000
I 2i 0.451 0.351 0.619
I 2i 0.150 0.449 0.379
I 2i 0.126 0.352 0.126
I 2i 0.528 0.547 0.126
I 2i 0.919 0.751 0.123
I 2i 0.300 0.948 0.128
I 2i 0.280 0.850 0.877
I 2i 0.949 0.848 0.380
I 2i 0.249 0.751 0.622
I 2i 0.350 0.047 0.380
Mg has 6 I at 2.89–2.94 Å; Te has 6 I at 2.77–3.23 Å.
```

Tensors and directions refer to the frame that has x along a and y in the plane of a and b. In it the conventional cell's vectors, in Å, are:

```
a = 7.2247 0.0000 0.0000
b = 3.6115 10.4396 0.0000
c = 2.4398 4.2126 13.7915
```

### The strained cells

Hooke's law in Voigt's notation is σ = C ε, where the indices 1 to 6 stand for xx, yy, zz, yz, xz and xy, and a shear is the engineering strain, twice the tensor's entry. The symmetry of this cell leaves 21 independent constants. Each strain gives six stresses, and 6 strains fix them all. Each is taken with both signs, and half the difference of the two stresses is used, which cancels the stress at rest and the term of second order. In each run the first point has the atoms carried along by the strain, and the later ones relax them at a fixed cell. The last geometry is calculated again, from its own orbitals, since the stress settles later than the energy. The forces' change between such repeats is their noise, and can take them a little over the limit.

Strain 1 is ε₁ = 1%.

```
point 1
DAV:  11    -0.584634710342E+03   -0.11430E-05   -0.28228E-06  1288   0.503E-03
   1 F= -.58463471E+03 E0= -.58463471E+03  d E =-.477762E-14
  in kB      -5.65890    -2.15451    -2.22995    -0.02456    -0.15043    -0.40473
  largest force 79.9 meV/Å
point 2
DAV:   8    -0.584639376981E+03    0.35245E-06   -0.30227E-07  1032   0.155E-03
   1 F= -.58463938E+03 E0= -.58463938E+03  d E =-.289283E-13
  in kB      -4.19277    -1.38283    -0.63467    -0.02543    -0.14644     0.03710
  largest force 5.6 meV/Å
point 3
DAV:   5    -0.584639394804E+03    0.49299E-06   -0.83304E-07  1028   0.238E-03
   1 F= -.58463939E+03 E0= -.58463939E+03  d E =-.339551E-13
  in kB      -4.26987    -1.41511    -0.69744    -0.02506    -0.14916     0.02080
  largest force 0.7 meV/Å
point 4
DAV:   5    -0.584639394685E+03    0.36434E-08   -0.12633E-08   912   0.293E-04
   1 F= -.58463939E+03 E0= -.58463939E+03  d E =-.358768E-13
  in kB      -4.27056    -1.41651    -0.69840    -0.02503    -0.14922     0.02132
  largest force 0.6 meV/Å
```

The last point's cell, positions and forces are:

```
  volume of cell :     1050.59
      direct lattice vectors                 reciprocal lattice vectors
    -7.296909000 -0.000000000  0.000000000    -0.137044329 -0.047905906  0.039119225
     3.649308400-10.439569300 -0.000000000     0.000000000 -0.095789392  0.029259057
     2.464180200  4.212634300 13.791479200     0.000000000 -0.000000000  0.072508538

 POSITION                                       TOTAL-FORCE (eV/Angst)
 -----------------------------------------------------------------------------------
      1.23499     -6.24904      6.87811         0.000018      0.000024      0.000004
     -2.42246     -4.15746      6.88789         0.000021      0.000006      0.000004
      1.23904     -2.06947      6.90359        -0.000021     -0.000006     -0.000004
      1.23209      2.10632      6.89574        -0.000000     -0.000000      0.000000
      0.00000      0.00000      0.00000        -0.000000     -0.000000      0.000000
     -2.41841      0.02211      6.91336        -0.000018     -0.000024     -0.000004
      0.00111     -8.08327      0.00012         0.000046     -0.000000      0.000026
     -1.18453      1.85633     13.79136        -0.000046      0.000000     -0.000026
      2.44623     -4.16933      8.53417        -0.000009     -0.000028      0.000070
      0.01615     -4.15264      5.22682        -0.000033     -0.000068      0.000039
     -1.12705     -6.24407      1.73368         0.000041     -0.000019     -0.000076
     -3.62965     -2.05760      5.25731         0.000009      0.000028     -0.000070
     -4.77683     -4.19286      1.73633         0.000229     -0.000152     -0.000065
     -1.20860     -2.07624      1.68525        -0.000200      0.000521      0.000070
     -4.99412      0.00012      1.76576         0.000040      0.000013      0.000195
     -3.62476      2.13504     12.10632         0.000158      0.000458      0.000004
      0.01192      0.01227      5.25309        -0.000069      0.000013     -0.000006
      2.44134     -8.36197      1.68516        -0.000158     -0.000458     -0.000004
      0.02518     -4.15069     12.10623         0.000200     -0.000521     -0.000070
      3.59341     -2.03408     12.05515        -0.000229      0.000152      0.000065
     -1.19534     -6.23921      8.53839         0.000069     -0.000013      0.000006
     -0.05637      0.01714     12.05780        -0.000041      0.000019      0.000076
      3.81070     -6.22705     12.02572        -0.000040     -0.000013     -0.000195
     -1.19957     -2.07429      8.56466         0.000033      0.000068     -0.000039
     -4.85513      0.02017      8.57691         0.000004     -0.000073     -0.000038
      3.67171     -6.24711      5.21456        -0.000004      0.000073      0.000038
      0.01303     -8.34665      5.25075         0.000005     -0.000018     -0.000021
     -1.19645      2.11971      8.54072        -0.000005      0.000018      0.000021
 -----------------------------------------------------------------------------------
    total drift:                                0.000000     -0.000000      0.000000
```

Strain 1 reversed is ε₁ = −1%.

```
point 1
DAV:  11    -0.584635962490E+03   -0.82220E-06   -0.48217E-06  1608   0.661E-03
   1 F= -.58463596E+03 E0= -.58463596E+03  d E =-.729282E-21
  in kB       5.41353     1.72078     2.10995    -0.02169    -0.15930     0.24243
  largest force 87.1 meV/Å
point 2
DAV:   6    -0.584640652631E+03    0.16728E-07   -0.23484E-06  1432   0.431E-03
   1 F= -.58464065E+03 E0= -.58464065E+03  d E =-.147568E-20
  in kB       3.86263     0.89674     0.44718    -0.02466    -0.16062    -0.15968
  largest force 4.2 meV/Å
point 3
DAV:   5    -0.584640699202E+03   -0.81115E-06   -0.52782E-06  1720   0.572E-03
   1 F= -.58464070E+03 E0= -.58464070E+03  d E =-.122656E-20
  in kB       3.89580     0.93348     0.44884    -0.02349    -0.16095    -0.18902
  largest force 2.3 meV/Å
point 4
DAV:   5    -0.584640699309E+03   -0.88612E-08   -0.26827E-08   964   0.421E-04
   1 F= -.58464070E+03 E0= -.58464070E+03  d E =-.154135E-20
  in kB       3.89521     0.93342     0.44853    -0.02353    -0.16094    -0.18853
  largest force 2.5 meV/Å
```

The last point's cell, positions and forces are:

```
  volume of cell :     1029.78
      direct lattice vectors                 reciprocal lattice vectors
    -7.152415800  0.000000000 -0.000000000    -0.139812901 -0.047905904  0.039119225
     3.577044800-10.439569300  0.000000000    -0.000000000 -0.095789392  0.029259057
     2.415384600  4.212634300 13.791479200    -0.000000000  0.000000000  0.072508538

 POSITION                                       TOTAL-FORCE (eV/Angst)
 -----------------------------------------------------------------------------------
      1.21120     -6.24915      6.87929        -0.000082     -0.000042     -0.000000
     -2.37407     -4.15729      6.88715        -0.000049      0.000002      0.000034
      1.21408     -2.06965      6.90433         0.000049     -0.000002     -0.000034
      1.20769      2.10632      6.89574         0.000000     -0.000000     -0.000000
      0.00000      0.00000      0.00000         0.000000     -0.000000      0.000000
     -2.37119      0.02221      6.91219         0.000082      0.000042      0.000000
      0.00107     -8.06852      0.00019        -0.000047     -0.002163     -0.000041
     -1.16106      1.84158     13.79129         0.000047      0.002163      0.000041
      2.39759     -4.16836      8.54790        -0.000122      0.000204     -0.000320
      0.01664     -4.15330      5.21525         0.000127      0.000058      0.000336
     -1.12631     -6.23322      1.73728        -0.000248     -0.000240     -0.000661
     -3.55758     -2.05857      5.24358         0.000122     -0.000204      0.000320
     -4.70320     -4.20407      1.73984        -0.000545      0.000352     -0.000852
     -1.16047     -2.07791      1.70150         0.000012     -0.002457     -0.000143
     -4.87007      0.00008      1.76907         0.000704     -0.000052     -0.000442
     -3.57728      2.13288     12.09036         0.000089     -0.002326      0.000096
      0.01262      0.01254      5.24115         0.000114      0.000085      0.000451
      2.41729     -8.35981      1.70112        -0.000089      0.002326     -0.000096
      0.00048     -4.14902     12.08998        -0.000012      0.002457      0.000143
      3.54321     -2.02287     12.05164         0.000545     -0.000352      0.000852
     -1.17261     -6.23947      8.55032        -0.000114     -0.000085     -0.000451
     -0.03367      0.00628     12.05420         0.000248      0.000240      0.000661
      3.71008     -6.22702     12.02241        -0.000704      0.000052      0.000442
     -1.17662     -2.07363      8.57623        -0.000127     -0.000058     -0.000336
      2.39392      0.01984      8.58835        -0.000036      0.000202     -0.000489
     -3.55391     -6.24677      5.20313         0.000036     -0.000202      0.000489
      0.01385     -8.34579      5.23717         0.000172      0.000236      0.000408
     -1.17384      2.11886      8.55431        -0.000172     -0.000236     -0.000408
 -----------------------------------------------------------------------------------
    total drift:                                0.000000      0.000000      0.000000
```

Strain 2 is ε₂ = 1%.

```
point 1
DAV:  11    -0.584635426217E+03   -0.11394E-05   -0.33781E-06  1376   0.561E-03
   1 F= -.58463543E+03 E0= -.58463543E+03  d E =-.169694E-17
  in kB      -2.21566    -5.47306    -2.25858    -0.02255    -0.15013     0.28399
  largest force 100.4 meV/Å
point 2
DAV:   8    -0.584640420822E+03    0.68965E-06   -0.65098E-07  1040   0.206E-03
   1 F= -.58464042E+03 E0= -.58464042E+03  d E =-.294481E-15
  in kB      -1.42755    -3.81712    -0.64501    -0.01862    -0.15090    -0.18995
  largest force 7.1 meV/Å
point 3
DAV:   5    -0.584640488508E+03    0.38636E-06   -0.31512E-06  1504   0.470E-03
   1 F= -.58464049E+03 E0= -.58464049E+03  d E =-.657924E-15
  in kB      -1.46120    -3.94903    -0.70168    -0.02223    -0.14686    -0.16648
  largest force 1.5 meV/Å
point 4
DAV:   5    -0.584640488426E+03    0.17462E-09   -0.94009E-09   960   0.269E-04
   1 F= -.58464049E+03 E0= -.58464049E+03  d E =-.844024E-15
  in kB      -1.46412    -3.95700    -0.70525    -0.02253    -0.14663    -0.16648
  largest force 0.9 meV/Å
```

The last point's cell, positions and forces are:

```
  volume of cell :     1050.59
      direct lattice vectors                 reciprocal lattice vectors
    -7.224662400 -0.000000000  0.000000000    -0.138414772 -0.047431589  0.039119225
     3.613176600-10.543965000 -0.000000000     0.000000000 -0.094840982  0.029259057
     2.439782400  4.254760600 13.791479200     0.000000000 -0.000000000  0.072508538

 POSITION                                       TOTAL-FORCE (eV/Angst)
 -----------------------------------------------------------------------------------
      1.22275     -6.31164      6.87714        -0.000011      0.000003      0.000011
     -2.39840     -4.19893      6.88602        -0.000007     -0.000029      0.000009
      1.22670     -2.09027      6.90546         0.000007      0.000029     -0.000009
      1.21989      2.12738      6.89574         0.000000     -0.000000     -0.000000
      0.00000      0.00000      0.00000         0.000000     -0.000000     -0.000000
     -2.39445      0.02243      6.91434         0.000011     -0.000003     -0.000011
      0.00107     -8.16369      0.00006        -0.000099     -0.000946     -0.000041
     -1.17278      1.87449     13.79141         0.000099      0.000946      0.000041
      2.42231     -4.21180      8.53358         0.000062      0.000055     -0.000018
      0.01502     -4.19417      5.22610         0.000124     -0.000060     -0.000073
     -1.12337     -6.32026      1.73280        -0.000242     -0.000180      0.000527
     -3.59401     -2.07741      5.25789        -0.000062     -0.000055      0.000018
     -4.73614     -4.22156      1.73558        -0.000299      0.000514      0.000662
     -1.18276     -2.08791      1.69171         0.000434     -0.000048     -0.000105
     -4.92773      0.00008      1.76025        -0.000022     -0.000091      0.000336
     -3.60274      2.16525     12.10012        -0.000269      0.000028      0.000010
      0.01253      0.01215      5.25486         0.000004      0.000027     -0.000152
      2.43103     -8.45445      1.69136         0.000269     -0.000028     -0.000010
      0.01106     -4.20130     12.09977        -0.000434      0.000048      0.000105
      3.56444     -2.06765     12.05590         0.000299     -0.000514     -0.000662
     -1.18423     -6.30135      8.53662        -0.000004     -0.000027      0.000152
     -0.04833      0.03105     12.05868         0.000242      0.000180     -0.000527
      3.75603     -6.28929     12.03123         0.000022      0.000091     -0.000336
     -1.18673     -2.09503      8.56538        -0.000124      0.000060      0.000073
     -4.80540      0.01993      8.57841        -0.000120     -0.000089      0.000145
      3.63369     -6.30913      5.21307         0.000120      0.000089     -0.000145
      0.01275     -8.43118      5.25069        -0.000017      0.000002     -0.000062
     -1.18445      2.14197      8.54079         0.000017     -0.000002      0.000062
 -----------------------------------------------------------------------------------
    total drift:                               -0.000000     -0.000000     -0.000000
```

Strain 2 reversed is ε₂ = −1%.

```
point 1
DAV:  11    -0.584636081605E+03   -0.90789E-06   -0.40625E-06  1472   0.602E-03
   1 F= -.58463608E+03 E0= -.58463608E+03  d E =-.566131E-20
  in kB       1.65474     5.34503     2.13992    -0.02418    -0.15932    -0.45894
  largest force 105.1 meV/Å
point 2
DAV:   6    -0.584640967814E+03    0.24585E-06   -0.30870E-06  1552   0.478E-03
   1 F= -.58464097E+03 E0= -.58464097E+03  d E =-.107236E-20
  in kB       0.86356     3.73899     0.46584    -0.02696    -0.15955     0.02194
  largest force 4.1 meV/Å
point 3
DAV:   5    -0.584640997318E+03   -0.49230E-06   -0.32780E-06  1400   0.475E-03
   1 F= -.58464100E+03 E0= -.58464100E+03  d E =-.102542E-20
  in kB       0.85346     3.78465     0.46825    -0.02644    -0.15952     0.02492
  largest force 1.2 meV/Å
point 4
DAV:   5    -0.584640997517E+03   -0.33961E-08   -0.41932E-09   948   0.184E-04
   1 F= -.58464100E+03 E0= -.58464100E+03  d E =-.109594E-20
  in kB       0.85391     3.78643     0.46929    -0.02636    -0.15954     0.02553
  largest force 1.3 meV/Å
```

The last point's cell, positions and forces are:

```
  volume of cell :     1029.78
      direct lattice vectors                 reciprocal lattice vectors
    -7.224662400  0.000000000 -0.000000000    -0.138414772 -0.048389803  0.039119226
     3.613176600-10.335173600  0.000000000    -0.000000000 -0.096756962  0.029259058
     2.439782400  4.170508000 13.791479200    -0.000000000  0.000000000  0.072508538

 POSITION                                       TOTAL-FORCE (eV/Angst)
 -----------------------------------------------------------------------------------
      1.22371     -6.18656      6.87990         0.000016      0.000014     -0.000042
     -2.39797     -4.11585      6.88872        -0.000009      0.000075     -0.000031
      1.22627     -2.04882      6.90276         0.000009     -0.000075      0.000031
      1.21989      2.08525      6.89574         0.000000     -0.000000     -0.000000
      0.00000      0.00000      0.00000         0.000000     -0.000000      0.000000
     -2.39541      0.02190      6.91158        -0.000016     -0.000014      0.000042
      0.00107     -7.99014      0.00037         0.000000     -0.000924      0.000057
     -1.17277      1.82548     13.79111        -0.000000      0.000924     -0.000057
      2.42328     -4.12599      8.54817        -0.000016     -0.000080      0.000047
      0.01600     -4.11168      5.21579        -0.000162      0.000074      0.000406
     -1.13280     -6.16030      1.73783         0.000810      0.000356     -0.000669
     -3.59498     -2.03868      5.24331         0.000016      0.000080     -0.000047
     -4.74663     -4.17248      1.73959         0.001050     -0.000565     -0.000498
     -1.18651     -2.06585      1.69530        -0.000655      0.000426      0.000309
     -4.93682     -0.00008      1.77532        -0.000950      0.000078     -0.000682
     -3.59885      2.10383     12.09583         0.000373      0.000135     -0.000083
      0.01022      0.01262      5.23988        -0.000201     -0.000015     -0.000012
      2.42714     -8.26849      1.69565        -0.000373     -0.000135      0.000083
      0.01481     -4.09881     12.09618         0.000655     -0.000426     -0.000309
      3.57493     -1.99218     12.05189        -0.001050      0.000565      0.000498
     -1.18192     -6.17729      8.55160         0.000201      0.000015      0.000012
     -0.03890     -0.00436     12.05365        -0.000810     -0.000356      0.000669
      3.76512     -6.16459     12.01616         0.000950     -0.000078      0.000682
     -1.18770     -2.05298      8.57569         0.000162     -0.000074     -0.000406
      2.41826      0.02010      8.58722         0.000278      0.000121     -0.000628
     -3.58996     -6.18476      5.20426        -0.000278     -0.000121      0.000628
      0.01239     -8.26141      5.23735         0.000030     -0.000029      0.000092
     -1.18409      2.09674      8.55412        -0.000030      0.000029     -0.000092
 -----------------------------------------------------------------------------------
    total drift:                                0.000000      0.000000      0.000000
```

Strain 3 is ε₃ = 1%.

```
point 1
DAV:  10    -0.584637234411E+03   -0.30297E-06   -0.12140E-05  1992   0.768E-03
   1 F= -.58463723E+03 E0= -.58463723E+03  d E =-.127932E-15
  in kB      -2.38809    -2.37448    -5.10617    -0.01826    -0.14069    -0.02176
  largest force 90.7 meV/Å
point 2
DAV:   8    -0.584646867410E+03    0.45644E-06   -0.12346E-06  1072   0.256E-03
   1 F= -.58464687E+03 E0= -.58464687E+03  d E =-.382854E-21
  in kB      -0.86098    -0.82378    -2.13150    -0.02145    -0.12959    -0.08206
  largest force 4.3 meV/Å
point 3
DAV:   5    -0.584646894988E+03   -0.33861E-06   -0.25083E-06  1128   0.410E-03
   1 F= -.58464689E+03 E0= -.58464689E+03  d E =-.651316E-21
  in kB      -0.84478    -0.81965    -2.15161    -0.01692    -0.13043    -0.05432
  largest force 0.8 meV/Å
point 4
DAV:   5    -0.584646895099E+03    0.24102E-08   -0.33522E-09   960   0.165E-04
   1 F= -.58464690E+03 E0= -.58464690E+03  d E =-.799970E-21
  in kB      -0.84536    -0.81977    -2.15180    -0.01684    -0.13034    -0.05443
  largest force 0.8 meV/Å
```

The last point's cell, positions and forces are:

```
  volume of cell :     1050.59
      direct lattice vectors                 reciprocal lattice vectors
    -7.224662400  0.000000000  0.000000000    -0.138414772 -0.047905905  0.038731906
     3.613176600-10.439569300  0.000000000    -0.000000000 -0.095789392  0.028969364
     2.439782400  4.212634300 13.929394000     0.000000000  0.000000000  0.071790632

 POSITION                                       TOTAL-FORCE (eV/Angst)
 -----------------------------------------------------------------------------------
      1.22266     -6.24904      6.94915        -0.000047      0.000007      0.000012
     -2.39813     -4.15738      6.95706         0.000038     -0.000034      0.000015
      1.22643     -2.06955      6.97233        -0.000038      0.000034     -0.000015
      1.21989      2.10632      6.96470        -0.000000     -0.000000     -0.000000
      0.00000      0.00000      0.00000        -0.000000     -0.000000      0.000000
     -2.39437      0.02211      6.98025         0.000047     -0.000007     -0.000012
      2.44078     -3.86448     13.92921        -0.000077     -0.000407     -0.000218
     -3.61248     -2.36246      0.00018         0.000077      0.000407      0.000218
      2.42232     -4.16822      8.61422         0.000037     -0.000044      0.000471
      0.01573     -4.15317      5.28787        -0.000055     -0.000114     -0.000385
     -1.12430     -6.24242      1.74114         0.000268      0.000529      0.000027
     -3.59402     -2.05871      5.31517        -0.000037      0.000044     -0.000471
     -4.73681     -4.19480      1.74472        -0.000268     -0.000490     -0.000578
     -1.18582     -2.07570      1.69763         0.000363     -0.000232     -0.000431
     -4.93371      0.00044      1.77271         0.000462     -0.000069     -0.000170
     -3.59971      2.13425     12.23299        -0.000278     -0.000093      0.000236
      0.01280      0.01302      5.31194        -0.000033      0.000033     -0.000435
      2.42800     -8.36119      1.69640         0.000278      0.000093     -0.000236
      0.01412     -4.15123     12.23176        -0.000363      0.000232      0.000431
      3.56511     -2.03213     12.18467         0.000268      0.000490      0.000578
     -1.18451     -6.23996      8.61746         0.000033     -0.000033      0.000435
     -0.04740      0.01549     12.18826        -0.000268     -0.000529     -0.000027
      3.76200     -6.22737     12.15668        -0.000462      0.000069      0.000170
     -1.18743     -2.07377      8.64152         0.000055      0.000114      0.000385
     -4.80552      0.01968      8.65316        -0.000003      0.000010      0.000402
      3.63381     -6.24661      5.27624         0.000003     -0.000010     -0.000402
      0.01328     -8.34493      5.30902         0.000038      0.000006     -0.000396
     -1.18498      2.11799      8.62037        -0.000038     -0.000006      0.000396
 -----------------------------------------------------------------------------------
    total drift:                               -0.000000      0.000000     -0.000000
```

Strain 3 reversed is ε₃ = −1%.

```
point 1
DAV:  11    -0.584636277289E+03   -0.10232E-05   -0.54210E-06  1672   0.690E-03
   1 F= -.58463628E+03 E0= -.58463628E+03  d E =-.669217E-11
  in kB       1.93176     1.99998     5.06577    -0.02884    -0.16903    -0.15219
  largest force 93.9 meV/Å
point 2
DAV:   8    -0.584645385892E+03   -0.50801E-06   -0.13537E-06  1064   0.265E-03
   1 F= -.58464539E+03 E0= -.58464539E+03  d E =-.907117E-22
  in kB       0.21869     0.26723     2.01849    -0.03448    -0.17620    -0.07502
  largest force 7.9 meV/Å
point 3
DAV:   6    -0.584645475973E+03   -0.42348E-06   -0.68497E-07  1020   0.206E-03
   1 F= -.58464548E+03 E0= -.58464548E+03  d E =-.728142E-22
  in kB       0.30230     0.35409     2.21015    -0.02941    -0.17829    -0.09334
  largest force 0.7 meV/Å
point 4
DAV:   5    -0.584645476114E+03   -0.33069E-08   -0.69999E-09   924   0.246E-04
   1 F= -.58464548E+03 E0= -.58464548E+03  d E =-.810545E-22
  in kB       0.30083     0.35285     2.21017    -0.02938    -0.17818    -0.09320
  largest force 0.8 meV/Å
```

The last point's cell, positions and forces are:

```
  volume of cell :     1029.78
      direct lattice vectors                 reciprocal lattice vectors
    -7.224662400  0.000000000  0.000000000    -0.138414772 -0.047905905  0.039514369
     3.613176600-10.439569300 -0.000000000    -0.000000000 -0.095789392  0.029554603
     2.439782400  4.212634300 13.653564400     0.000000000 -0.000000000  0.073240948

 POSITION                                       TOTAL-FORCE (eV/Angst)
 -----------------------------------------------------------------------------------
      1.22374     -6.24919      6.80838         0.000006      0.000000     -0.000079
     -2.39823     -4.15730      6.81802        -0.000015     -0.000002     -0.000018
      1.22653     -2.06963      6.83555         0.000015      0.000002      0.000018
      1.21989      2.10632      6.82678         0.000000     -0.000000     -0.000000
      0.00000      0.00000      0.00000         0.000000     -0.000000     -0.000000
     -2.39545      0.02225      6.84519        -0.000006     -0.000000      0.000079
      0.00117     -8.07530      0.00021        -0.000145     -0.000258     -0.000063
     -1.17288      1.84836     13.65336         0.000145      0.000258      0.000063
      2.42255     -4.16954      8.46726        -0.000201     -0.000025     -0.000339
      0.01623     -4.15266      5.15492        -0.000190      0.000111      0.000479
     -1.13140     -6.23500      1.72738         0.000078     -0.000490      0.000663
     -3.59425     -2.05739      5.18630         0.000201      0.000025      0.000339
     -4.74476     -4.20139      1.73069        -0.000420      0.000398      0.000136
     -1.18314     -2.07819      1.68916         0.000016     -0.000553      0.000012
     -4.93057      0.00016      1.76138         0.000108     -0.000049     -0.000185
     -3.60266      2.13238     11.96473         0.000001     -0.000517     -0.000126
      0.01064      0.01201      5.18292         0.000035      0.000013      0.000387
      2.43095     -8.35931      1.68883        -0.000001      0.000517      0.000126
      0.01143     -4.14874     11.96440        -0.000016      0.000553     -0.000012
      3.57306     -2.02554     11.92287         0.000420     -0.000398     -0.000136
     -1.18234     -6.23895      8.47065        -0.000035     -0.000013     -0.000387
     -0.04031      0.00806     11.92618        -0.000078      0.000490     -0.000663
      3.75887     -6.22709     11.89218        -0.000108      0.000049      0.000185
     -1.18793     -2.07427      8.49865         0.000190     -0.000111     -0.000479
      2.41744      0.02011      8.51123        -0.000054      0.000153     -0.000471
     -3.58915     -6.24705      5.14234         0.000054     -0.000153      0.000471
      0.01269     -8.34715      5.17943         0.000030      0.000005      0.000226
     -1.18439      2.12022      8.47413        -0.000030     -0.000005     -0.000226
 -----------------------------------------------------------------------------------
    total drift:                               -0.000000      0.000000     -0.000000
```

Strain 4 is ε₄ = 1.5%.

```
point 1
DAV:  11    -0.584636931006E+03   -0.10306E-05   -0.36529E-06  1424   0.580E-03
   1 F= -.58463693E+03 E0= -.58463693E+03  d E =-.695934E-21
  in kB      -0.26579    -0.17200     0.01642     0.49472    -3.20921    -0.08219
  largest force 123.6 meV/Å
point 2
DAV:   7    -0.584647843659E+03   -0.38397E-06   -0.35996E-06  1520   0.529E-03
   1 F= -.58464784E+03 E0= -.58464784E+03  d E =-.462126E-20
  in kB      -0.32879    -0.25745    -0.03381    -0.17756    -0.84531    -0.01791
  largest force 9.0 meV/Å
point 3
DAV:   5    -0.584647905827E+03   -0.59059E-06   -0.11888E-05  1944   0.878E-03
   1 F= -.58464791E+03 E0= -.58464791E+03  d E =-.509625E-20
  in kB      -0.30133    -0.27188    -0.01643    -0.16116    -0.97355    -0.00402
  largest force 2.7 meV/Å
point 4
DAV:   5    -0.584647918765E+03   -0.13718E-06   -0.20098E-06  1224   0.356E-03
   1 F= -.58464792E+03 E0= -.58464792E+03  d E =-.107972E-20
  in kB      -0.29707    -0.27528    -0.01117    -0.15898    -0.96710    -0.00646
  largest force 0.6 meV/Å
point 5
DAV:   5    -0.584647918785E+03   -0.92468E-08   -0.44421E-09   936   0.180E-04
   1 F= -.58464792E+03 E0= -.58464792E+03  d E =-.174560E-20
  in kB      -0.29737    -0.27532    -0.01128    -0.15914    -0.96704    -0.00647
  largest force 0.7 meV/Å
```

The last point's cell, positions and forces are:

```
  volume of cell :     1040.13
      direct lattice vectors                 reciprocal lattice vectors
    -7.224662400  0.000000000  0.000000000    -0.138414772 -0.048202011  0.039480740
     3.613176600-10.439569300 -0.078296800    -0.000000000 -0.096014236  0.029979164
     2.439782400  4.316070400 13.823074000    -0.000000000 -0.000543845  0.072512617

 POSITION                                       TOTAL-FORCE (eV/Angst)
 -----------------------------------------------------------------------------------
      1.22293     -6.19739      6.83242         0.000023      0.000022      0.000002
     -2.39808     -4.10536      6.85671        -0.000033     -0.000039     -0.000011
      1.22638     -2.01814      6.88807         0.000033      0.000039      0.000011
      1.21989      2.15804      6.91154        -0.000000     -0.000000     -0.000000
      0.00000      0.00000      0.00000        -0.000000     -0.000000     -0.000000
     -2.39463      0.07389      6.91236        -0.000023     -0.000022     -0.000002
      0.00131     -8.07643     -0.05999         0.000314      0.000287      0.000245
     -1.17301      1.95293     13.80477        -0.000314     -0.000287     -0.000245
      2.42252     -4.12474      8.50985        -0.000041     -0.000238      0.000148
      0.01577     -4.09374      5.19069         0.000075      0.000224     -0.000281
     -1.12991     -6.24503      1.68011        -0.000017     -0.000381     -0.000537
     -3.59422     -1.99876      5.23493         0.000041      0.000238     -0.000148
     -4.73988     -4.20394      1.71290        -0.000058      0.000228      0.000520
     -1.18502     -2.08272      1.67985         0.000252     -0.000294      0.000075
     -4.93273     -0.00943      1.76717         0.000248     -0.000397     -0.000200
     -3.60105      2.24234     12.11619         0.000123      0.000447     -0.000149
      0.01207      0.07314      5.24711         0.000039      0.000264     -0.000164
      2.42934     -8.36584      1.62858        -0.000123     -0.000447      0.000149
      0.01331     -4.04078     12.06493        -0.000252      0.000294     -0.000075
      3.56818     -1.91956     12.03188         0.000058     -0.000228     -0.000520
     -1.18377     -6.19663      8.49767        -0.000039     -0.000264      0.000164
     -0.04179      0.12153     12.06466         0.000017      0.000381      0.000537
      3.76103     -6.11407     11.97761        -0.000248      0.000397      0.000200
     -1.18747     -2.02975      8.55409        -0.000075     -0.000224      0.000281
      2.41788      0.06380      8.58207        -0.000012     -0.000119      0.000056
     -3.58958     -6.18730      5.16271         0.000012      0.000119     -0.000056
      0.01337     -8.28666      5.18156         0.000139      0.000252     -0.000111
     -1.18508      2.16316      8.56321        -0.000139     -0.000252      0.000111
 -----------------------------------------------------------------------------------
    total drift:                                0.000000      0.000000     -0.000000
```

Strain 4 reversed is ε₄ = −1.5%.

```
point 1
DAV:  11    -0.584639944409E+03   -0.97877E-06   -0.38414E-06  1424   0.595E-03
   1 F= -.58463994E+03 E0= -.58463994E+03  d E =-.296250E-13
  in kB      -0.27674    -0.18444    -0.01881    -0.54192     2.89870    -0.09830
  largest force 124.5 meV/Å
point 2
DAV:   7    -0.584650810468E+03   -0.24708E-06   -0.33030E-06  1520   0.508E-03
   1 F= -.58465081E+03 E0= -.58465081E+03  d E =-.479274E-12
  in kB      -0.34597    -0.27215    -0.10012     0.11690     0.53777    -0.06982
  largest force 8.5 meV/Å
point 3
DAV:   5    -0.584650890399E+03   -0.10197E-05   -0.12832E-05  1944   0.922E-03
   1 F= -.58465089E+03 E0= -.58465089E+03  d E =-.110538E-11
  in kB      -0.32149    -0.28912    -0.07968     0.11788     0.66307    -0.03681
  largest force 3.2 meV/Å
point 4
DAV:   5    -0.584650902571E+03   -0.21620E-06   -0.25925E-06  1272   0.401E-03
   1 F= -.58465090E+03 E0= -.58465090E+03  d E =-.285759E-11
  in kB      -0.31376    -0.28936    -0.07574     0.10753     0.66268    -0.04283
  largest force 0.8 meV/Å
point 5
DAV:   5    -0.584650902570E+03   -0.43856E-08   -0.39102E-09   936   0.166E-04
   1 F= -.58465090E+03 E0= -.58465090E+03  d E =-.874605E-11
  in kB      -0.31402    -0.28912    -0.07542     0.10765     0.66261    -0.04277
  largest force 0.9 meV/Å
```

The last point's cell, positions and forces are:

```
  volume of cell :     1040.13
      direct lattice vectors                 reciprocal lattice vectors
    -7.224662400  0.000000000 -0.000000000    -0.138414772 -0.047615189  0.038762112
     3.613176600-10.439569300  0.078296800    -0.000000000 -0.095575325  0.028542242
     2.439782400  4.109198200 13.759884400    -0.000000000  0.000543845  0.072512617

 POSITION                                       TOTAL-FORCE (eV/Angst)
 -----------------------------------------------------------------------------------
      1.22341     -6.30088      6.92531        -0.000042      0.000028     -0.000013
     -2.39831     -4.20931      6.91856         0.000030      0.000055     -0.000014
      1.22660     -2.12107      6.91962        -0.000030     -0.000055      0.000014
      1.21989      2.05460      6.87994        -0.000000     -0.000000     -0.000000
      0.00000      0.00000      0.00000        -0.000000     -0.000000      0.000000
     -2.39512     -0.02949      6.91287         0.000042     -0.000028      0.000013
      2.44064     -3.96714     13.82011        -0.000277      0.000195      0.000199
     -3.61234     -2.36323      0.01807         0.000277     -0.000195     -0.000199
      2.42210     -4.21275      8.57191        -0.000135      0.000293      0.000057
      0.01625     -4.21224      5.25212         0.000117     -0.000090      0.000046
     -1.12566     -6.23345      1.78967        -0.000328      0.000109      0.000224
     -3.59380     -2.11762      5.26628         0.000135     -0.000293     -0.000057
     -4.74287     -4.19223      1.76135         0.000438      0.000317     -0.000633
     -1.18403     -2.07275      1.70663        -0.000409      0.000721      0.000290
     -4.93248      0.00949      1.76730         0.000317      0.000533     -0.000304
     -3.60051      2.02534     12.08026        -0.000515     -0.000358     -0.000084
      0.01164     -0.04825      5.24737         0.000041     -0.000315     -0.000280
      2.42880     -8.35571      1.75792         0.000515      0.000358      0.000084
      0.01233     -4.25762     12.13155         0.000409     -0.000721     -0.000290
      3.57117     -2.13814     12.07683        -0.000438     -0.000317      0.000633
     -1.18335     -6.28212      8.59081        -0.000041      0.000315      0.000280
     -0.04605     -0.09692     12.04851         0.000328     -0.000109     -0.000224
      3.76078     -6.33986     12.07088        -0.000317     -0.000533      0.000304
     -1.18795     -2.11814      8.58607        -0.000117      0.000090     -0.000046
     -4.80607     -0.02369      8.58219        -0.000093      0.000203      0.000324
      3.63437     -6.30668      5.25599         0.000093     -0.000203     -0.000324
      0.01281     -8.40541      5.30677        -0.000029     -0.000281     -0.000220
     -1.18451      2.07504      8.53141         0.000029      0.000281      0.000220
 -----------------------------------------------------------------------------------
    total drift:                                0.000000      0.000000     -0.000000
```

Strain 5 is ε₅ = 1.5%.

```
point 1
DAV:  11    -0.584637392427E+03   -0.10200E-05   -0.36110E-06  1392   0.567E-03
   1 F= -.58463739E+03 E0= -.58463739E+03  d E =-.192707E-12
  in kB      -0.70275     0.32508     0.09461    -0.02298    -0.14693    -3.18761
  largest force 88.7 meV/Å
point 2
DAV:   7    -0.584648473964E+03   -0.11072E-05   -0.32528E-06  1512   0.538E-03
   1 F= -.58464847E+03 E0= -.58464847E+03  d E =-.189755E-21
  in kB      -0.18100    -0.44485    -0.05843    -0.02913    -0.13540    -0.76103
  largest force 7.4 meV/Å
point 3
DAV:   6    -0.584648591094E+03    0.72147E-07   -0.23281E-06  1280   0.373E-03
   1 F= -.58464859E+03 E0= -.58464859E+03  d E =-.146068E-21
  in kB      -0.15834    -0.40935    -0.02136    -0.02429    -0.13924    -0.92144
  largest force 3.3 meV/Å
point 4
DAV:   5    -0.584648602973E+03   -0.36320E-07   -0.24567E-06  1240   0.395E-03
   1 F= -.58464860E+03 E0= -.58464860E+03  d E =-.848947E-21
  in kB      -0.17875    -0.40408    -0.01943    -0.02695    -0.13998    -0.91119
  largest force 0.6 meV/Å
point 5
DAV:   5    -0.584648602993E+03   -0.55397E-08   -0.10110E-08   936   0.257E-04
   1 F= -.58464860E+03 E0= -.58464860E+03  d E =-.158606E-20
  in kB      -0.17799    -0.40399    -0.01929    -0.02695    -0.13988    -0.91120
  largest force 0.9 meV/Å
```

The last point's cell, positions and forces are:

```
  volume of cell :     1040.13
      direct lattice vectors                 reciprocal lattice vectors
    -7.224662400  0.000000000 -0.054185000    -0.138715969 -0.047905905  0.040159595
     3.613176600-10.439569300  0.027098800    -0.000219455 -0.095789392  0.029260703
     2.543218500  4.212634300 13.809777600    -0.000543845 -0.000000000  0.072512617

 POSITION                                       TOTAL-FORCE (eV/Angst)
 -----------------------------------------------------------------------------------
      1.27587     -6.24916      6.88727         0.000018      0.000022      0.000025
     -2.34643     -4.15678      6.86882        -0.000018      0.000018      0.000006
      1.27817     -2.07016      6.91387         0.000018     -0.000018     -0.000006
      1.27161      2.10632      6.90489         0.000000      0.000000      0.000000
      0.00000      0.00000      0.00000         0.000000      0.000000     -0.000000
     -2.34414      0.02223      6.89542        -0.000018     -0.000022     -0.000025
      0.00111     -8.07629      0.00024         0.000113      0.000216      0.000107
     -1.06938      1.84936     13.78245        -0.000113     -0.000216     -0.000107
      2.46711     -4.16919      8.55918        -0.000196     -0.000098      0.000024
      0.07684     -4.15225      5.22107         0.000111      0.000049     -0.000082
     -1.13724     -6.24072      1.73027         0.000059     -0.000010      0.000070
     -3.53538     -2.05775      5.22351         0.000196      0.000098     -0.000024
     -4.75160     -4.19627      1.70505         0.000746     -0.000199      0.000536
     -1.19313     -2.07897      1.68126        -0.000545      0.000373     -0.000070
     -4.93994      0.00005      1.72960         0.000082      0.000038      0.000133
     -3.48890      2.13298     12.07398         0.000278      0.000034      0.000442
      0.06969      0.01205      5.24869         0.000138     -0.000058      0.000079
      2.42063     -8.35991      1.70871        -0.000278     -0.000034     -0.000442
      0.12486     -4.14796     12.10144         0.000545     -0.000373      0.000070
      3.68334     -2.03067     12.07764        -0.000746      0.000199     -0.000536
     -1.13796     -6.23899      8.53400        -0.000138      0.000058     -0.000079
      0.06897      0.01378     12.05242        -0.000059      0.000010     -0.000070
      3.87168     -6.22698     12.05310        -0.000082     -0.000038     -0.000133
     -1.14511     -2.07469      8.56162        -0.000111     -0.000049      0.000082
      2.46069      0.02024      8.60102        -0.000082     -0.000022      0.000183
     -3.52895     -6.24718      5.18168         0.000082      0.000022     -0.000183
      0.07229     -8.34635      5.24420         0.000077     -0.000064     -0.000025
     -1.14056      2.11942      8.53849        -0.000077      0.000064      0.000025
 -----------------------------------------------------------------------------------
    total drift:                               -0.000000      0.000000      0.000000
```

Strain 5 reversed is ε₅ = −1.5%.

```
point 1
DAV:  11    -0.584638978448E+03   -0.96334E-06   -0.43661E-06  1520   0.637E-03
   1 F= -.58463898E+03 E0= -.58463898E+03  d E =-.266339E-11
  in kB       0.27065    -0.78335    -0.09705    -0.02324    -0.16289     3.02084
  largest force 97.4 meV/Å
point 2
DAV:   7    -0.584650206186E+03   -0.11548E-05   -0.41937E-06  1584   0.590E-03
   1 F= -.58465021E+03 E0= -.58465021E+03  d E =-.536496E-11
  in kB      -0.44186    -0.12235     0.01107    -0.02295    -0.17490     0.46885
  largest force 11.9 meV/Å
point 3
DAV:   6    -0.584650351398E+03    0.18710E-06   -0.73972E-06  1896   0.654E-03
   1 F= -.58465035E+03 E0= -.58465035E+03  d E =-.831450E-22
  in kB      -0.48983    -0.12227    -0.11547    -0.02079    -0.16996     0.67253
  largest force 8.5 meV/Å
point 4
DAV:   5    -0.584650430506E+03   -0.62320E-06   -0.77219E-06  1792   0.652E-03
   1 F= -.58465043E+03 E0= -.58465043E+03  d E =-.916256E-11
  in kB      -0.46134    -0.14334    -0.06375    -0.02070    -0.17018     0.66232
  largest force 1.3 meV/Å
point 5
DAV:   5    -0.584650430505E+03   -0.63392E-09   -0.58702E-09   960   0.211E-04
   1 F= -.58465043E+03 E0= -.58465043E+03  d E =-.944214E-11
  in kB      -0.46325    -0.14301    -0.06344    -0.02076    -0.17016     0.66234
  largest force 1.4 meV/Å
```

The last point's cell, positions and forces are:

```
  volume of cell :     1040.13
      direct lattice vectors                 reciprocal lattice vectors
    -7.224662400 -0.000000000  0.054185000    -0.138129148 -0.047905905  0.038083257
     3.613176600-10.439569300 -0.027098800     0.000219455 -0.095789392  0.029260703
     2.336346300  4.212634300 13.773180800     0.000543845  0.000000000  0.072512617

 POSITION                                       TOTAL-FORCE (eV/Angst)
 -----------------------------------------------------------------------------------
      1.17044     -6.24902      6.87001        -0.000030      0.000009      0.000001
     -2.45008     -4.15797      6.90619         0.000013     -0.000003      0.000008
      1.17494     -2.06896      6.89407        -0.000013      0.000003     -0.000008
      1.16817      2.10632      6.88659        -0.000000     -0.000000     -0.000000
      0.00000      0.00000      0.00000        -0.000000     -0.000000     -0.000000
     -2.44558      0.02209      6.93025         0.000030     -0.000009     -0.000001
      0.00113     -8.07601      0.00018        -0.000016     -0.000126     -0.000002
     -1.27627      1.84907     13.80009         0.000016      0.000126      0.000002
      2.37793     -4.16852      8.52247         0.000430      0.000102      0.000027
     -0.04549     -4.15368      5.22147        -0.000432     -0.000061      0.000033
     -1.11646     -6.23702      1.74059         0.000142      0.000024     -0.000673
     -3.65307     -2.05842      5.27779        -0.000430     -0.000102     -0.000027
     -4.72965     -4.19971      1.77065         0.000173     -0.000055     -0.000631
     -1.17479     -2.07691      1.70375        -0.000313      0.000927      0.001000
     -4.92384      0.00014      1.80480         0.000420      0.000012     -0.000245
     -3.71412      2.13356     12.12392         0.000180      0.000788     -0.000935
     -0.04634      0.01292      5.24624        -0.000499     -0.000006     -0.000294
      2.43898     -8.36050      1.67635        -0.000180     -0.000788      0.000935
     -0.10035     -4.15002     12.09652         0.000313     -0.000927     -0.001000
      3.45451     -2.02722     12.02962        -0.000173      0.000055      0.000631
     -1.22880     -6.23985      8.55403         0.000499      0.000006      0.000294
     -0.15868      0.01009     12.05968        -0.000142     -0.000024      0.000673
      3.64870     -6.22707     11.99546        -0.000420     -0.000012      0.000245
     -1.22965     -2.07326      8.57880         0.000432      0.000061     -0.000033
     -4.84821      0.01952      8.61798         0.000523     -0.000010      0.000043
      3.57307     -6.24646      5.18228        -0.000523      0.000010     -0.000043
     -0.04660     -8.34602      5.24418        -0.000443      0.000098      0.000014
     -1.22854      2.11908      8.55609         0.000443     -0.000098     -0.000014
 -----------------------------------------------------------------------------------
    total drift:                                0.000000      0.000000      0.000000
```

Strain 6 is ε₆ = 1.5%.

```
point 1
DAV:  11    -0.584639876520E+03   -0.98659E-06   -0.38317E-06  1432   0.591E-03
   1 F= -.58463988E+03 E0= -.58463988E+03  d E =-.988018E-13
  in kB      -0.21563    -0.23133    -0.09152    -2.73694     0.36227    -0.08437
  largest force 84.4 meV/Å
point 2
DAV:   7    -0.584642556038E+03   -0.38633E-06   -0.15838E-06  1104   0.344E-03
   1 F= -.58464256E+03 E0= -.58464256E+03  d E =-.675265E-12
  in kB      -0.21513    -0.21446    -0.12204    -2.09565    -0.31501    -0.09464
  largest force 8.8 meV/Å
point 3
DAV:   5    -0.584642648202E+03   -0.13730E-05   -0.10567E-05  1896   0.832E-03
   1 F= -.58464265E+03 E0= -.58464265E+03  d E =-.573082E-12
  in kB      -0.22860    -0.24558    -0.12454    -2.16106    -0.31973    -0.07710
  largest force 3.6 meV/Å
point 4
DAV:   5    -0.584642652830E+03   -0.22319E-06   -0.26544E-06  1336   0.413E-03
   1 F= -.58464265E+03 E0= -.58464265E+03  d E =-.567750E-12
  in kB      -0.22875    -0.24703    -0.12710    -2.17347    -0.29380    -0.07753
  largest force 1.5 meV/Å
point 5
DAV:   5    -0.584642652874E+03    0.45602E-08   -0.50336E-09   936   0.197E-04
   1 F= -.58464265E+03 E0= -.58464265E+03  d E =-.573375E-12
  in kB      -0.22883    -0.24702    -0.12702    -2.17369    -0.29374    -0.07748
  largest force 1.6 meV/Å
```

The last point's cell, positions and forces are:

```
  volume of cell :     1040.13
      direct lattice vectors                 reciprocal lattice vectors
    -7.224662400 -0.054185000 -0.000000000    -0.138063244 -0.046870430  0.039119226
     3.534879800-10.412470500  0.000000000     0.000718461 -0.095794780  0.029259057
     2.471377200  4.230932700 13.791479200    -0.000000000  0.000000000  0.072508538

 POSITION                                       TOTAL-FORCE (eV/Angst)
 -----------------------------------------------------------------------------------
      1.17579     -6.23952      6.87858        -0.000015     -0.000124     -0.000007
     -2.42939     -4.17523      6.88767         0.000033     -0.000035      0.000008
      1.21098     -2.06049      6.90381        -0.000033      0.000035     -0.000008
      1.23569      2.11547      6.89574        -0.000000     -0.000000      0.000000
      0.00000      0.00000      0.00000        -0.000000     -0.000000      0.000000
     -2.39419      0.00380      6.91290         0.000015      0.000124      0.000007
     -0.07165     -8.07656      0.00075        -0.001329     -0.000726      0.000379
     -1.14676      1.84084     13.79073         0.001329      0.000726     -0.000379
      2.39080     -4.15131      8.54100         0.000099      0.000130     -0.000035
     -0.01543     -4.15283      5.22064        -0.000016      0.000015     -0.000003
     -1.19240     -6.23893      1.73744         0.000061      0.000933      0.000265
     -3.60921     -2.08442      5.25048        -0.000099     -0.000130      0.000035
     -4.75488     -4.22321      1.73625         0.000175      0.001212     -0.000907
     -1.18931     -2.08746      1.69045         0.000060     -0.000501      0.000275
     -4.93207     -0.02943      1.76760        -0.000049     -0.000300     -0.000084
     -3.57425      2.10798     12.09553        -0.000022      0.000174      0.000137
      0.01172      0.01265      5.24700        -0.000039     -0.000054     -0.000090
      2.35584     -8.34370      1.69595         0.000022     -0.000174     -0.000137
     -0.02909     -4.14827     12.10103        -0.000060      0.000501     -0.000275
      3.53648     -2.01252     12.05523        -0.000175     -0.001212      0.000907
     -1.23012     -6.24837      8.54448         0.000039      0.000054      0.000090
     -0.02601      0.00321     12.05404        -0.000061     -0.000933     -0.000265
      3.71367     -6.20630     12.02388         0.000049      0.000300      0.000084
     -1.20297     -2.08290      8.57084         0.000016     -0.000015      0.000003
     -4.80507     -0.01608      8.58233        -0.000116     -0.000100     -0.000098
      3.58667     -6.21964      5.20915         0.000116      0.000100      0.000098
     -0.05044     -8.34551      5.24416         0.000033     -0.000107     -0.000202
     -1.16796      2.10978      8.54732        -0.000033      0.000107      0.000202
 -----------------------------------------------------------------------------------
    total drift:                                0.000000      0.000000      0.000000
```

Strain 6 reversed is ε₆ = −1.5%.

```
point 1
DAV:  11    -0.584640338945E+03   -0.10031E-05   -0.36965E-06  1408   0.585E-03
   1 F= -.58464034E+03 E0= -.58464034E+03  d E =-.133232E-12
  in kB      -0.21296    -0.23212    -0.10392     2.68919    -0.67224    -0.08445
  largest force 84.4 meV/Å
point 2
DAV:   7    -0.584643050376E+03   -0.36787E-06   -0.16262E-06  1088   0.346E-03
   1 F= -.58464305E+03 E0= -.58464305E+03  d E =-.629025E-12
  in kB      -0.21737    -0.22593    -0.13926     2.05027     0.00118    -0.08761
  largest force 8.1 meV/Å
point 3
DAV:   5    -0.584643131646E+03   -0.13192E-05   -0.96561E-06  1888   0.793E-03
   1 F= -.58464313E+03 E0= -.58464313E+03  d E =-.764140E-12
  in kB      -0.22718    -0.25069    -0.14005     2.11204     0.00933    -0.07451
  largest force 3.2 meV/Å
point 4
DAV:   5    -0.584643136443E+03   -0.15626E-06   -0.21447E-06  1176   0.378E-03
   1 F= -.58464314E+03 E0= -.58464314E+03  d E =-.951314E-12
  in kB      -0.22838    -0.25395    -0.14164     2.12355    -0.01684    -0.07285
  largest force 1.4 meV/Å
point 5
DAV:   5    -0.584643136484E+03    0.15280E-09   -0.16247E-08   936   0.365E-04
   1 F= -.58464314E+03 E0= -.58464314E+03  d E =-.109992E-11
  in kB      -0.22834    -0.25394    -0.14164     2.12386    -0.01707    -0.07289
  largest force 1.5 meV/Å
```

The last point's cell, positions and forces are:

```
  volume of cell :     1040.13
      direct lattice vectors                 reciprocal lattice vectors
    -7.224662400  0.054185000  0.000000000    -0.138781873 -0.048946770  0.039119225
     3.691473400-10.466668100 -0.000000000    -0.000718461 -0.095794781  0.029259057
     2.408187600  4.194335900 13.791479200     0.000000000 -0.000000000  0.072508538

 POSITION                                       TOTAL-FORCE (eV/Angst)
 -----------------------------------------------------------------------------------
      1.27050     -6.25868      6.87883         0.000016      0.000121     -0.000014
     -2.36705     -4.13951      6.88733        -0.000018      0.000042     -0.000011
      1.24205     -2.07863      6.90415         0.000018     -0.000042      0.000011
      1.20409      2.09717      6.89574         0.000000      0.000000      0.000000
      0.00000      0.00000      0.00000         0.000000      0.000000      0.000000
     -2.39550      0.04053      6.91264        -0.000016     -0.000121      0.000014
      2.48202     -3.88225     13.79102         0.001257     -0.000593     -0.000536
     -3.60702     -2.33590      0.00046        -0.001257      0.000593      0.000536
      2.45467     -4.18636      8.54101        -0.000066     -0.000163      0.000214
      0.04644     -4.15318      5.22137         0.000030      0.000015     -0.000051
     -1.06346     -6.24088      1.73336         0.000193     -0.001332     -0.000696
     -3.57967     -2.03179      5.25047         0.000066      0.000163     -0.000214
     -4.72755     -4.17118      1.73990         0.000108     -0.000983      0.000227
     -1.17978     -2.06721      1.69635         0.000085      0.000229     -0.000267
     -4.93216      0.02961      1.76759         0.000015      0.000262     -0.000039
     -3.62778      2.15947     12.10117        -0.000010     -0.000407     -0.000287
      0.01116      0.01212      5.24724        -0.000026      0.000085      0.000011
      2.50278     -8.37762      1.69031         0.000010      0.000407      0.000287
      0.05478     -4.15094     12.09513        -0.000085     -0.000229      0.000267
      3.60255     -2.04697     12.05158        -0.000108      0.000983     -0.000227
     -1.13616     -6.23027      8.54424         0.000026     -0.000085     -0.000011
     -0.06155      0.02273     12.05812        -0.000193      0.001332      0.000696
      3.80715     -6.24776     12.02389        -0.000015     -0.000262      0.000039
     -1.17144     -2.06497      8.57011        -0.000030     -0.000015      0.000051
      2.41794      0.00200      8.58298         0.000066      0.000135      0.000132
     -3.54294     -6.22014      5.20849        -0.000066     -0.000135     -0.000132
      0.07575     -8.34698      5.24382        -0.000033      0.000063      0.000061
     -1.20075      2.12883      8.54766         0.000033     -0.000063     -0.000061
 -----------------------------------------------------------------------------------
    total drift:                                0.000000      0.000000     -0.000000
```

### From the stresses to their changes

With a finite basis, VASP's normal stresses carry an offset, which its energies don't, and which falls as one over the volume. It can be read from any strain that changes the volume, provided that both its cells settled and stayed in the same state. Between the two signs, Simpson's rule gives the work per volume as (σ₊ + 4σ₀ + σ₋)·ε/3, and the excess of that over the rise in energy per volume, divided by the change in relative volume, is the offset.

| strain | work (MPa) | rise in energy (MPa) | change in relative volume | offset (GPa) |
| --- | --- | --- | --- | --- |
| 1 | 0.57 | 0.20 | 0.020 | 0.018 |
| 2 | 0.45 | 0.08 | 0.020 | 0.019 |
| 3 | 0.16 | -0.22 | 0.020 | 0.019 |

Their median, 0.019 GPa, times the unstrained volume over the cell's own, is taken off every normal stress from here on. The values span 0.001 GPa. That leaves the unstrained cell with a stress of 0.015 0.011 -0.005 0.015 0.008 0.002 GPa.

Strain 1. Less the offset, the relaxed stress is 0.409 0.123 0.051 0.015 -0.002 0.003 GPa, and the opposite strain's -0.408 -0.112 -0.064 0.016 0.019 0.002. Half their difference is 0.408 0.118 0.058 -0.001 -0.010 0.000 GPa. From the first points, with the atoms clamped, it is 0.554 0.194 0.217 0.000 0.032 0.000 GPa. The atoms relaxed away from where the strain put them. Taking half the difference between the two signs, the root mean square and the largest shift of each element are, in mÅ: Mg 0.5 and 0.7; Te 7.4 and 7.4; I 10.4 and 14.7.

Strain 2. Less the offset, the relaxed stress is 0.128 0.377 0.052 0.015 0.017 0.002 GPa, and the opposite strain's -0.104 -0.397 -0.066 0.016 -0.003 0.003. Half their difference is 0.116 0.387 0.059 -0.001 0.010 0.000 GPa. From the first points, with the atoms clamped, it is 0.194 0.541 0.220 0.000 -0.037 0.000 GPa. The atoms relaxed away from where the strain put them. Taking half the difference between the two signs, the root mean square and the largest shift of each element are, in mÅ: Mg 1.2 and 1.5; Te 6.0 and 6.0; I 10.7 and 18.4.

Strain 3. Less the offset, the relaxed stress is 0.066 0.064 0.197 0.013 0.005 0.002 GPa, and the opposite strain's -0.049 -0.054 -0.240 0.018 0.009 0.003. Half their difference is 0.057 0.059 0.218 -0.002 -0.002 -0.001 GPa. From the first points, with the atoms clamped, it is 0.216 0.219 0.509 -0.001 -0.007 -0.001 GPa. The atoms relaxed away from where the strain put them. Taking half the difference between the two signs, the root mean square and the largest shift of each element are, in mÅ: Mg 1.0 and 1.7; Te 0.9 and 0.9; I 12.8 and 14.9.

Strain 4. Less the offset, the relaxed stress is 0.011 0.009 -0.017 0.097 0.001 0.016 GPa, and the opposite strain's 0.013 0.010 -0.011 -0.066 0.004 -0.011. Half their difference is -0.001 -0.001 -0.003 0.081 -0.002 0.013 GPa. From the first points, with the atoms clamped, it is -0.001 -0.001 -0.002 0.305 -0.001 -0.052 GPa. The atoms relaxed away from where the strain put them. Taking half the difference between the two signs, the root mean square and the largest shift of each element are, in mÅ: Mg 0.4 and 0.5; Te 0.5 and 0.5; I 20.2 and 22.7.

Strain 5. Less the offset, the relaxed stress is -0.001 0.022 -0.017 0.014 0.091 0.003 GPa, and the opposite strain's 0.028 -0.004 -0.012 0.017 -0.066 0.002. Half their difference is -0.014 0.013 -0.002 -0.002 0.079 0.000 GPa. From the first points, with the atoms clamped, it is 0.049 -0.055 -0.010 -0.001 0.310 0.000 GPa. The atoms relaxed away from where the strain put them. Taking half the difference between the two signs, the root mean square and the largest shift of each element are, in mÅ: Mg 0.9 and 1.3; Te 0.1 and 0.1; I 21.6 and 24.2.

Strain 6. Less the offset, the relaxed stress is 0.004 0.006 -0.006 0.029 0.008 0.217 GPa, and the opposite strain's 0.004 0.007 -0.004 0.002 0.007 -0.212. Half their difference is 0.000 0.000 -0.001 0.014 0.000 0.215 GPa. From the first points, with the atoms clamped, it is 0.000 0.000 -0.001 -0.052 0.000 0.271 GPa. The atoms relaxed away from where the strain put them. Taking half the difference between the two signs, the root mean square and the largest shift of each element are, in mÅ: Mg 0.4 and 0.6; Te 12.2 and 12.2; I 10.6 and 20.3.

### Checks

The energies give a second estimate of each strain's stiffness, ε·Cε/|ε|², which owes nothing to the stresses. It can be much noisier, since the number of plane waves changes in steps with the cell, and so is only a check against gross errors. The sag is the work done on a cell, by the trapezoid rule, less its rise in energy, as a mean over the two signs. It is near zero if the response is linear, and large if the atoms or electrons fell into another state.

| strain | stiffness from the stresses (GPa) | from the energies (GPa) | mean sag (meV/atom) | largest shift of an atom (mÅ) | largest stress that the fit misses (GPa) |
| --- | --- | --- | --- | --- | --- |
| 1 | 40.8 | 40.9 | -0.001 | 15.0 | 0.001 |
| 2 | 38.7 | 38.8 | 0.000 | 19.5 | 0.001 |
| 3 | 21.8 | 22.0 | -0.002 | 15.4 | 0.000 |
| 4 | 5.4 | 5.4 | 0.002 | 22.8 | 0.000 |
| 5 | 5.2 | 5.2 | 0.001 | 24.8 | 0.000 |
| 6 | 14.3 | 14.3 | 0.001 | 20.8 | 0.000 |

To test the k-mesh, strain 1's relaxed cells were calculated again on a 4×3×2 mesh, without relaxing further. Less the offset, the stress came out, in GPa, as:

```
strain 1          0.4085 0.1268 0.0504 0.0131 -0.0025 0.0022
strain 1 reversed -0.4094 -0.1083 -0.0651 0.0139 0.0184 0.0023
```

Divided by the strain's smallest component, 1%, the change in half their difference moves a constant by at most 0.05 GPa.

To test the strain's size, strain 6 was repeated at half of it.

For ε₆ = 0.75%, the points were:

```
point 1
DAV:  11    -0.584649873970E+03   -0.93341E-06   -0.38336E-06  1464   0.594E-03
   1 F= -.58464987E+03 E0= -.58464987E+03  d E =-.796887E-22
  in kB      -0.29390    -0.26809    -0.11951    -1.37977     0.10378    -0.08354
  largest force 41.8 meV/Å
point 2
DAV:   7    -0.584650548846E+03   -0.93434E-07   -0.36246E-07  1032   0.167E-03
   1 F= -.58465055E+03 E0= -.58465055E+03  d E =-.548256E-21
  in kB      -0.31241    -0.27887    -0.14572    -1.06382    -0.23221    -0.07989
  largest force 3.2 meV/Å
point 3
DAV:   5    -0.584650566192E+03   -0.35242E-06   -0.27749E-06  1264   0.426E-03
   1 F= -.58465057E+03 E0= -.58465057E+03  d E =-.521512E-21
  in kB      -0.30845    -0.28169    -0.13736    -1.09203    -0.23711    -0.07853
  largest force 1.2 meV/Å
point 4
DAV:   5    -0.584650566312E+03   -0.18281E-08   -0.55546E-09   936   0.204E-04
   1 F= -.58465057E+03 E0= -.58465057E+03  d E =-.524764E-21
  in kB      -0.30861    -0.28181    -0.13716    -1.09308    -0.23727    -0.07867
  largest force 1.0 meV/Å
```

For ε₆ = −0.75%, the points were:

```
point 1
DAV:  11    -0.584650146046E+03   -0.98571E-06   -0.39590E-06  1432   0.600E-03
   1 F= -.58465015E+03 E0= -.58465015E+03  d E =-.412597E-21
  in kB      -0.29264    -0.26912    -0.12499     1.33174    -0.41382    -0.08376
  largest force 41.7 meV/Å
point 2
DAV:   7    -0.584650824488E+03   -0.78517E-07   -0.41108E-07  1024   0.174E-03
   1 F= -.58465082E+03 E0= -.58465082E+03  d E =-.198179E-20
  in kB      -0.30895    -0.28040    -0.14875     1.01483    -0.07994    -0.07585
  largest force 3.2 meV/Å
point 3
DAV:   5    -0.584650845963E+03   -0.38138E-06   -0.33115E-06  1400   0.463E-03
   1 F= -.58465085E+03 E0= -.58465085E+03  d E =-.243127E-20
  in kB      -0.30554    -0.28440    -0.14026     1.04334    -0.07336    -0.07597
  largest force 1.3 meV/Å
point 4
DAV:   5    -0.584650846084E+03   -0.21028E-08   -0.16298E-08   936   0.350E-04
   1 F= -.58465085E+03 E0= -.58465085E+03  d E =-.282506E-20
  in kB      -0.30583    -0.28469    -0.14005     1.04434    -0.07307    -0.07609
  largest force 1.0 meV/Å
```

Less the offset, the relaxed stress is 0.012 0.010 -0.005 0.024 0.008 0.109 GPa, and the opposite strain's 0.012 0.010 -0.005 0.007 0.008 -0.104. Half their difference is 0.000 0.000 0.000 0.008 0.000 0.107 GPa. Doubled, that is 0.000 0.000 0.000 0.016 0.000 0.214 GPa, against the whole strain's 0.000 0.000 -0.001 0.014 0.000 0.215. The difference has a part of 0.0003 GPa that is common to the three normal stresses, and at most 0.0026 GPa besides. The first is read as noise in the pressure, which any strain would have, and over a normal strain of 1% it is 0.03 GPa in a constant. The second holds noise as well as any curvature, and over the whole strain's smallest component, 1.5%, it is 0.17 GPa.

### The tensor

A least-squares fit of a tensor with the crystal's symmetry to all these stresses has 15 to spare. It leaves at most 0.08 GPa unexplained in a constant, and a standard deviation of 0.04 GPa. With the atoms relaxed it is, in GPa:

```
    40.8     11.7      5.8     -0.1     -1.0      0.0
    11.7     38.7      5.9     -0.1      0.9      0.0
     5.8      5.9     21.8     -0.2     -0.2     -0.1
    -0.1     -0.1     -0.2      5.4     -0.1      0.9
    -1.0      0.9     -0.2     -0.1      5.2      0.0
     0.0      0.0     -0.1      0.9      0.0     14.3
```

With the atoms clamped it is:

```
    55.4     19.4     21.7      0.0      3.2      0.0
    19.4     54.1     22.0      0.0     -3.7      0.0
    21.7     22.0     50.9     -0.1     -0.6      0.0
     0.0      0.0     -0.1     20.4     -0.1     -3.5
     3.2     -3.7     -0.6     -0.1     20.7      0.0
     0.0      0.0      0.0     -3.5      0.0     18.1
```

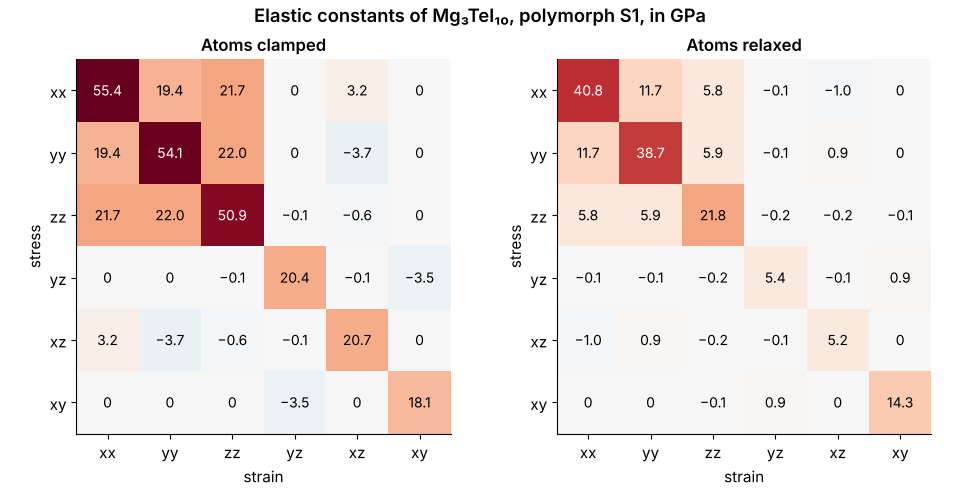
The elastic constants of polymorph S1 in GPa, with the atoms carried along by the strain (left) and after they relax (right). The atoms' own relaxation lowers the six diagonal constants by 21 to 75%.

The error bar of a constant is taken as the root of the summed squares of the fit's scatter, the change with the mesh and the change with the size of the strain, which is √(0.04² + 0.05² + 0.17²) = 0.18 GPa. A constant with an index of 1, 2 or 3 also has the noise in the pressure, which makes √(0.18² + 0.03²) = 0.18 GPa. It covers those alone, as far as the runs here test them. It leaves out the cutoff, the Fourier grids, the limit on forces, the stress left in the unstrained cell, the functional's error and the effect of temperature.

A crystal is mechanically stable if every strain costs energy, which needs all six eigenvalues to be positive in Kelvin's form, where each shear's row and column is multiplied by √2. They are 10.2, 10.8, 19.7, 28.3, 28.8 and 53.7 GPa. It is mechanically stable, since the tensor's least eigenvalue is 10.2 GPa, for a strain in the proportions ε₂ = −0.06, ε₄ = 0.47, ε₅ = 1. This tests uniform strains only. The atoms relax within each strained cell's own size and symmetry, so an unstable vibration need not show.

### A polycrystal's moduli

The compliance is the tensor's inverse. In 1/TPa it is:

```
   27.55    -7.68    -5.14     0.14     6.31    -0.05
   -7.68    29.18    -5.90    -0.19    -6.62     0.04
   -5.14    -5.90    48.79     1.90     1.59     0.05
    0.14    -0.19     1.90   186.21     4.10   -11.77
    6.31    -6.62     1.59     4.10   193.10    -0.51
   -0.05     0.04     0.05   -11.77    -0.51    70.55
```

Voigt's bound gives every grain the same strain. With A = C₁₁ + C₂₂ + C₃₃ = 101.4, B = C₁₂ + C₁₃ + C₂₃ = 23.3 and D = C₄₄ + C₅₅ + C₆₆ = 25.0 GPa, the bulk modulus is (A + 2B)/9 = 16.5 GPa and the shear modulus (A − B + 3D)/15 = 10.2 GPa. Reuss's bound gives every grain the same stress. The same sums of the compliance are A′ = 105.52, B′ = -18.72 and D′ = 449.87 per TPa, so the bulk modulus is 1/(A′ + 2B′) = 14.7 GPa and the shear modulus 15/(4A′ − 4B′ + 3D′) = 8.1 GPa.

Hill's means of the two bounds are K = 15.6 GPa and G = 9.2 GPa. Young's modulus is then 9KG/(3K + G) = 23.0 GPa, and Poisson's ratio (3K − 2G)/(6K + 2G) = 0.254. The universal index of anisotropy comes from the ratios of the bounds, as 5 × 10.206/8.123 + 16.452/14.687 − 6 = 1.40, where an isotropic solid has 0.

Pugh's ratio K/G is 1.70. The larger it is, the more easily the crystal shears for its resistance to compression.

### How it depends on direction

Written with four indices, C_ijkl is the entry of Voigt's matrix, and S_ijkl is that of the compliance above, halved for each of its two pairs of indices that is a shear. Along a unit vector n, Young's modulus is 1/(S_ijkl n_i n_j n_k n_l), and the linear compressibility, by which a pressure shortens that direction, is S_ijkk n_i n_j. The shear modulus and Poisson's ratio also depend on a second direction at right angles, so the table has their ranges. The squares of the three sound speeds are the eigenvalues of C_ijkl n_j n_l over the density. The directions are those of the conventional cell.

| direction | Young's modulus (GPa) | linear compressibility (1/TPa) | shear modulus (GPa) | Poisson's ratio | sound speeds (km/s) |
| --- | --- | --- | --- | --- | --- |
| [1 0 0] | 36.3 | 14.73 | 5.2 to 14.2 | 0.19 to 0.28 | 1.05, 1.75, 2.95 |
| [0 1 0] | 34.6 | 15.53 | 5.3 to 14.1 | 0.16 to 0.30 | 1.06, 1.74, 2.89 |
| [0 0 1] | 17.4 | 35.98 | 5.5 to 7.0 | 0.06 to 0.31 | 1.11, 1.36, 2.11 |
| [1 1 0] | 35.8 | 15.17 | 5.1 to 14.0 | 0.15 to 0.31 | 1.05, 1.73, 2.92 |
| [1 −1 0] | 34.7 | 15.50 | 5.4 to 14.1 | 0.16 to 0.30 | 1.08, 1.74, 2.89 |
| [1 0 1] | 14.7 | 30.25 | 7.1 to 10.7 | 0.11 to 0.45 | 1.38, 1.57, 2.16 |
| [1 0 −1] | 16.7 | 33.86 | 6.0 to 7.6 | 0.11 to 0.32 | 1.23, 1.42, 2.10 |
| [0 1 1] | 16.7 | 26.18 | 7.5 to 10.8 | 0.06 to 0.50 | 1.42, 1.46, 2.43 |
| [0 1 −1] | 17.1 | 33.10 | 5.9 to 7.5 | 0.11 to 0.32 | 1.23, 1.40, 2.12 |
| [1 1 1] | 18.0 | 23.66 | 8.4 to 9.5 | 0.08 to 0.50 | 1.37, 1.50, 2.56 |
| [1 1 −1] | 15.3 | 28.44 | 7.1 to 10.4 | 0.11 to 0.46 | 1.37, 1.57, 2.18 |
| [1 −1 1] | 16.3 | 31.14 | 5.9 to 9.7 | 0.07 to 0.43 | 1.23, 1.54, 2.16 |
| [1 −1 −1] | 15.7 | 26.84 | 8.0 to 11.2 | 0.11 to 0.47 | 1.48, 1.50, 2.32 |

Over all directions, given as Cartesian unit vectors, Young's modulus runs from 14.4 GPa along (0.65, 0.07, 0.76) to 36.7 GPa along (1.00, 0.01, -0.05), and the linear compressibility runs from 14.72 per TPa along (1.00, 0.01, -0.03) to 37.81 per TPa along (0.03, 0.04, 1.00). The shear modulus runs from 5.1 to 14.4 GPa, and Poisson's ratio from 0.05 to 0.53.

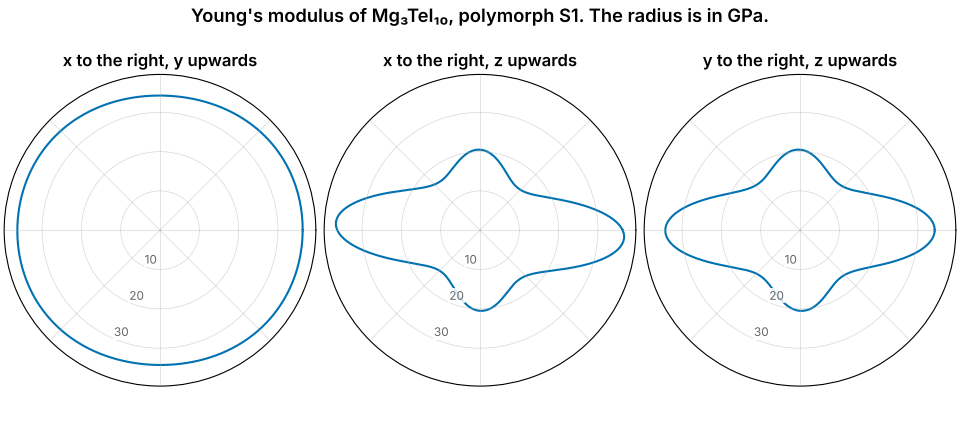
Young's modulus of polymorph S1 along each direction in the three Cartesian planes. An isotropic solid would give three equal circles. Over all directions, in these planes or not, it runs from 14.4 to 36.7 GPa.

### Sound and the Debye temperature

With the standard atomic masses, the cell's 2939.12 u in 1040.19 Å³ make a density ρ of 4.692 g/cm³. In a polycrystal the longitudinal speed is √((K + 4G/3)/ρ) = 2.434 km/s and the transverse √(G/ρ) = 1.398 km/s. With these as v_l and v_t, Debye's mean speed is v = [(2/v_t³ + 1/v_l³)/3]^(−1/3) = 1.552 km/s. Averaging the single crystal's own 1/v³ over directions gives 1.503 km/s instead. With 28 atoms in the cell, Debye's wave number is k_D = (6π² N/V)^(1/3) = 1.1682 per Å, and the Debye temperature is ħ k_D v/k_B = 139 K. It governs the lattice's heat capacity at low temperatures, and ignores the optical branches.

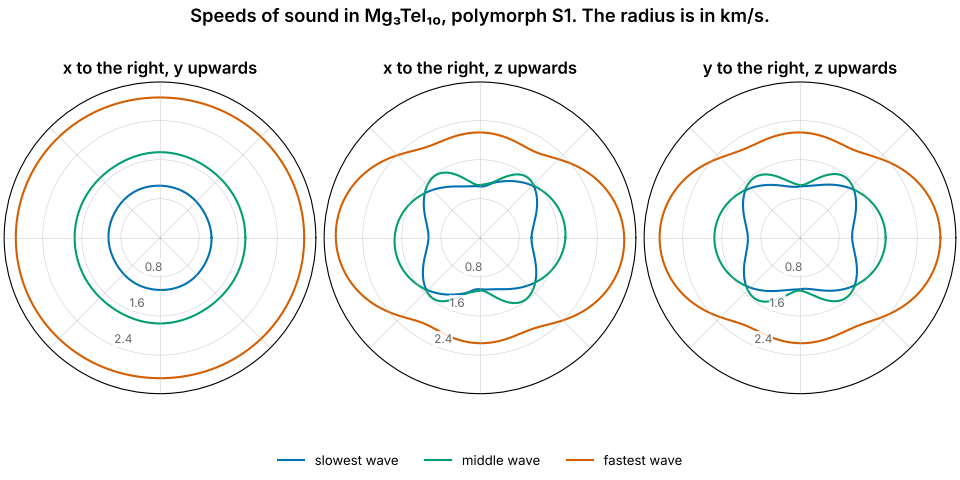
The phase speeds of the three sound waves of polymorph S1 along each direction in the three Cartesian planes. In these planes the slowest falls to 1.04 km/s, and the fastest reaches 2.95 km/s.

For error bars, the working above was repeated on 1,000 tensors. In each, every independent constant was shifted by a Gaussian draw with a standard deviation of 0.18 GPa. The noise in the pressure, 0.03 GPa, was drawn once for all the constants whose indices are both at most 3, and separately for each that has one such index. Half the range that holds the middle 68% of the results gives K = 15.6 ± 0.1 GPa, G = 9.2 ± 0.1 GPa, a Young's modulus of 23.0 ± 0.2 GPa, a Poisson's ratio of 0.254 ± 0.002, a longitudinal speed of 2.43 ± 0.01 km/s, a transverse speed of 1.40 ± 0.01 km/s and a Debye temperature of 139 ± 1 K. These leave out the uncertainty of Hill's mean itself, which the bounds put within ±0.9 GPa for K and ±1.0 GPa for G.

### Films

A film that is held to a substrate has an equal strain e in its plane and no stress on its faces. Its energy per volume is M e², where M is the plane's biaxial modulus, and its strain along the normal is proportional to e. The tensor gives these for the low-index planes:

| plane | biaxial modulus (GPa) | normal strain over e | energy at a misfit of 2% (meV/atom) |
| --- | --- | --- | --- |
| (1 0 0) | 32.6 | -0.43 | 3.0 |
| (0 1 0) | 31.4 | -0.60 | 2.9 |
| (0 0 1) | 48.4 | -0.53 | 4.5 |
| (1 1 0) | 31.8 | -0.53 | 2.9 |
| (1 0 1) | 29.1 | -0.72 | 2.7 |
| (1 0 −1) | 30.5 | -0.70 | 2.8 |
| (1 −1 0) | 33.1 | -0.43 | 3.1 |
| (0 1 1) | 31.0 | -0.69 | 2.9 |
| (0 1 −1) | 30.5 | -0.86 | 2.8 |
| (1 1 1) | 31.0 | -0.56 | 2.9 |
| (1 1 −1) | 29.8 | -0.79 | 2.8 |
| (1 −1 1) | 31.7 | -0.63 | 2.9 |
| (1 −1 −1) | 30.8 | -0.60 | 2.9 |

### How far to trust it

These are the constants of a perfect crystal at 0 K without vibrations. Warming usually softens a crystal, and pores soften a polycrystal much more. No error bar here covers the functional's own error.

## Ideal strength of Mg3TeI10, polymorph S1

The ideal strength is the highest stress that a perfect crystal bears before it gives way. A real one fails at its flaws far sooner, but the ideal strength sets the limit, and shows which bonds go first and whether shear or tension is the easier way to fail.

The settings and the unstrained structure are those of the elastic constants: VASP with plane waves up to 600 eV and r²SCAN+rVV10, in a cell of 28 atoms with a 3×2×2 k-mesh. There is no spin polarisation or spin–orbit coupling. A load is applied in steps, each to the last one's relaxed cell. One strain is imposed, and the other five and the atoms relax until those stresses match the unstrained cell's, to forces under 10 meV/Å, or 20 after eight points. A relaxation starts from a guess in the open learned potential PET-OMat, where that stays near the start. That guess could break a bond too soon, so where the stress falls by over 3% straight after its highest, the step is done again without it. A load ends once its stress has fallen by about 2% from its highest, or after twelve steps, or at a step that doesn't settle. So only the first peak is found, which may be a slip or a change of structure rather than a fracture. The first pull is across the most widely spaced planes. The shear slides the most widely spaced planes along their shortest repeat, in one sense only. The cell keeps whatever symmetry the load leaves it, so a weaker way of failing that breaks that symmetry, or needs a larger cell, would be missed. The numbers of k-points and of points in the Fourier grids stay as they were, so along a stretch the k-mesh gets finer and the grids coarser.

For each point the listings have VASP's last cycle, its energy in eV and its stress, and then the largest force. The stress is in kbar, in the order xx, yy, zz, xy, yz, zx, and is positive in compression. In the tables it is multiplied by −0.1 and resolved on the load. It is the true stress, and the strain is the engineering one. Normal stresses first have the finite basis's offset taken off, which is 0.019 GPa, with tension positive, times the unstrained volume over the cell's own. The unstrained cell keeps a stress of 0.015 0.011 -0.005 0.015 0.008 0.002 GPa, with tension positive and in the order xx, yy, zz, yz, xz, xy. Indices are the conventional cell's, and Cartesian directions refer to the frame that has x along a and y in the plane of a and b. The unstrained cell's last point was:

```
DAV:   5    -0.584653327179E+03   -0.37962E-08   -0.99433E-09   936   0.258E-04
   1 F= -.58465333E+03 E0= -.58465333E+03  d E =-.860807E-11
  in kB      -0.33261    -0.29482    -0.13402    -0.02414    -0.15493    -0.08248
```

Gaps are followed on the k-mesh alone, whose points are in the calculated cell's reciprocal vectors, so the true one may be smaller.

The levels, in eV, are:

```
on the mesh  k = 0.0000 0.0000 0.0000  highest filled 2.1113  lowest empty 4.3044
on the mesh  k = 0.3333 0.0000 0.5000  highest filled 2.0334  lowest empty 4.2130
```

The gap is 4.2130 − 2.1113 = 2.1017 eV.

### The pull across (0 0 1)

In Cartesian axes the pull is along (0.00, 0.00, 1.00). Each step adds a strain of 3% to the last cell.

Step 1:

```
point 1
DAV:  10    -0.584588990496E+03   -0.56685E-06   -0.10277E-05  2000   0.762E-03
   1 F= -.58458899E+03 E0= -.58458899E+03  d E =-.744177E-14
  in kB      -0.07888    -0.04833    -4.55838    -0.12192    -0.47672    -0.29903
  largest force 16.8 meV/Å
point 2
DAV:   9    -0.584595283818E+03   -0.84126E-07   -0.65359E-07  1192   0.248E-03
   1 F= -.58459528E+03 E0= -.58459528E+03  d E =-.513618E-14
  in kB      -0.28497    -0.36125    -4.77777    -0.15288    -0.47027    -0.27597
  largest force 25.0 meV/Å
point 3
DAV:   9    -0.584600855796E+03   -0.63771E-06   -0.93199E-07  1136   0.330E-03
   1 F= -.58460086E+03 E0= -.58460086E+03  d E =-.273727E-13
  in kB      -0.33835    -0.42922    -4.87035    -0.11594    -0.32534    -0.16287
  largest force 22.8 meV/Å
point 4
DAV:   9    -0.584603387469E+03   -0.64631E-06   -0.76909E-07  1056   0.281E-03
   1 F= -.58460339E+03 E0= -.58460339E+03  d E =-.160386E-12
  in kB      -0.35562    -0.32459    -5.06869    -0.03959    -0.10786    -0.04315
  largest force 3.7 meV/Å
```

The last point's cell, positions and forces are:

```
  volume of cell :     1065.70
      direct lattice vectors                 reciprocal lattice vectors
    -7.207762168 -0.000797970 -0.000539600    -0.138736845 -0.048026232  0.038005094
     3.603579060-10.411061855 -0.001444198     0.000008506 -0.096052681  0.028427664
     2.435355038  4.203425105 14.201994898    -0.000005270 -0.000011592  0.070416978

 POSITION                                       TOTAL-FORCE (eV/Angst)
 -----------------------------------------------------------------------------------
      1.21913     -6.23078      7.08660        -0.000364      0.000238      0.000257
     -2.39267     -4.14550      7.09261         0.000838     -0.000319      0.000225
      1.22384     -2.06293      7.10740        -0.000838      0.000319     -0.000225
      1.21768      2.10171      7.10100        -0.000000     -0.000000      0.000000
      0.00000      0.00000      0.00000        -0.000000     -0.000000      0.000000
     -2.38795      0.02235      7.11341         0.000364     -0.000238     -0.000257
      0.00044     -8.05317     -0.00063        -0.001419     -0.002551      0.000285
     -1.16926      1.84474     14.20064         0.001419      0.002551     -0.000285
      2.41718     -4.15405      8.76096        -0.000917     -0.001093     -0.001542
      0.01516     -4.14121      5.41650         0.000916     -0.000491      0.001502
     -1.12212     -6.22460      1.75046         0.001265      0.000489      0.002608
     -3.58601     -2.05439      5.43905         0.000917      0.001093      0.001542
     -4.72388     -4.18533      1.75406        -0.002079     -0.002950      0.000691
     -1.18352     -2.07198      1.70406         0.002075     -0.000070      0.002514
     -4.92334     -0.00125      1.78246         0.001219      0.001089      0.002477
     -3.59078      2.12845     12.49600         0.000382      0.001243     -0.000042
      0.01482      0.01534      5.43847        -0.000525     -0.001881     -0.002166
      2.42195     -8.33689      1.70401        -0.000382     -0.001243      0.000042
      0.01470     -4.13645     12.49595        -0.002075      0.000070     -0.002514
      3.55505     -2.02311     12.44595         0.002079      0.002950     -0.000691
     -1.18364     -6.22378      8.76154         0.000525      0.001881      0.002166
     -0.04671      0.01617     12.44955        -0.001265     -0.000489     -0.002608
      3.75451     -6.20719     12.41755        -0.001219     -0.001089     -0.002477
     -1.18398     -2.06722      8.78351        -0.000916      0.000491     -0.001502
     -4.79187      0.01997      8.79471        -0.000906     -0.001304     -0.002451
      3.62305     -6.22840      5.40530         0.000906      0.001304      0.002451
      0.01311     -8.31906      5.43363         0.000233     -0.000827     -0.000920
     -1.18194      2.11063      8.76638        -0.000233      0.000827      0.000920
 -----------------------------------------------------------------------------------
    total drift:                               -0.000000     -0.000000     -0.000000
```

The levels, in eV, are:

```
on the mesh  k = 0.0000 0.0000 0.0000  highest filled 1.8923  lowest empty 4.0763
on the mesh  k = 0.3333 0.0000 0.5000  highest filled 1.8199  lowest empty 3.9762
```

The gap is 3.9762 − 1.8923 = 2.0839 eV.

Step 2:

```
point 1
DAV:  10    -0.584470436193E+03   -0.31895E-06   -0.77129E-06  2024   0.786E-03
   1 F= -.58447044E+03 E0= -.58447044E+03  d E =-.965745E-16
  in kB       0.02517    -0.01452    -7.89914    -0.05148    -0.16826    -0.07948
  largest force 11.3 meV/Å
point 2
DAV:   7    -0.584471568343E+03   -0.62180E-07   -0.12657E-05  2016   0.899E-03
   1 F= -.58447157E+03 E0= -.58447157E+03  d E =-.263401E-17
  in kB      -0.39245    -0.39018    -7.87670    -0.03927    -0.20979    -0.13035
  largest force 6.5 meV/Å
```

The last point's cell, positions and forces are:

```
  volume of cell :     1094.93
      direct lattice vectors                 reciprocal lattice vectors
    -7.200415074 -0.000058842 -0.032771256    -0.139052568 -0.048334069  0.037809177
     3.600993956-10.396861203 -0.047479059    -0.000127449 -0.096355687  0.028175811
     2.497844900  4.284580329 14.663713930    -0.000311175 -0.000420006  0.068371275

 POSITION                                       TOTAL-FORCE (eV/Angst)
 -----------------------------------------------------------------------------------
      1.24997     -6.17757      7.27721        -0.000289      0.000060     -0.000143
     -2.35675     -4.09491      7.27555         0.000337     -0.000172     -0.000019
      1.25517     -2.01743      7.30792        -0.000337      0.000172      0.000019
      1.24892      2.14229      7.33186         0.000000      0.000000     -0.000000
      0.00000      0.00000      0.00000         0.000000      0.000000     -0.000000
     -2.35154      0.06523      7.30626         0.000289     -0.000060      0.000143
      0.00087     -8.04219     -0.04930        -0.000990     -0.001143     -0.000674
     -1.10245      1.92986     14.63276         0.000990      0.001143      0.000674
      2.44114     -4.10858      8.97298        -0.000570     -0.003723     -0.004185
      0.05433     -4.08623      5.60376         0.002022      0.001586      0.000239
     -1.12064     -6.22576      1.71750        -0.000992     -0.001485     -0.000141
     -3.54272     -2.00376      5.61048         0.000570      0.003723      0.004185
     -4.72126     -4.18325      1.72427        -0.001473     -0.005279     -0.003493
     -1.18743     -2.08155      1.68941         0.001033      0.002836      0.004962
     -4.92587     -0.00997      1.76955         0.000279      0.001070      0.003247
     -3.51421      2.22483     12.91494         0.000530     -0.003140     -0.004006
      0.05657      0.07007      5.63881        -0.002070     -0.003366     -0.000780
      2.41263     -8.33717      1.66853        -0.000530      0.003140      0.004006
      0.08585     -4.03079     12.89406        -0.001033     -0.002836     -0.004962
      3.61968     -1.92909     12.85920         0.001473      0.005279      0.003493
     -1.15814     -6.18241      8.94466         0.002070      0.003366      0.000780
      0.01906      0.11342     12.86596         0.000992      0.001485      0.000141
      3.82430     -6.10237     12.81392        -0.000279     -0.001070     -0.003247
     -1.15591     -2.02611      8.97970        -0.002022     -0.001586     -0.000239
     -4.75985      0.05329      8.98225         0.000358      0.001080      0.004689
      3.65827     -6.16562      5.60122        -0.000358     -0.001080     -0.004689
      0.05473     -8.24993      5.58953        -0.001562     -0.001851     -0.004281
     -1.15630      2.13759      8.99394         0.001562      0.001851      0.004281
 -----------------------------------------------------------------------------------
    total drift:                               -0.000000      0.000000      0.000000
```

The levels, in eV, are:

```
on the mesh  k = 0.0000 0.0000 0.0000  highest filled 1.6562  lowest empty 3.8333
on the mesh  k = 0.3333 0.0000 0.5000  highest filled 1.5895  lowest empty 3.7272
```

The gap is 3.7272 − 1.6562 = 2.0710 eV.

Step 3:

```
point 1
DAV:  10    -0.584297191744E+03    0.10694E-07   -0.70482E-06  2008   0.823E-03
   1 F= -.58429719E+03 E0= -.58429719E+03  d E =-.245417E-19
  in kB       0.00563     0.02554    -9.87005    -0.03317    -0.13649    -0.07818
  largest force 26.7 meV/Å
point 2
DAV:   8    -0.584298655285E+03    0.36865E-06   -0.22063E-06  1224   0.398E-03
   1 F= -.58429866E+03 E0= -.58429866E+03  d E =-.351755E-19
  in kB      -0.35514    -0.32436    -9.22849     0.00010    -0.04712    -0.08698
  largest force 11.6 meV/Å
point 3
DAV:   8    -0.584298861013E+03   -0.10518E-06   -0.63253E-07  1080   0.245E-03
   1 F= -.58429886E+03 E0= -.58429886E+03  d E =-.283559E-19
  in kB      -0.38762    -0.35838    -8.99021    -0.00095    -0.06771    -0.10043
  largest force 7.4 meV/Å
point 4
DAV:   8    -0.584298915721E+03   -0.10122E-05   -0.19794E-06  1304   0.390E-03
   1 F= -.58429892E+03 E0= -.58429892E+03  d E =-.564792E-19
  in kB      -0.31850    -0.28170    -8.92841    -0.00850    -0.13675    -0.08204
  largest force 6.6 meV/Å
point 5
DAV:   8    -0.584298569467E+03   -0.94186E-06   -0.27810E-06  1368   0.450E-03
   1 F= -.58429857E+03 E0= -.58429857E+03  d E =-.183582E-18
  in kB      -0.30607    -0.26859    -9.00788    -0.02170    -0.20428    -0.04545
  largest force 2.1 meV/Å
```

The last point's cell, positions and forces are:

```
  volume of cell :     1126.13
      direct lattice vectors                 reciprocal lattice vectors
    -7.196504608 -0.000153272 -0.030275231    -0.139110227 -0.048505980  0.036823096
     3.599171871-10.389187508 -0.088425495    -0.000114525 -0.096529455  0.027711605
     2.489115966  4.336431079 15.115630996    -0.000279295 -0.000661844  0.066392547

 POSITION                                       TOTAL-FORCE (eV/Angst)
 -----------------------------------------------------------------------------------
      1.24494     -6.14569      7.47159         0.000443     -0.000235     -0.000322
     -2.35811     -4.06486      7.47818         0.000359     -0.000054     -0.000291
      1.24989     -1.98805      7.51875        -0.000359      0.000054      0.000291
      1.24456      2.16822      7.55782        -0.000000      0.000000      0.000000
      0.00000      0.00000      0.00000        -0.000000      0.000000      0.000000
     -2.35316      0.09278      7.52534        -0.000443      0.000235      0.000322
      2.48942     -3.70082     15.03384        -0.000001     -0.000798     -0.000584
     -3.59763     -2.35209     -0.03691         0.000001      0.000798      0.000584
      2.43686     -4.08467      9.17741        -0.000125      0.000515      0.001731
      0.05137     -4.04918      5.80544        -0.000261      0.000183     -0.001760
     -1.12153     -6.22877      1.69323         0.000149     -0.000105      0.001622
     -3.54507     -1.96824      5.81952         0.000125     -0.000515     -0.001731
     -4.71570     -4.18906      1.71192        -0.001432     -0.000730     -0.000866
     -1.18718     -2.08194      1.68867         0.000248     -0.000485      0.001628
     -4.92480     -0.01531      1.77728        -0.000323     -0.000118     -0.000084
     -3.51897      2.28119     13.36008         0.000252     -0.000003     -0.000284
      0.05292      0.10350      5.85422        -0.000020     -0.000515     -0.001911
      2.41075     -8.33410      1.63685        -0.000252      0.000003      0.000284
      0.07897     -3.97097     13.30826        -0.000248      0.000485     -0.001628
      3.60748     -1.86385     13.28501         0.001432      0.000730      0.000866
     -1.16113     -6.15641      9.14271         0.000020      0.000515      0.001911
      0.01331      0.17586     13.30370        -0.000149      0.000105     -0.001622
      3.81659     -6.03760     13.21965         0.000323      0.000118      0.000084
     -1.15958     -2.00373      9.19149         0.000261     -0.000183      0.001760
     -4.75979      0.07499      9.20381         0.000055      0.000578      0.000806
      3.65157     -6.12790      5.79312        -0.000055     -0.000578     -0.000806
      0.05084     -8.20960      5.77131        -0.000026     -0.000060     -0.002134
     -1.15905      2.15669      9.22562         0.000026      0.000060      0.002134
 -----------------------------------------------------------------------------------
    total drift:                               -0.000000      0.000000     -0.000000
```

The levels, in eV, are:

```
on the mesh  k = 0.0000 0.0000 0.0000  highest filled 1.4255  lowest empty 3.6003
on the mesh  k = 0.3333 0.0000 0.5000  highest filled 1.3602  lowest empty 3.4870
```

The gap is 3.4870 − 1.4255 = 2.0615 eV.

Step 4:

```
point 1
DAV:  10    -0.583986792812E+03    0.87747E-06   -0.44679E-06  1880   0.682E-03
   1 F= -.58398679E+03 E0= -.58398679E+03  d E =-.316070E-11
  in kB      -5.13893    -5.13777   -20.64511     0.01286    -0.12167     0.10156
  largest force 284.0 meV/Å
point 2
DAV:   9    -0.584108171609E+03   -0.38611E-06   -0.12439E-06  1216   0.301E-03
   1 F= -.58410817E+03 E0= -.58410817E+03  d E =-.187709E-21
  in kB       0.35645     0.30778    -8.70317    -0.03945    -0.05067    -0.04424
  largest force 27.2 meV/Å
point 3
DAV:   9    -0.584109863128E+03   -0.18866E-06   -0.53728E-07  1048   0.227E-03
   1 F= -.58410986E+03 E0= -.58410986E+03  d E =-.260672E-20
  in kB      -0.30271    -0.23322    -8.83380    -0.03343    -0.09409    -0.06602
  largest force 8.7 meV/Å
point 4
DAV:   8    -0.584109934323E+03   -0.10529E-05   -0.17858E-06  1272   0.369E-03
   1 F= -.58410993E+03 E0= -.58410993E+03  d E =-.111370E-18
  in kB      -0.48474    -0.40698    -8.80742    -0.01403    -0.10101    -0.08260
  largest force 6.6 meV/Å
point 5
DAV:  11    -0.584111101846E+03   -0.18067E-06   -0.40923E-07  1184   0.201E-03
   1 F= -.58411110E+03 E0= -.58411110E+03  d E =-.134152E-17
  in kB      -0.73669    -0.67994    -8.52426    -0.00857    -0.06740    -0.07943
  largest force 27.6 meV/Å
point 6
DAV:  11    -0.584116060022E+03   -0.14324E-06   -0.41458E-07  1240   0.202E-03
   1 F= -.58411606E+03 E0= -.58411606E+03  d E =-.399681E-18
  in kB      -0.76706    -0.73448    -8.24377    -0.01316    -0.04863    -0.07638
  largest force 36.3 meV/Å
point 7
DAV:  11    -0.584125898362E+03   -0.11659E-06   -0.45011E-07  1208   0.206E-03
   1 F= -.58412590E+03 E0= -.58412590E+03  d E =-.131046E-17
  in kB      -0.74070    -0.72501    -8.03588    -0.02814    -0.00327    -0.03136
  largest force 37.7 meV/Å
point 8
DAV:  11    -0.584140325899E+03   -0.81815E-07   -0.39110E-07  1224   0.195E-03
   1 F= -.58414033E+03 E0= -.58414033E+03  d E =-.576036E-17
  in kB      -0.68429    -0.66861    -7.87587    -0.03197     0.03434    -0.00758
  largest force 38.9 meV/Å
point 9
DAV:  11    -0.584159509092E+03   -0.61592E-07   -0.37318E-07  1192   0.189E-03
   1 F= -.58415951E+03 E0= -.58415951E+03  d E =-.618409E-16
  in kB      -0.63133    -0.63015    -7.75301    -0.04028     0.09537     0.03395
  largest force 40.2 meV/Å
point 10
DAV:  11    -0.584185533417E+03   -0.77153E-07   -0.43216E-07  1160   0.199E-03
   1 F= -.58418553E+03 E0= -.58418553E+03  d E =-.812937E-16
  in kB      -0.58524    -0.58702    -7.61816    -0.05212     0.14275     0.06586
  largest force 44.2 meV/Å
point 11
DAV:  11    -0.584217590335E+03   -0.73406E-07   -0.43611E-07  1152   0.196E-03
   1 F= -.58421759E+03 E0= -.58421759E+03  d E =-.277549E-17
  in kB      -0.56975    -0.57517    -7.51293    -0.05189     0.16620     0.07891
  largest force 51.0 meV/Å
point 12
DAV:  11    -0.584253330815E+03   -0.55081E-07   -0.39533E-07  1080   0.185E-03
   1 F= -.58425333E+03 E0= -.58425333E+03  d E =-.644655E-18
  in kB      -0.58115    -0.57636    -7.42088    -0.05316     0.16356     0.08119
  largest force 58.7 meV/Å
point 13
DAV:  11    -0.584288572054E+03   -0.24260E-07   -0.42184E-07  1032   0.195E-03
   1 F= -.58428857E+03 E0= -.58428857E+03  d E =-.218666E-16
  in kB      -0.61847    -0.61666    -7.36803    -0.04378     0.12292     0.04852
  largest force 65.2 meV/Å
point 14
DAV:  11    -0.584325531280E+03    0.35216E-08   -0.47655E-07  1056   0.200E-03
   1 F= -.58432553E+03 E0= -.58432553E+03  d E =-.240059E-15
  in kB      -0.70886    -0.67994    -7.35637    -0.03270     0.02767    -0.00658
  largest force 69.6 meV/Å
point 15
DAV:  11    -0.584359378929E+03    0.22396E-07   -0.47404E-07  1064   0.192E-03
   1 F= -.58435938E+03 E0= -.58435938E+03  d E =-.285728E-15
  in kB      -0.95323    -0.91532    -7.65645    -0.02179    -0.07726    -0.06842
  largest force 64.8 meV/Å
point 16
DAV:  11    -0.584389295966E+03    0.11722E-07   -0.60024E-07  1064   0.209E-03
   1 F= -.58438930E+03 E0= -.58438930E+03  d E =-.511126E-15
  in kB      -0.88673    -0.75323    -7.34404     0.02814    -0.40634    -0.26835
  largest force 60.2 meV/Å
point 17
DAV:  10    -0.584403604941E+03   -0.98270E-06   -0.17302E-06  1312   0.498E-03
   1 F= -.58440360E+03 E0= -.58440360E+03  d E =-.146024E-18
  in kB      -0.99262    -1.03363    -6.99058    -0.08990    -0.68192    -0.38951
  largest force 42.0 meV/Å
point 18
DAV:   9    -0.584402739254E+03   -0.11690E-05   -0.79926E-07  1232   0.324E-03
   1 F= -.58440274E+03 E0= -.58440274E+03  d E =-.742486E-19
  in kB      -0.62213    -0.32601    -6.24272     0.08901    -0.98590    -0.61446
  largest force 57.5 meV/Å
```

The last point's cell, positions and forces are:

```
  volume of cell :     1098.84
      direct lattice vectors                 reciprocal lattice vectors
    -7.167974274  0.049530608 -0.732220520    -0.146026739 -0.060067136  0.059737120
     3.653551936-10.303074266 -1.428925360    -0.005271848 -0.105099334  0.044498664
     3.961794125  6.794221268 16.516318312    -0.006929925 -0.011755737  0.067044361

 POSITION                                       TOTAL-FORCE (eV/Angst)
 -----------------------------------------------------------------------------------
      2.03610     -4.82158      6.81340         0.001361      0.002388     -0.002772
     -1.56065     -2.74151      6.80980         0.003915     -0.003111      0.000646
      2.00802     -0.71781      7.54537        -0.003915      0.003111     -0.000646
      1.98090      3.39711      8.25816         0.000000      0.000000      0.000000
      0.00000      0.00000      0.00000         0.000000      0.000000      0.000000
     -1.58873      1.36226      7.54177        -0.001361     -0.002388      0.002772
      4.01629     -1.14149     15.09070        -0.018571     -0.052898     -0.012614
     -3.56892     -2.31783     -0.73553         0.018571      0.052898      0.012614
      3.05315     -3.06398      8.92712         0.001558      0.003856      0.042756
      0.99139     -2.47951      5.41186        -0.006290     -0.001616      0.004603
     -1.24710     -6.40489      0.47314         0.009970      0.014216      0.028928
     -2.60578     -0.39535      5.42805        -0.001558     -0.003856     -0.042756
      2.34235     -4.42914      1.35390        -0.023053     -0.035828      0.014966
     -1.32496     -2.29559      1.23206        -0.005657     -0.001145      0.011948
     -5.06198     -0.22515      1.24664        -0.012761     -0.012602      0.023983
     -1.85441      5.03078     13.92061         0.002457     -0.011061     -0.014145
      0.96114      1.62664      6.14183         0.002301      0.006114     -0.003431
      2.30178     -8.49011      0.43456        -0.002457      0.011061      0.014145
      1.77234     -1.16373     13.12311         0.005657      0.001145     -0.011948
     -1.89497      0.96982     13.00128         0.023053      0.035828     -0.014966
     -0.51376     -5.08597      8.21334        -0.002301     -0.006114      0.003431
      1.69447      2.94557     13.88204        -0.009970     -0.014216     -0.028928
      5.50935     -3.23417     13.10854         0.012761      0.012602     -0.023983
     -0.54402     -0.97981      8.94331         0.006290      0.001616     -0.004603
      3.02138      1.06206      9.67035         0.002357      0.004698     -0.015043
     -2.57401     -4.52138      4.68482        -0.002357     -0.004698      0.015043
      1.02511     -6.59127      4.69048         0.005606      0.000004      0.000653
     -0.57774      3.13194      9.66469        -0.005606     -0.000004     -0.000653
 -----------------------------------------------------------------------------------
    total drift:                               -0.000000      0.000000      0.000000
```

The levels, in eV, are:

```
on the mesh  k = 0.0000 0.0000 0.0000  highest filled 1.6150  lowest empty 3.8020
on the mesh  k = 0.3333 0.0000 0.5000  highest filled 1.5634  lowest empty 3.7018
```

The gap is 3.7018 − 1.6150 = 2.0868 eV.

The table follows the longest of each kind of bond that the unstrained crystal has, which are the contacts within 1.2 times an atom's nearest distance and under 1 Å longer than the sum of the covalent radii, or else under 1.1 times that sum, counting only a cation's distances to anions. Together, the steps are:

| strain (%) | stress (GPa) | energy (meV/atom) | volume (Å³/atom) | space group | gap on the mesh (eV) | longest Mg–I (Å) | longest Te–I (Å) |
| --- | --- | --- | --- | --- | --- | --- | --- |
| 0.00 | -0.005 | 0.00 | 37.149 | P-1 | 2.102 | 2.939 | 3.233 |
| 2.97 | 0.489 | 1.78 | 38.061 | P-1 | 2.084 | 2.939 | 3.238 |
| 6.06 | 0.770 | 6.49 | 39.105 | P-1 | 2.071 | 2.937 | 3.240 |
| 9.22 | 0.884 | 12.67 | 40.219 | P-1 | 2.062 | 2.936 | 3.242 |
| 12.71 | 0.607 | 8.95 | 39.244 | P-1 | 2.087 | 2.951 | 3.246 |

At step 4 the atoms were still moving when the relaxation stopped, with a force of 57 meV/Å, so that row is no relaxed state. In the relaxed steps the other five stresses stay within 0.010 GPa of the unstrained cell's. The first step's rise in stress over its strain is 16.6 GPa, where the elastic tensor, calculated separately, gives 20.5 for a very small one. The work of a step is the mean of stress times volume at its two ends, times its logarithmic strain, summed over the components. Up to step 3 that comes to 12.3 meV per atom, against a rise in energy of 12.7.

The stress was at its highest in the last relaxed step, and the next step did not settle, so that stress, 0.88 GPa at a strain of 9.2%, is only a lower bound on this path's strength.

### The pull along [0 1 0]

In Cartesian axes the pull is along (0.33, 0.95, 0.00). Each step adds a strain of 3% to the last cell. Step 4, where the stress falls, started without a guess.

Step 1:

```
point 1
DAV:  11    -0.584558826815E+03   -0.12545E-05   -0.44827E-06  1528   0.636E-03
   1 F= -.58455883E+03 E0= -.58455883E+03  d E =-.110301E-19
  in kB      -1.17712    -8.17749     0.41942    -2.75638    -0.07787    -0.03282
  largest force 18.6 meV/Å
point 2
DAV:   8    -0.584559750426E+03    0.46171E-06   -0.22089E-06  1248   0.388E-03
   1 F= -.58455975E+03 E0= -.58455975E+03  d E =-.122313E-19
  in kB      -1.31219    -8.44963    -0.20460    -2.82516    -0.20533    -0.10324
  largest force 7.3 meV/Å
```

The last point's cell, positions and forces are:

```
  volume of cell :     1057.84
      direct lattice vectors                 reciprocal lattice vectors
    -7.197265606 -0.076210561  0.015514598    -0.138378712 -0.045220036  0.039021886
     3.489711970-10.680755220 -0.002108766     0.001051148 -0.093288698  0.029379366
     2.445469428  4.344002221 13.706073770     0.000156800  0.000036834  0.072920704

 POSITION                                       TOTAL-FORCE (eV/Angst)
 -----------------------------------------------------------------------------------
      1.13616     -6.40651      6.83390         0.000325     -0.000037      0.000068
     -2.44757     -4.29793      6.85117        -0.000626      0.000127     -0.000078
      1.18548     -2.11504      6.86831         0.000626     -0.000127      0.000078
      1.22273      2.17200      6.85304        -0.000000      0.000000      0.000000
      0.00000      0.00000      0.00000        -0.000000      0.000000      0.000000
     -2.39825     -0.00645      6.88558        -0.000325      0.000037     -0.000068
     -0.10440     -8.31106      0.00672         0.000258     -0.002083      0.001962
     -1.15768      1.89810     13.71276        -0.000258      0.002083     -0.001962
      2.35582     -4.26069      8.47757         0.001023      0.002058      0.004155
     -0.04812     -4.27001      5.19461        -0.000194      0.000004      0.000274
     -1.21335     -6.45661      1.73583        -0.001735      0.000959     -0.001700
     -3.61791     -2.15228      5.24191        -0.001023     -0.002058     -0.004155
     -4.73296     -4.29685      1.73284         0.003688      0.003532      0.005231
     -1.17320     -2.12119      1.68954         0.002163      0.000088      0.000881
     -4.89512     -0.04400      1.75860        -0.000486      0.000607      0.000697
     -3.58796      2.18094     12.02374        -0.000721     -0.000519     -0.000085
     -0.00355      0.00509      5.22900        -0.000377     -0.001141     -0.000156
      2.32588     -8.59390      1.69574         0.000721      0.000519      0.000085
     -0.08889     -4.29178     12.02994        -0.002163     -0.000088     -0.000881
      3.47088     -2.11611     11.98664        -0.003688     -0.003532     -0.005231
     -1.25853     -6.41805      8.49048         0.000377      0.001141      0.000156
     -0.04874      0.04364     11.98365         0.001735     -0.000959      0.001700
      3.63303     -6.36897     11.96088         0.000486     -0.000607     -0.000697
     -1.21396     -2.14295      8.52487         0.000194     -0.000004     -0.000274
     -4.79607     -0.03112      8.54512         0.000181      0.000228      0.000596
      3.53398     -6.38184      5.17436        -0.000181     -0.000228     -0.000596
     -0.09383     -8.58084      5.22751        -0.000846     -0.000617     -0.000772
     -1.16825      2.16788      8.49197         0.000846      0.000617      0.000772
 -----------------------------------------------------------------------------------
    total drift:                                0.000000      0.000000     -0.000000
```

The levels, in eV, are:

```
on the mesh  k = 0.0000 0.0000 0.0000  highest filled 1.9426  lowest empty 4.1629
on the mesh  k = 0.3333 0.0000 0.5000  highest filled 1.8596  lowest empty 4.0667
```

The gap is 4.0667 − 1.9426 = 2.1241 eV.

Step 2:

```
point 1
DAV:  12    -0.584310352139E+03   -0.39806E-06   -0.23965E-06  1160   0.421E-03
   1 F= -.58431035E+03 E0= -.58431035E+03  d E =-.361745E-16
  in kB      -1.86555   -14.09183     0.26244    -4.80184    -0.08228    -0.05004
  largest force 14.7 meV/Å
point 2
DAV:   8    -0.584310928730E+03    0.80961E-06   -0.16009E-06  1176   0.326E-03
   1 F= -.58431093E+03 E0= -.58431093E+03  d E =-.123425E-16
  in kB      -1.99900   -14.23140    -0.14103    -4.85095    -0.15640    -0.07753
  largest force 4.8 meV/Å
```

The last point's cell, positions and forces are:

```
  volume of cell :     1075.63
      direct lattice vectors                 reciprocal lattice vectors
    -7.174718067 -0.151796085  0.036104864    -0.138280001 -0.042663893  0.038880320
     3.369608916-10.932613496 -0.012302495     0.002071281 -0.090864322  0.029580711
     2.442555276  4.486417883 13.610088581     0.000368702  0.000031044  0.073398504

 POSITION                                       TOTAL-FORCE (eV/Angst)
 -----------------------------------------------------------------------------------
      1.04575     -6.56583      6.77735         0.000295      0.000021      0.000154
     -2.50377     -4.44021      6.80556        -0.000346     -0.000047     -0.000057
      1.14121     -2.15778      6.82833         0.000346      0.000047      0.000057
      1.22128      2.24321      6.80504        -0.000000     -0.000000     -0.000000
      0.00000      0.00000      0.00000        -0.000000     -0.000000     -0.000000
     -2.40831     -0.03216      6.85654        -0.000295     -0.000021     -0.000154
     -0.22328     -8.57291      0.00516         0.000201     -0.000753     -0.001375
     -1.13928      1.97491     13.62873        -0.000201      0.000753      0.001375
      2.29155     -4.34883      8.40254        -0.000930      0.000356      0.000927
     -0.12392     -4.39577      5.15773         0.000109     -0.000119     -0.000014
     -1.33115     -6.70365      1.71709         0.000325     -0.002920      0.003802
     -3.65411     -2.24916      5.23135         0.000930     -0.000356     -0.000927
     -4.70318     -4.37496      1.74364         0.000267      0.000013     -0.000155
     -1.15238     -2.15028      1.69370        -0.000973      0.001506      0.000634
     -4.86600     -0.08654      1.76103        -0.000890      0.000288      0.000612
     -3.57304      2.24580     11.94600        -0.001884      0.000384     -0.000038
     -0.02886     -0.00559      5.20805         0.000502     -0.000058      0.001054
      2.21049     -8.84379      1.68789         0.001884     -0.000384      0.000038
     -0.21018     -4.44772     11.94019         0.000973     -0.001506     -0.000634
      3.34063     -2.22303     11.89025        -0.000267     -0.000013      0.000155
     -1.33369     -6.59240      8.42584        -0.000502      0.000058     -0.001054
     -0.03140      0.10566     11.91681        -0.000325      0.002920     -0.003802
      3.50344     -6.51146     11.87286         0.000890     -0.000288     -0.000612
     -1.23863     -2.20223      8.47616        -0.000109      0.000119      0.000014
     -4.78715     -0.06978      8.50943        -0.000619      0.000092      0.000024
      3.42460     -6.52821      5.12446         0.000619     -0.000092     -0.000024
     -0.21087     -8.82918      5.20114        -0.000250      0.000177     -0.000553
     -1.15168      2.23119      8.43275         0.000250     -0.000177      0.000553
 -----------------------------------------------------------------------------------
    total drift:                               -0.000000      0.000000      0.000000
```

The levels, in eV, are:

```
on the mesh  k = 0.0000 0.0000 0.0000  highest filled 1.8199  lowest empty 3.9890
on the mesh  k = 0.3333 0.0000 0.5000  highest filled 1.7110  lowest empty 3.9288
```

The gap is 3.9288 − 1.8199 = 2.1089 eV.

Step 3:

```
point 1
DAV:  12    -0.583950854268E+03   -0.70241E-06   -0.27783E-06  1208   0.434E-03
   1 F= -.58395085E+03 E0= -.58395085E+03  d E =-.841308E-13
  in kB      -2.19408   -17.56050     0.15787    -6.17257    -0.12653     0.00719
  largest force 19.1 meV/Å
point 2
DAV:   8    -0.583952115947E+03    0.52171E-06   -0.26276E-06  1248   0.428E-03
   1 F= -.58395212E+03 E0= -.58395212E+03  d E =-.202486E-14
  in kB      -2.44188   -17.72285    -0.14610    -6.01211    -0.17908    -0.08374
  largest force 13.5 meV/Å
point 3
DAV:   7    -0.583952477174E+03   -0.18399E-06   -0.49642E-07  1120   0.204E-03
   1 F= -.58395248E+03 E0= -.58395248E+03  d E =-.512313E-14
  in kB      -2.42107   -17.68822    -0.14436    -6.03275    -0.14880    -0.07464
  largest force 1.6 meV/Å
```

The last point's cell, positions and forces are:

```
  volume of cell :     1095.59
      direct lattice vectors                 reciprocal lattice vectors
    -7.159863592 -0.229870831  0.049374986    -0.138106149 -0.040268416  0.038932224
     3.249284526-11.190027834 -0.047737534     0.003051545 -0.088607110  0.029983984
     2.456612237  4.666986680 13.541620837     0.000514315 -0.000165536  0.073810151

 POSITION                                       TOTAL-FORCE (eV/Angst)
 -----------------------------------------------------------------------------------
      0.95943     -6.70948      6.70874        -0.000070     -0.000140      0.000009
     -2.56237     -4.58016      6.74152        -0.000046     -0.000169      0.000000
      1.10841     -2.17275      6.80174         0.000046      0.000169     -0.000000
      1.22831      2.33349      6.77081        -0.000000     -0.000000     -0.000000
      0.00000      0.00000      0.00000        -0.000000     -0.000000     -0.000000
     -2.41340     -0.04343      6.83451         0.000070      0.000140     -0.000009
      2.09841     -4.19244     13.51730        -0.000290     -0.000223     -0.000734
     -3.55238     -2.56048      0.02596         0.000290      0.000223      0.000734
      2.23647     -4.41917      8.31987        -0.000415     -0.000527     -0.000004
     -0.20307     -4.51968      5.11106         0.000109      0.000892     -0.000710
     -1.49164     -6.99457      1.67283         0.000444      0.000496      0.001227
     -3.69044     -2.33374      5.22339         0.000415      0.000527      0.000004
     -4.65821     -4.44505      1.74398        -0.001441      0.000624      0.000131
     -1.13079     -2.16021      1.70294         0.000444     -0.000829      0.000396
     -4.85036     -0.13256      1.76695        -0.000054      0.000072     -0.000041
     -3.53312      2.35167     11.89060        -0.000464      0.000597     -0.000537
     -0.04836     -0.00107      5.19722         0.000036      0.000048     -0.000183
      2.07915     -9.10458      1.65266         0.000464     -0.000597      0.000537
     -0.32318     -4.59271     11.84032        -0.000444      0.000829     -0.000396
      3.20424     -2.30786     11.79928         0.001441     -0.000624     -0.000131
     -1.40560     -6.75184      8.34604        -0.000036     -0.000048      0.000183
      0.03767      0.24166     11.87042        -0.000444     -0.000496     -0.001227
      3.39639     -6.62035     11.77631         0.000054     -0.000072      0.000041
     -1.25090     -2.23323      8.43220        -0.000109     -0.000892      0.000710
     -4.77142     -0.08256      8.48352        -0.000358     -0.000155      0.000308
      3.31745     -6.67035      5.05974         0.000358      0.000155     -0.000308
     -0.32853     -9.07779      5.15783         0.000141     -0.000461     -0.000608
     -1.12544      2.32487      8.38543        -0.000141      0.000461      0.000608
 -----------------------------------------------------------------------------------
    total drift:                               -0.000000     -0.000000      0.000000
```

The levels, in eV, are:

```
on the mesh  k = 0.0000 0.0000 0.0000  highest filled 1.7007  lowest empty 3.8134
on the mesh  k = 0.3333 0.0000 0.0000  highest filled 1.5843  lowest empty 3.7811
```

The gap is 3.7811 − 1.7007 = 2.0804 eV.

Step 4:

```
point 1
DAV:  12    -0.583447044463E+03   -0.11628E-05   -0.29972E-06  1352   0.474E-03
   1 F= -.58344704E+03 E0= -.58344704E+03  d E =-.799644E-13
  in kB      -7.87830   -26.53360    -5.64776    -7.87871     1.36881     1.36749
  largest force 366.0 meV/Å
point 2
DAV:  11    -0.583534638069E+03    0.80586E-06   -0.30358E-07  1064   0.175E-03
   1 F= -.58353464E+03 E0= -.58353464E+03  d E =-.189479E-12
  in kB      -2.19263   -18.69782     0.47628    -6.45801    -0.34403    -0.36224
  largest force 35.7 meV/Å
point 3
DAV:  10    -0.583549496943E+03   -0.37174E-06   -0.76974E-07  1136   0.293E-03
   1 F= -.58354950E+03 E0= -.58354950E+03  d E =-.162480E-13
  in kB      -1.90643   -17.45393     0.45386    -5.92584     0.03751    -0.02522
  largest force 52.7 meV/Å
point 4
DAV:   9    -0.583561695391E+03   -0.78040E-06   -0.28479E-06  1440   0.500E-03
   1 F= -.58356170E+03 E0= -.58356170E+03  d E =-.112567E-14
  in kB      -1.93372   -16.21128     0.00268    -5.30789     0.52489     0.41430
  largest force 121.7 meV/Å
point 5
DAV:  10    -0.583564142465E+03   -0.13982E-05   -0.19324E-06  1232   0.472E-03
   1 F= -.58356414E+03 E0= -.58356414E+03  d E =-.497017E-18
  in kB      -3.86684   -16.54076    -3.23210    -5.29510     0.80419     0.79430
  largest force 170.9 meV/Å
point 6
DAV:  10    -0.583592366964E+03   -0.45195E-06   -0.17060E-06  1272   0.463E-03
   1 F= -.58359237E+03 E0= -.58359237E+03  d E =-.440352E-17
  in kB      -2.39016   -13.38881    -1.69691    -4.41869     0.45836     0.58257
  largest force 141.3 meV/Å
point 7
DAV:  10    -0.583592551927E+03    0.86121E-06   -0.18705E-06  1176   0.410E-03
   1 F= -.58359255E+03 E0= -.58359255E+03  d E =-.224179E-13
  in kB      -0.88454   -12.09092     2.03920    -3.97536     0.01507    -0.20531
  largest force 130.5 meV/Å
point 8
DAV:   9    -0.583619975327E+03    0.13372E-07   -0.25009E-06  1288   0.487E-03
   1 F= -.58361998E+03 E0= -.58361998E+03  d E =-.808074E-15
  in kB      -1.95524   -12.50904    -0.27347    -4.30675    -0.31162    -0.15978
  largest force 33.5 meV/Å
point 9
DAV:   9    -0.583628341475E+03   -0.35754E-06   -0.59135E-07  1056   0.240E-03
   1 F= -.58362834E+03 E0= -.58362834E+03  d E =-.131595E-15
  in kB      -1.78205   -12.25427    -0.13485    -4.23457    -0.23992    -0.16655
  largest force 26.8 meV/Å
point 10
DAV:   9    -0.583631799002E+03   -0.24694E-06   -0.52691E-07  1112   0.243E-03
   1 F= -.58363180E+03 E0= -.58363180E+03  d E =-.134729E-14
  in kB      -1.73791   -11.72860     0.08125    -3.91476    -0.00552    -0.09203
  largest force 17.9 meV/Å
point 11
DAV:   7    -0.583632565853E+03   -0.89136E-06   -0.64462E-06  1912   0.689E-03
   1 F= -.58363257E+03 E0= -.58363257E+03  d E =-.907067E-15
  in kB      -1.74564   -11.54494    -0.05268    -4.04077    -0.25140    -0.13313
  largest force 10.6 meV/Å
```

The last point's cell, positions and forces are:

```
  volume of cell :     1114.47
      direct lattice vectors                 reciprocal lattice vectors
    -7.199744242 -0.372886452  0.103473438    -0.136404553 -0.037362750  0.038561018
     3.044374378-11.345063336 -0.223444399     0.004978810 -0.087425924  0.031372482
     2.450800051  4.983175478 13.497709709     0.001128098 -0.001160847  0.074310382

 POSITION                                       TOTAL-FORCE (eV/Angst)
 -----------------------------------------------------------------------------------
      0.58460     -6.85997      6.41217         0.003617     -0.000910      0.005290
     -3.00347     -5.01656      6.29868         0.001560     -0.000638     -0.002408
      1.29890     -1.71821      7.07906        -0.001560      0.000638      0.002408
      1.22540      2.49159      6.74885        -0.000000      0.000000      0.000000
      0.00000      0.00000      0.00000        -0.000000      0.000000     -0.000000
     -2.28917      0.12520      6.96557        -0.003617      0.000910     -0.005290
      1.80576     -4.14884     13.28041         0.000086     -0.001310     -0.002863
     -3.51033     -2.58594      0.09732        -0.000086      0.001310      0.002863
      1.97935     -4.44688      7.97279        -0.002652     -0.000156     -0.002717
     -0.64534     -4.89334      4.80244         0.001348     -0.001376     -0.010421
     -1.79088     -7.26913      1.46184        -0.001929     -0.001544      0.000314
     -3.68392     -2.28789      5.40495         0.002652      0.000156      0.002717
     -4.56304     -4.45938      1.87860        -0.000716     -0.001642      0.000749
     -1.08777     -2.11327      1.75583         0.000381     -0.001180     -0.000759
     -4.87993     -0.18581      1.82151        -0.003102     -0.004199      0.001969
     -3.52570      2.52350     11.94965         0.000837     -0.001483     -0.000997
      0.02201      0.16691      5.23110         0.000718      0.004665      0.002509
      1.82113     -9.25828      1.42809        -0.000837      0.001483      0.000997
     -0.61680     -4.62150     11.62191        -0.000381      0.001180      0.000759
      2.85847     -2.27540     11.49914         0.000716      0.001642     -0.000749
     -1.72658     -6.90168      8.14664        -0.000718     -0.004665     -0.002509
      0.08631      0.53436     11.91590         0.001929      0.001544     -0.000314
      3.17536     -6.54896     11.55623         0.003102      0.004199     -0.001969
     -1.05923     -1.84143      8.57530        -0.001348      0.001376      0.010421
     -4.68167      0.10724      8.63945         0.000918      0.001437     -0.000921
      2.97710     -6.84201      4.73828        -0.000918     -0.001437      0.000921
     -0.57302     -9.27810      4.99362         0.000493      0.003628      0.001189
     -1.13155      2.54333      8.38412        -0.000493     -0.003628     -0.001189
 -----------------------------------------------------------------------------------
    total drift:                               -0.000000      0.000000      0.000000
```

The levels, in eV, are:

```
on the mesh  k = 0.0000 0.0000 0.0000  highest filled 1.5215  lowest empty 3.6962
on the mesh  k = 0.3333 0.0000 0.0000  highest filled 1.4204  lowest empty 3.6595
```

The gap is 3.6595 − 1.5215 = 2.1380 eV.

The table follows the longest of each kind of bond that the unstrained crystal has, which are the contacts within 1.2 times an atom's nearest distance and under 1 Å longer than the sum of the covalent radii, or else under 1.1 times that sum, counting only a cation's distances to anions. Together, the steps are:

| strain (%) | stress (GPa) | energy (meV/atom) | volume (Å³/atom) | space group | gap on the mesh (eV) | longest Mg–I (Å) | longest Te–I (Å) |
| --- | --- | --- | --- | --- | --- | --- | --- |
| 0.00 | 0.013 | 0.00 | 37.149 | P-1 | 2.102 | 2.939 | 3.233 |
| 3.00 | 0.925 | 3.34 | 37.780 | P-1 | 2.124 | 2.994 | 3.253 |
| 6.09 | 1.574 | 12.23 | 38.415 | P-1 | 2.109 | 3.066 | 3.263 |
| 9.27 | 1.961 | 25.03 | 39.128 | P-1 | 2.080 | 3.176 | 3.264 |
| 12.55 | 1.282 | 36.46 | 39.803 | P-1 | 2.138 | 4.364 | 3.257 |

In the relaxed steps the other five stresses stay within 0.010 GPa of the unstrained cell's. The first step's rise in stress over its strain is 30.4 GPa, where the elastic tensor, calculated separately, gives 34.6 for a very small one. The work of a step is the mean of stress times volume at its two ends, times its logarithmic strain, summed over the components. Up to step 3 that comes to 24.7 meV per atom, against a rise in energy of 25.0.

The highest stress is 1.96 GPa, at step 3, so the peak lies at a strain between 6.1 and 12.5%. If the curve bends downwards, no step rises by more than the one before it, so the peak is at most 2 × 1.961 − 1.574 = 2.35 GPa. The strength is then 1.96 to 2.35 GPa. At step 4 the bond that has stretched most in proportion, which need not be the longest, is Mg–I, from 2.94 Å at rest to 4.36.

### The pull along [1 0 0]

In Cartesian axes the pull is along (1.00, 0.00, 0.00). Each step adds a strain of 3% to the last cell. At step 4 the stress fell when the relaxation started from the guess, so that run is set aside, and from that step on the listings are of runs without one.

Step 1:

```
point 1
DAV:  11    -0.584549999982E+03   -0.12976E-05   -0.35862E-06  1312   0.544E-03
   1 F= -.58455000E+03 E0= -.58455000E+03  d E =-.102068E-15
  in kB     -10.17523    -0.17894     0.27491    -0.00927    -0.15834    -0.26453
  largest force 19.9 meV/Å
point 2
DAV:   8    -0.584550971382E+03    0.96465E-07   -0.89157E-07  1120   0.236E-03
   1 F= -.58455097E+03 E0= -.58455097E+03  d E =-.552420E-16
  in kB     -10.35726    -0.31544    -0.15712    -0.02663    -0.15601    -0.08292
  largest force 6.0 meV/Å
```

The last point's cell, positions and forces are:

```
  volume of cell :     1057.48
      direct lattice vectors                 reciprocal lattice vectors
    -7.441353804  0.000057018 -0.017308637    -0.134476768 -0.048264784  0.039659998
     3.721636513-10.362776477  0.007979930    -0.000069198 -0.096501422  0.029431961
     2.545054519  4.182509439 13.719582681    -0.000169616 -0.000004761  0.072921431

 POSITION                                       TOTAL-FORCE (eV/Angst)
 -----------------------------------------------------------------------------------
      1.27570     -6.20242      6.83986         0.000148     -0.000260      0.000142
     -2.45480     -4.12659      6.84398        -0.000082      0.000047      0.000042
      1.28014     -2.05362      6.86628         0.000082     -0.000047     -0.000042
      1.27253      2.09125      6.85979        -0.000000      0.000000      0.000000
      0.00000      0.00000      0.00000        -0.000000      0.000000      0.000000
     -2.45036      0.02221      6.87039        -0.000148      0.000260     -0.000142
      0.00139     -8.03158     -0.00032         0.000125     -0.000622      0.000031
     -1.17606      1.85137     13.71057        -0.000125      0.000622     -0.000031
      2.50589     -4.13943      8.48985        -0.001197      0.000671      0.000889
      0.03956     -4.12002      5.19581        -0.000275     -0.000943     -0.000063
     -1.12850     -6.18898      1.72634        -0.000719     -0.002144      0.001236
     -3.68056     -2.04078      5.22040         0.001197     -0.000671     -0.000889
     -4.85299     -4.16871      1.72186        -0.000230      0.000125      0.000169
     -1.25980     -2.06691      1.66326        -0.001383      0.001529      0.002321
     -5.12067      0.00040      1.75171        -0.003589     -0.000019      0.004779
     -3.63709      2.11582     12.03799         0.000758      0.000306     -0.001770
      0.03075      0.01225      5.22321         0.000591      0.000065     -0.000260
      2.46243     -8.29603      1.67226        -0.000758     -0.000306      0.001770
      0.08514     -4.11330     12.04700         0.001383     -0.001529     -0.002321
      3.67833     -2.01150     11.98840         0.000230     -0.000125     -0.000169
     -1.20541     -6.19246      8.48705        -0.000591     -0.000065      0.000260
     -0.04617      0.00877     11.98391         0.000719      0.002144     -0.001236
      3.94600     -6.18061     11.95855         0.003589      0.000019     -0.004779
     -1.21423     -2.06019      8.51445         0.000275      0.000943      0.000063
      2.49710      0.02137      8.53569        -0.000420     -0.000621     -0.000529
     -3.67176     -6.20158      5.17456         0.000420      0.000621      0.000529
      0.03393     -8.28575      5.22211         0.000144      0.001116     -0.001632
     -1.20859      2.10554      8.48814        -0.000144     -0.001116      0.001632
 -----------------------------------------------------------------------------------
    total drift:                                0.000000      0.000000      0.000000
```

The levels, in eV, are:

```
on the mesh  k = 0.0000 0.0000 0.0000  highest filled 1.9561  lowest empty 4.1008
on the mesh  k = 0.0000 0.5000 0.0000  highest filled 1.8691  lowest empty 4.0450
```

The gap is 4.0450 − 1.9561 = 2.0889 eV.

Step 2:

```
point 1
DAV:  12    -0.584265637963E+03   -0.21735E-06   -0.13408E-06  1072   0.331E-03
   1 F= -.58426564E+03 E0= -.58426564E+03  d E =-.629804E-18
  in kB     -18.42343    -0.16335     0.34911    -0.03207    -0.13411    -0.19501
  largest force 12.0 meV/Å
point 2
DAV:   7    -0.584266344115E+03    0.78004E-06   -0.78313E-06  1960   0.630E-03
   1 F= -.58426634E+03 E0= -.58426634E+03  d E =-.376994E-18
  in kB     -18.65826    -0.30312    -0.16117    -0.01714    -0.15332    -0.07422
  largest force 5.3 meV/Å
```

The last point's cell, positions and forces are:

```
  volume of cell :     1075.22
      direct lattice vectors                 reciprocal lattice vectors
    -7.664618734  0.000664777 -0.027552926    -0.130618033 -0.048582508  0.040109243
     3.834124897-10.298622824  0.011790924    -0.000114979 -0.097109231  0.029641767
     2.639561921  4.158019844 13.632304767    -0.000263899 -0.000014200  0.073410596

 POSITION                                       TOTAL-FORCE (eV/Angst)
 -----------------------------------------------------------------------------------
      1.32151     -6.16327      6.79500         0.000085     -0.000091      0.000079
     -2.52162     -4.09930      6.79944        -0.000404     -0.000089      0.000014
      1.33069     -2.04064      6.81710         0.000404      0.000089     -0.000014
      1.31978      2.07901      6.81615        -0.000000     -0.000000     -0.000000
      0.00000      0.00000      0.00000        -0.000000     -0.000000     -0.000000
     -2.51244      0.02333      6.82154        -0.000085      0.000091     -0.000079
      0.00208     -7.99953     -0.00076        -0.001060     -0.000475     -0.000214
     -1.19301      1.85959     13.61730         0.001060      0.000475      0.000214
      2.57530     -4.11414      8.42984         0.000266      0.000487     -0.000195
      0.06880     -4.09241      5.16357        -0.000602      0.000194      0.000109
     -1.12539     -6.15144      1.71891         0.004415      0.002643      0.001256
     -3.76624     -2.02580      5.18670        -0.000266     -0.000487      0.000195
     -4.95547     -4.14767      1.70638         0.001645      0.000979      0.002237
     -1.33832     -2.05392      1.63533        -0.000017      0.000245      0.000755
     -5.31549     -0.00057      1.74450        -0.000373     -0.000047      0.000456
     -3.68894      2.10142     11.96922         0.000752      0.001422     -0.001310
      0.05173      0.01296      5.19277        -0.000209     -0.000412     -0.000527
      2.49801     -8.24136      1.64732        -0.000752     -0.001422      0.001310
      0.14739     -4.08602     11.98122         0.000017     -0.000245     -0.000755
      3.76454     -1.99227     11.91016        -0.001645     -0.000979     -0.002237
     -1.24266     -6.15290      8.42377         0.000209      0.000412      0.000527
     -0.06554      0.01151     11.89763        -0.004415     -0.002643     -0.001256
      4.12455     -6.13936     11.87204         0.000373      0.000047     -0.000456
     -1.25973     -2.04753      8.45297         0.000602     -0.000194     -0.000109
      2.55887      0.02200      8.47800         0.000928      0.000535      0.000519
     -3.74980     -6.16194      5.13854        -0.000928     -0.000535     -0.000519
      0.05886     -8.23451      5.19288        -0.000433     -0.000196      0.000348
     -1.24979      2.09457      8.42367         0.000433      0.000196     -0.000348
 -----------------------------------------------------------------------------------
    total drift:                               -0.000000      0.000000      0.000000
```

The levels, in eV, are:

```
on the mesh  k = 0.0000 0.0000 0.0000  highest filled 1.8179  lowest empty 3.8865
on the mesh  k = 0.0000 0.5000 0.0000  highest filled 1.8066  lowest empty 3.8261
```

The gap is 3.8261 − 1.8179 = 2.0082 eV.

Step 3:

```
point 1
DAV:  12    -0.583831161132E+03   -0.37468E-06   -0.11334E-06  1040   0.304E-03
   1 F= -.58383116E+03 E0= -.58383116E+03  d E =-.535006E-15
  in kB     -24.72090    -0.10684     0.24435    -0.02430    -0.13779    -0.23456
  largest force 20.2 meV/Å
point 2
DAV:   7    -0.583831584824E+03   -0.30329E-06   -0.17539E-06  1120   0.350E-03
   1 F= -.58383158E+03 E0= -.58383158E+03  d E =-.470785E-15
  in kB     -24.84326    -0.32129    -0.13167    -0.01833    -0.15452    -0.09793
  largest force 4.6 meV/Å
```

The last point's cell, positions and forces are:

```
  volume of cell :     1093.97
      direct lattice vectors                 reciprocal lattice vectors
    -7.894552404  0.001350640 -0.025969150    -0.126810777 -0.048856243  0.040368620
     3.950041271-10.244081073  0.010416117    -0.000114906 -0.097631298  0.029853487
     2.716004825  4.136404899 13.537938435    -0.000243166 -0.000018601  0.073920958

 POSITION                                       TOTAL-FORCE (eV/Angst)
 -----------------------------------------------------------------------------------
      1.34442     -6.13008      6.75540        -0.000398     -0.000000      0.000292
     -2.61352     -4.07762      6.76705        -0.000507     -0.000054      0.000326
      1.38501     -2.02871      6.75534         0.000507      0.000054     -0.000326
      1.35800      2.06820      6.76897        -0.000000      0.000000      0.000000
      0.00000      0.00000      0.00000        -0.000000      0.000000      0.000000
     -2.57292      0.02376      6.76698         0.000398      0.000000     -0.000292
      0.00453     -7.97275     -0.00113        -0.000116     -0.000142     -0.000173
     -1.23304      1.86643     13.52352         0.000116      0.000142      0.000173
      2.62821     -4.09413      8.36617         0.000920      0.000197     -0.000669
      0.10564     -4.06789      5.13000        -0.000214     -0.000053      0.000006
     -1.09709     -6.10868      1.71374         0.001133      0.000939      0.000845
     -3.85672     -2.01219      5.15622        -0.000920     -0.000197      0.000669
     -5.05414     -4.12839      1.70467         0.001790     -0.000555      0.001386
     -1.41571     -2.04670      1.60487         0.000097      0.000321      0.001203
     -5.50769      0.00116      1.74434        -0.003978      0.000246      0.002265
     -3.76697      2.09103     11.90458         0.000381      0.000103     -0.000009
      0.06919      0.01256      5.15703        -0.000398     -0.000021      0.000826
      2.53846     -8.19735      1.61781        -0.000381     -0.000103      0.000009
      0.18721     -4.05963     11.91751        -0.000097     -0.000321     -0.001203
      3.82564     -1.97793     11.81772        -0.001790      0.000555     -0.001386
     -1.29770     -6.11888      8.36535         0.000398      0.000021     -0.000826
     -0.13142      0.00235     11.80864        -0.001133     -0.000939     -0.000845
      4.27918     -6.10749     11.77805         0.003978     -0.000246     -0.002265
     -1.33414     -2.03844      8.39238         0.000214      0.000053     -0.000006
      2.59272      0.02273      8.41599         0.000445     -0.000198     -0.000153
     -3.82123     -6.12906      5.10640        -0.000445      0.000198      0.000153
      0.08382     -8.19340      5.16365        -0.000404      0.000152      0.000520
     -1.31232      2.08708      8.35873         0.000404     -0.000152     -0.000520
 -----------------------------------------------------------------------------------
    total drift:                                0.000000     -0.000000      0.000000
```

The levels, in eV, are:

```
on the mesh  k = 0.0000 0.5000 0.0000  highest filled 1.7289  lowest empty 3.6092
```

The gap is 3.6092 − 1.7289 = 1.8803 eV.

Step 4:

```
point 1
DAV:  12    -0.583222801186E+03   -0.24316E-06   -0.53182E-07  1040   0.228E-03
   1 F= -.58322280E+03 E0= -.58322280E+03  d E =-.117742E-19
  in kB     -34.49835    -4.55016    -5.56555    -0.01800    -0.13700    -2.00678
  largest force 196.0 meV/Å
point 2
DAV:   9    -0.583299687918E+03    0.86625E-07   -0.47732E-06  1672   0.578E-03
   1 F= -.58329969E+03 E0= -.58329969E+03  d E =-.596128E-14
  in kB     -27.01194    -0.08303     0.77971    -0.09405    -0.16479    -0.19848
  largest force 41.8 meV/Å
point 3
DAV:  10    -0.583305098517E+03   -0.17258E-06   -0.70067E-07  1152   0.276E-03
   1 F= -.58330510E+03 E0= -.58330510E+03  d E =-.135753E-12
  in kB     -23.42560     0.36249     1.59074     0.09205    -0.09483    -0.90465
  largest force 137.0 meV/Å
point 4
DAV:   9    -0.583309613974E+03   -0.28638E-06   -0.29899E-06  1576   0.465E-03
   1 F= -.58330961E+03 E0= -.58330961E+03  d E =-.326864E-13
  in kB     -26.56106    -0.17595     0.04537    -0.02165    -0.09743    -0.12854
  largest force 35.1 meV/Å
point 5
DAV:   7    -0.583317298997E+03   -0.44592E-06   -0.85809E-06  1944   0.752E-03
   1 F= -.58331730E+03 E0= -.58331730E+03  d E =-.173563E-12
  in kB     -25.49113    -0.43708    -0.31916    -0.03505    -0.13704    -0.14701
  largest force 17.6 meV/Å
point 6
DAV:   9    -0.583318024788E+03   -0.11387E-05   -0.68030E-06  1928   0.586E-03
   1 F= -.58331802E+03 E0= -.58331802E+03  d E =-.114457E-10
  in kB     -22.67465    -0.25469    -0.01690     0.06686    -0.14283    -0.20137
  largest force 61.9 meV/Å
point 7
DAV:  10    -0.583319705315E+03    0.42697E-07   -0.35489E-07  1064   0.182E-03
   1 F= -.58331971E+03 E0= -.58331971E+03  d E =-.431290E-12
  in kB     -24.76900    -0.26419    -0.08172    -0.02888    -0.11491    -0.03130
  largest force 16.4 meV/Å
point 8
DAV:   7    -0.583320982836E+03   -0.57719E-06   -0.47869E-06  1856   0.565E-03
   1 F= -.58332098E+03 E0= -.58332098E+03  d E =-.304228E-11
  in kB     -23.61579    -0.20682     0.02997    -0.06008    -0.21825     0.01432
  largest force 24.1 meV/Å
point 9
DAV:   7    -0.583320256452E+03   -0.29491E-07   -0.19867E-06  1224   0.410E-03
   1 F= -.58332026E+03 E0= -.58332026E+03  d E =-.168278E-11
  in kB     -23.47954    -0.38734    -0.23355    -0.00917    -0.12109    -0.14067
  largest force 37.3 meV/Å
point 10
DAV:   7    -0.583321507932E+03   -0.44346E-06   -0.17338E-06  1248   0.359E-03
   1 F= -.58332151E+03 E0= -.58332151E+03  d E =-.132490E-11
  in kB     -23.89507    -0.27834    -0.11646    -0.01573    -0.13506    -0.03380
  largest force 3.8 meV/Å
```

The last point's cell, positions and forces are:

```
  volume of cell :     1114.02
      direct lattice vectors                 reciprocal lattice vectors
    -8.131301868  0.003790873  0.001560368    -0.122996802 -0.049293390  0.040206512
     4.071642122-10.174725193 -0.018597353    -0.000040071 -0.098353867  0.030134045
     2.750581188  4.127202997 13.474347505     0.000014188 -0.000130040  0.074252032

 POSITION                                       TOTAL-FORCE (eV/Angst)
 -----------------------------------------------------------------------------------
      1.13004     -6.07331      6.87364        -0.002397     -0.000444      0.001418
     -2.90729     -4.04515      6.88510        -0.001142      0.000511      0.000621
      1.59821     -1.99858      6.57221         0.001142     -0.000511     -0.000621
      1.37529      2.06360      6.73717        -0.000000      0.000000     -0.000000
      0.00000      0.00000      0.00000        -0.000000      0.000000      0.000000
     -2.43912      0.02958      6.58367         0.002397      0.000444     -0.001418
      0.01029     -7.92458     -0.00909        -0.000721      0.000127     -0.000256
     -1.31937      1.88085     13.46640         0.000721     -0.000127      0.000256
      2.65930     -4.07105      8.34328         0.001423     -0.000774     -0.000133
      0.26920     -4.03006      5.10064         0.001018      0.000720     -0.000638
     -1.05828     -6.06520      1.71977        -0.000274     -0.000205     -0.000614
     -3.96838     -1.97268      5.11403        -0.001423      0.000774      0.000133
     -5.14738     -4.11418      1.70885         0.000527      0.000463     -0.000280
     -1.49034     -2.04913      1.57461         0.000275     -0.000178     -0.000372
     -5.71450      0.00067      1.76192         0.000835     -0.000648     -0.000563
     -3.88819      2.09777     11.87897         0.000456      0.000466     -0.000450
      0.06717      0.01553      5.05709        -0.003171      0.000133      0.000092
      2.57912     -8.14150      1.57834        -0.000456     -0.000466      0.000450
      0.18126     -3.99460     11.88270        -0.000275      0.000178      0.000372
      3.83830     -1.92955     11.74846        -0.000527     -0.000463      0.000280
     -1.37625     -6.05926      8.40022         0.003171     -0.000133     -0.000092
     -0.25080      0.02147     11.73754         0.000274      0.000205      0.000614
      4.40542     -6.04440     11.69539        -0.000835      0.000648      0.000563
     -1.57827     -2.01367      8.35667        -0.001018     -0.000720      0.000638
      2.39420      0.00902      8.39721        -0.003263      0.001525      0.001122
     -3.70328     -6.05275      5.06010         0.003263     -0.001525     -0.001122
      0.07771     -8.15440      5.18157        -0.000035     -0.000392      0.001033
     -1.38679      2.11067      8.27574         0.000035      0.000392     -0.001033
 -----------------------------------------------------------------------------------
    total drift:                                0.000000     -0.000000      0.000000
```

The levels, in eV, are:

```
on the mesh  k = 0.0000 0.5000 0.0000  highest filled 1.6288  lowest empty 3.4013
on the mesh  k = 0.0000 0.5000 0.5000  highest filled 1.6094  lowest empty 3.3945
```

The gap is 3.3945 − 1.6288 = 1.7657 eV.

The table follows the longest of each kind of bond that the unstrained crystal has, which are the contacts within 1.2 times an atom's nearest distance and under 1 Å longer than the sum of the covalent radii, or else under 1.1 times that sum, counting only a cation's distances to anions. Together, the steps are:

| strain (%) | stress (GPa) | energy (meV/atom) | volume (Å³/atom) | space group | gap on the mesh (eV) | longest Mg–I (Å) | longest Te–I (Å) |
| --- | --- | --- | --- | --- | --- | --- | --- |
| 0.00 | 0.015 | 0.00 | 37.149 | P-1 | 2.102 | 2.939 | 3.233 |
| 3.00 | 1.017 | 3.66 | 37.767 | P-1 | 2.089 | 2.990 | 3.240 |
| 6.09 | 1.848 | 13.82 | 38.401 | P-1 | 2.008 | 3.064 | 3.252 |
| 9.27 | 2.467 | 29.35 | 39.070 | P-1 | 1.880 | 3.175 | 3.268 |
| 12.55 | 2.372 | 47.56 | 39.786 | P-1 | 1.766 | 3.765 | 3.299 |

In the relaxed steps the other five stresses stay within 0.005 GPa of the unstrained cell's. The first step's rise in stress over its strain is 33.4 GPa, where the elastic tensor, calculated separately, gives 36.3 for a very small one. The work of a step is the mean of stress times volume at its two ends, times its logarithmic strain, summed over the components. Up to step 3 that comes to 29.1 meV per atom, against a rise in energy of 29.3.

The highest stress is 2.47 GPa, at step 3, so the peak lies at a strain between 6.1 and 12.5%. If the curve bends downwards, no step rises by more than the one before it, so the peak is at most 2 × 2.467 − 1.848 = 3.09 GPa. The strength is then 2.47 to 3.09 GPa. At step 4 the bond that has stretched most in proportion, which need not be the longest, is Mg–I, from 2.93 Å at rest to 3.76.

### The shear on (0 0 −1) along [−1 0 0]

In Cartesian axes the plane's normal is (0.00, 0.00, -1.00), and the side that it faces slides along (-1.00, 0.00, 0.00). Each step adds a strain of 4% to the last cell. At step 3 the stress fell when the relaxation started from the guess, so that run is set aside, and from that step on the listings are of runs without one.

Step 1:

```
point 1
DAV:  11    -0.584621666916E+03   -0.10248E-05   -0.41046E-06  1464   0.598E-03
   1 F= -.58462167E+03 E0= -.58462167E+03  d E =-.146464E-21
  in kB      -0.28054    -0.25517    -0.20197    -0.06276    -0.20259    -2.05263
  largest force 8.5 meV/Å
point 2
DAV:   8    -0.584622287522E+03   -0.53804E-06   -0.54738E-07  1032   0.228E-03
   1 F= -.58462229E+03 E0= -.58462229E+03  d E =-.124083E-20
  in kB      -0.34615    -0.30634    -0.11630    -0.00619    -0.17071    -2.37194
  largest force 2.8 meV/Å
```

The last point's cell, positions and forces are:

```
  volume of cell :     1043.31
      direct lattice vectors                 reciprocal lattice vectors
    -7.231742005  0.001161396 -0.000001711    -0.138286996 -0.048047122  0.044571007
     3.618395199-10.426892685 -0.013577882    -0.000015416 -0.095949336  0.029286731
     2.993695838  4.224670023 13.842461181    -0.000000032 -0.000094121  0.072270221

 POSITION                                       TOTAL-FORCE (eV/Angst)
 -----------------------------------------------------------------------------------
      1.50332     -6.23249      6.89212        -0.000168     -0.000127     -0.000004
     -2.12404     -4.14099      6.90330         0.000344     -0.000294      0.000041
      1.50439     -2.06007      6.92558        -0.000344      0.000294     -0.000041
      1.49685      2.11234      6.92123        -0.000000     -0.000000      0.000000
      0.00000      0.00000      0.00000        -0.000000     -0.000000      0.000000
     -2.12297      0.03143      6.93676         0.000168      0.000127      0.000004
      0.00225     -8.06529     -0.01034        -0.000320     -0.000301     -0.001066
     -0.62190      1.86423     13.83922         0.000320      0.000301      0.001066
      2.71618     -4.15745      8.55997        -0.000287     -0.000030     -0.001114
      0.28243     -4.13547      5.23729         0.000195     -0.000267      0.000763
     -1.11543     -6.23462      1.73786        -0.000337     -0.001720      0.001045
     -3.33583     -2.04361      5.26891         0.000287      0.000030      0.001114
     -4.73111     -4.19167      1.74590        -0.002400      0.000350     -0.001454
     -1.17613     -2.08006      1.68257        -0.000099     -0.000567     -0.000794
     -4.92404     -0.00134      1.76709        -0.000606      0.000120      0.000190
     -3.06164      2.14720     12.15544        -0.000380     -0.000388      0.000191
      0.27181      0.02234      5.27262         0.000246      0.000457      0.000804
      2.44199     -8.34826      1.67344         0.000380      0.000388     -0.000191
      0.55648     -4.12100     12.14631         0.000099      0.000567      0.000794
      4.11146     -2.00939     12.08299         0.002400     -0.000350      0.001454
     -0.89146     -6.22340      8.55626        -0.000246     -0.000457     -0.000804
      0.49578      0.03356     12.09102         0.000337      0.001720     -0.001045
      4.30439     -6.19972     12.06179         0.000606     -0.000120     -0.000190
     -0.90208     -2.06559      8.59159        -0.000195      0.000267     -0.000763
      2.70679      0.02700      8.60677         0.000100     -0.000223     -0.000535
     -3.32644     -6.22807      5.22211        -0.000100      0.000223      0.000535
      0.27722     -8.32516      5.25489         0.000298      0.000494      0.000290
     -0.89687      2.12410      8.57399        -0.000298     -0.000494     -0.000290
 -----------------------------------------------------------------------------------
    total drift:                                0.000000      0.000000     -0.000000
```

The levels, in eV, are:

```
on the mesh  k = 0.0000 0.0000 0.0000  highest filled 2.0758  lowest empty 4.2517
on the mesh  k = 0.3333 0.0000 0.5000  highest filled 2.0127  lowest empty 4.1873
```

The gap is 4.1873 − 2.0758 = 2.1115 eV.

Step 2:

```
point 1
DAV:  11    -0.584532134129E+03   -0.11354E-05   -0.42712E-06  1576   0.592E-03
   1 F= -.58453213E+03 E0= -.58453213E+03  d E =-.248574E-20
  in kB      -0.41628    -0.35231     0.28522    -0.03966    -0.10325    -4.15885
  largest force 14.1 meV/Å
point 2
DAV:   8    -0.584532966641E+03    0.38431E-06   -0.84427E-07  1080   0.242E-03
   1 F= -.58453297E+03 E0= -.58453297E+03  d E =-.940261E-11
  in kB      -0.34552    -0.30056    -0.15101    -0.02198    -0.14864    -4.22373
  largest force 8.9 meV/Å
point 3
DAV:   6    -0.584533198646E+03   -0.52615E-06   -0.41533E-06  1592   0.481E-03
   1 F= -.58453320E+03 E0= -.58453320E+03  d E =-.112666E-10
  in kB      -0.33907    -0.28817    -0.14373    -0.00145    -0.13537    -4.24455
  largest force 2.8 meV/Å
```

The last point's cell, positions and forces are:

```
  volume of cell :     1053.53
      direct lattice vectors                 reciprocal lattice vectors
    -7.231917033  0.005288295  0.000006215    -0.138311403 -0.048579067  0.049960855
     3.623889566-10.419534816 -0.098998184    -0.000070379 -0.096280734  0.029752176
     3.545076111  4.331660141 14.026030077    -0.000000435 -0.000679545  0.071505985

 POSITION                                       TOTAL-FORCE (eV/Angst)
 -----------------------------------------------------------------------------------
      1.78360     -6.17094      6.91602        -0.000074     -0.000162      0.000086
     -1.84531     -4.07804      6.94304         0.000182     -0.000404      0.000095
      1.78235     -2.00454      6.98400        -0.000182      0.000404     -0.000095
      1.77254      2.16583      7.01302        -0.000000     -0.000000      0.000000
      0.00000      0.00000      0.00000        -0.000000     -0.000000      0.000000
     -1.84655      0.08836      7.01102         0.000074      0.000162     -0.000086
      0.00670     -8.05775     -0.07130         0.000476     -0.000729     -0.000332
     -0.06966      1.97516     13.99834        -0.000476      0.000729      0.000332
      3.00686     -4.11073      8.60380        -0.001537     -0.000754      0.000439
      0.55118     -4.06290      5.27762         0.000272     -0.000021      0.000486
     -1.09967     -6.24979      1.70843        -0.000218      0.000461     -0.000374
     -3.06981     -1.97186      5.32324         0.001537      0.000754     -0.000439
     -4.71620     -4.19917      1.71689        -0.001023     -0.000693      0.000919
     -1.16684     -2.09905      1.65285        -0.001327     -0.002349     -0.000869
     -4.91419     -0.01819      1.76860        -0.000206     -0.000637     -0.000986
     -2.51746      2.27419     12.32477         0.001787      0.000287     -0.000817
      0.53822      0.09203      5.34859         0.001195      0.000874      0.002191
      2.45451     -8.35678      1.60227        -0.001787     -0.000287      0.000817
      1.10389     -3.98353     12.27419         0.001327      0.002349      0.000869
      4.65325     -1.88342     12.21015         0.001023      0.000693     -0.000919
     -0.60117     -6.17461      8.57845        -0.001195     -0.000874     -0.002191
      1.03672      0.16720     12.21861         0.000218     -0.000461      0.000374
      4.85124     -6.06439     12.15844         0.000206      0.000637      0.000986
     -0.61413     -2.01968      8.64942        -0.000272      0.000021     -0.000486
      2.99345      0.06738      8.68229        -0.000531     -0.000234     -0.001111
     -3.05641     -6.14996      5.24474         0.000531      0.000234      0.001111
      0.54829     -8.24866      5.25993         0.001278      0.000364     -0.000255
     -0.61124      2.16607      8.66710        -0.001278     -0.000364      0.000255
 -----------------------------------------------------------------------------------
    total drift:                                0.000000     -0.000000     -0.000000
```

The levels, in eV, are:

```
on the mesh  k = 0.0000 0.0000 0.5000  highest filled 1.9935  lowest empty 4.1426
on the mesh  k = 0.3333 0.0000 0.5000  highest filled 1.9344  lowest empty 4.1012
```

The gap is 4.1012 − 1.9935 = 2.1077 eV.

Step 3:

```
point 1
DAV:  10    -0.584312336468E+03   -0.13622E-05   -0.13841E-05  1984   0.822E-03
   1 F= -.58431234E+03 E0= -.58431234E+03  d E =-.712539E-12
  in kB      -1.22106     1.78626     2.72179    -0.00606     0.03601   -12.50938
  largest force 224.5 meV/Å
point 2
DAV:  10    -0.584407929122E+03    0.12167E-05   -0.17013E-06  1272   0.441E-03
   1 F= -.58440793E+03 E0= -.58440793E+03  d E =-.349299E-11
  in kB       0.05551     0.04833     0.64914    -0.11049     0.14549    -4.97242
  largest force 38.9 meV/Å
point 3
DAV:   9    -0.584413980155E+03   -0.62683E-06   -0.15506E-06  1152   0.433E-03
   1 F= -.58441398E+03 E0= -.58441398E+03  d E =-.218707E-21
  in kB      -0.16727    -0.39878    -0.21806    -0.11181     0.21517    -4.78426
  largest force 20.0 meV/Å
point 4
DAV:  10    -0.584424903632E+03   -0.43949E-06   -0.10587E-06  1152   0.381E-03
   1 F= -.58442490E+03 E0= -.58442490E+03  d E =-.551174E-21
  in kB      -0.58643    -0.82751    -0.90992    -0.16571     0.38093    -4.31676
  largest force 35.7 meV/Å
point 5
DAV:  10    -0.584441784135E+03   -0.46104E-06   -0.10784E-06  1112   0.380E-03
   1 F= -.58444178E+03 E0= -.58444178E+03  d E =-.849198E-22
  in kB      -0.78367    -0.85328    -0.93681    -0.13200     0.44135    -3.76122
  largest force 45.1 meV/Å
point 6
DAV:  10    -0.584463387705E+03   -0.81799E-06   -0.13017E-06  1184   0.423E-03
   1 F= -.58446339E+03 E0= -.58446339E+03  d E =-.775101E-11
  in kB      -0.65553    -0.73292    -0.70743    -0.14796     0.48311    -2.93062
  largest force 37.3 meV/Å
point 7
DAV:  10    -0.584488168949E+03   -0.10212E-05   -0.14356E-06  1232   0.448E-03
   1 F= -.58448817E+03 E0= -.58448817E+03  d E =-.163689E-11
  in kB      -0.50323    -0.57289    -0.40743    -0.11644     0.50181    -1.94102
  largest force 29.5 meV/Å
point 8
DAV:  10    -0.584511880990E+03   -0.90761E-06   -0.12145E-06  1216   0.413E-03
   1 F= -.58451188E+03 E0= -.58451188E+03  d E =-.403807E-12
  in kB      -0.34078    -0.42149    -0.10822    -0.07902     0.50721    -0.86087
  largest force 23.1 meV/Å
point 9
DAV:  10    -0.584534306064E+03   -0.94549E-06   -0.12476E-06  1224   0.417E-03
   1 F= -.58453431E+03 E0= -.58453431E+03  d E =-.222994E-12
  in kB      -0.19669    -0.20477     0.13235    -0.00820     0.46278     0.30414
  largest force 21.7 meV/Å
point 10
DAV:  10    -0.584555064830E+03   -0.11940E-05   -0.15879E-06  1216   0.468E-03
   1 F= -.58455506E+03 E0= -.58455506E+03  d E =-.508642E-13
  in kB       0.00088    -0.05088     0.62561     0.11313     0.37427     1.48181
  largest force 31.0 meV/Å
point 11
DAV:  10    -0.584571187766E+03   -0.13738E-05   -0.17707E-06  1216   0.489E-03
   1 F= -.58457119E+03 E0= -.58457119E+03  d E =-.143340E-12
  in kB       0.08907     0.14839     0.88049     0.23970     0.17045     2.58501
  largest force 38.0 meV/Å
point 12
DAV:  10    -0.584579655059E+03   -0.12571E-05   -0.20149E-06  1216   0.513E-03
   1 F= -.58457966E+03 E0= -.58457966E+03  d E =-.256106E-11
  in kB       0.20908     0.19607     1.21307     0.35319    -0.04084     3.36024
  largest force 44.8 meV/Å
point 13
DAV:  10    -0.584581860187E+03   -0.28188E-06   -0.91580E-07  1040   0.344E-03
   1 F= -.58458186E+03 E0= -.58458186E+03  d E =-.527755E-11
  in kB       0.18304     0.36907     1.04794     0.36896    -0.25004     3.52319
  largest force 44.6 meV/Å
point 14
DAV:   8    -0.584582765186E+03   -0.38193E-06   -0.31805E-06  1344   0.514E-03
   1 F= -.58458277E+03 E0= -.58458277E+03  d E =-.466439E-11
  in kB      -0.05642    -0.16897     0.34493     0.25677    -0.17284     3.38581
  largest force 34.0 meV/Å
point 15
DAV:   8    -0.584584584023E+03    0.12838E-06   -0.11644E-06  1072   0.263E-03
   1 F= -.58458458E+03 E0= -.58458458E+03  d E =-.899877E-12
  in kB      -0.15305    -0.11450     0.10261     0.11924    -0.07456     3.01438
  largest force 21.9 meV/Å
point 16
DAV:   6    -0.584584968214E+03   -0.11251E-05   -0.44553E-06  1504   0.488E-03
   1 F= -.58458497E+03 E0= -.58458497E+03  d E =-.329370E-12
  in kB      -0.25409    -0.10452    -0.04149     0.18200    -0.17831     3.06216
  largest force 9.1 meV/Å
```

The last point's cell, positions and forces are:

```
  volume of cell :     1045.10
      direct lattice vectors                 reciprocal lattice vectors
    -7.239969821  0.016109069  0.000744972    -0.138245359 -0.058259015  0.062114875
     3.639649762-10.296432066 -1.556717419    -0.000226359 -0.103730840  0.043189391
     4.104161080  6.225309611 14.973251250    -0.000016656 -0.010781640  0.071272924

 POSITION                                       TOTAL-FORCE (eV/Angst)
 -----------------------------------------------------------------------------------
      2.06780     -5.11606      6.24675        -0.001038     -0.004904     -0.001760
     -1.55794     -3.04937      6.55826         0.001169     -0.000174     -0.000206
      2.06178     -1.00564      6.85902        -0.001169      0.000174      0.000206
      2.05208      3.11265      7.48663         0.000000     -0.000000      0.000000
      0.00000      0.00000      0.00000         0.000000     -0.000000      0.000000
     -1.56396      1.06105      7.17053         0.001038      0.004904      0.001760
      4.12355     -1.72924     13.76344         0.001308     -0.007581      0.004906
     -3.61971     -2.32577     -0.34616        -0.001308      0.007581     -0.004906
      3.26271     -3.31196      8.18992        -0.004318     -0.001250      0.001703
      0.86062     -2.81098      4.90590         0.003443      0.000100     -0.001480
     -1.15734     -6.40069      0.75354         0.001528      0.004810      0.000705
     -2.75887     -0.74305      5.22736         0.004318      0.001250     -0.001703
     -4.79392     -4.38967      1.07165        -0.000012     -0.007649      0.003002
     -1.20478     -2.29990      1.38604         0.004935     -0.001303      0.007200
     -4.96415     -0.24933      1.74406        -0.002678     -0.002539      0.001282
     -1.93177      4.43745     12.98054        -0.002702      0.001200     -0.004889
      0.85455      1.30497      5.52525         0.004436      0.003414     -0.001699
      2.43561     -8.49246      0.43674         0.002702     -0.001200      0.004889
      1.70863     -1.75511     12.03124        -0.004935      0.001303     -0.007200
      5.29776      0.33465     12.34562         0.000012      0.007649     -0.003002
     -0.35071     -5.35998      7.89203        -0.004436     -0.003414      0.001699
      1.66118      2.34567     12.66374        -0.001528     -0.004810     -0.000705
      5.46799     -3.80568     11.67322         0.002678      0.002539     -0.001282
     -0.35678     -1.24404      8.51138        -0.003443     -0.000100      0.001480
      3.24027      0.81417      8.81500        -0.004174      0.000676      0.000766
     -2.73643     -4.86918      4.60228         0.004174     -0.000676     -0.000766
      0.88626     -6.91614      4.28551         0.004527      0.000068      0.001571
     -0.38242      2.86113      9.13177        -0.004527     -0.000068     -0.001571
 -----------------------------------------------------------------------------------
    total drift:                                0.000000     -0.000000      0.000000
```

The levels, in eV, are:

```
on the mesh  k = 0.0000 0.0000 0.0000  highest filled 2.0831  lowest empty 4.2647
on the mesh  k = 0.3333 0.0000 0.5000  highest filled 2.0052  lowest empty 4.1859
```

The gap is 4.1859 − 2.0831 = 2.1028 eV.

The table follows the longest of each kind of bond that the unstrained crystal has, which are the contacts within 1.2 times an atom's nearest distance and under 1 Å longer than the sum of the covalent radii, or else under 1.1 times that sum, counting only a cation's distances to anions. Together, the steps are:

| strain (%) | stress (GPa) | energy (meV/atom) | volume (Å³/atom) | space group | gap on the mesh (eV) | longest Mg–I (Å) | longest Te–I (Å) |
| --- | --- | --- | --- | --- | --- | --- | --- |
| 0.00 | 0.008 | 0.00 | 37.149 | P-1 | 2.102 | 2.939 | 3.233 |
| 4.00 | 0.237 | 1.11 | 37.261 | P-1 | 2.111 | 2.942 | 3.227 |
| 8.02 | 0.424 | 4.29 | 37.626 | P-1 | 2.108 | 2.946 | 3.222 |
| 12.09 | -0.306 | 2.44 | 37.325 | P-1 | 2.103 | 2.949 | 3.239 |

In the relaxed steps the other five stresses stay within 0.021 GPa of the unstrained cell's. The first step's rise in stress over its strain is 5.7 GPa, where the elastic tensor, calculated separately, gives 5.2 for a very small one. The work of a step is the mean of stress times volume at its two ends, times its logarithmic strain, summed over the components. Up to step 2 that comes to 4.3 meV per atom, against a rise in energy of 4.3.

The highest stress is 0.42 GPa, at step 2, so the peak lies at a strain between 4.0 and 12.1%. If the curve bends downwards, no step rises by more than the one before it, so the peak is at most 2 × 0.424 − 0.237 = 0.61 GPa. The strength is then 0.42 to 0.61 GPa. At step 3 the bond that has stretched most in proportion, which need not be the longest, is Mg–I, from 2.92 Å at rest to 2.95.

### All the loads

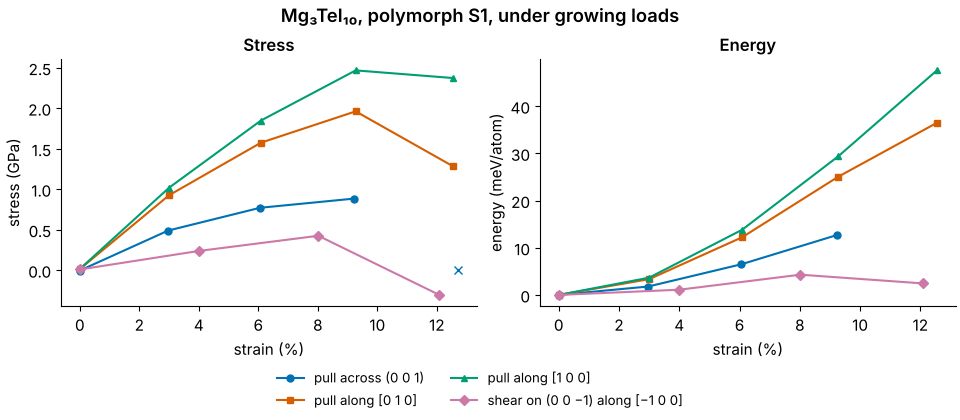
The stress (left) and the energy (right) of polymorph S1 along each load, with the other strains and the atoms relaxed at every step. A curve's peak, which lies near its highest point, is its ideal strength. A curve that ends without a peak gives only a lower bound on its strength. A cross at zero stress marks the strain of a further step, which isn't drawn since its atoms didn't settle.

In the pull across (0 0 1), the atoms were still moving when the last step stopped, with a force of 57 meV/Å. These strengths are for a perfect crystal at 0 K, with its symmetry kept, and along these loads alone. The weakest direction may be another, and vibrations and flaws would lower them all. Their ranges come from the steps' size alone, and leave out the k-mesh and the functional's error.

## Vibrations at the zone centre, in DFT: polymorph S1 of Mg3TeI10

### The relaxed cell

Frequencies are curvatures of the energy at its minimum, and a low one moves a lot with a small error in the structure. So the cell and the atoms were relaxed again with the settings that give the forces: r²SCAN+rVV10 in our DFT code, with projector-augmented waves up to 500 eV and a mesh of 4×3×2 k-points through Γ. All the runs here are without spin polarisation or spin–orbit coupling. Our DFT code's steps follow, between which the energy can also shift slightly as the basis follows the cell. The aim was forces under 0.004 eV/Å and stresses under 0.01 GPa.

| Step | Energy above the lowest (meV/atom) | Largest force component (eV/Å) | Pressure (GPa) |
| --- | --- | --- | --- |
| 1 | 0.157 | 0.0209 | -0.058 |
| 2 | 0.012 | 0.0215 | 0.003 |
| 3 | 0.001 | 0.0041 | 0.002 |
| 4 | 0.000 | 0.0031 | 0.002 |
| 5 | 0.025 | 0.0030 | 0.001 |

The volume went from 37.149 to 36.977 Å³ per atom. The total energy at rest is -6288.6904 eV per atom, which compares only with runs of the same build and settings. The space group is P-1 and the point group -1. The gap on this mesh is 2.12 eV. The primitive cell that it returned, averaged over that symmetry, has these vectors, as rows in Å. They fix the Cartesian axes x, y and z of every tensor below:

```
 7.2172   0.0001  -0.0033
 3.6079  10.4271  -0.0147
 2.4311   4.1904  13.7516
```

| Atom | Fractional coordinates in the primitive cell |
| --- | --- |
| Mg1 | 0.40072 0.20013 0.49878 |
| Mg2 | 0.79924 0.40019 0.49941 |
| Mg3 | 0.20076 0.59981 0.50059 |
| Mg4 | 0.00000 0.00000 0.50000 |
| Mg5 | 0.00000 0.00000 0.00000 |
| Mg6 | 0.59928 0.79987 0.50122 |
| Te1 | 0.38669 0.22669 1.00001 |
| Te2 | 0.61331 0.77331 -0.00001 |
| I1 | 0.45062 0.35090 0.61976 |
| I2 | 0.14969 0.44931 0.37808 |
| I3 | 0.12515 0.35232 0.12594 |
| I4 | 0.54938 0.64910 0.38024 |
| I5 | 0.52759 0.54700 0.12596 |
| I6 | 0.91917 0.75118 0.12300 |
| I7 | 0.30012 0.94855 0.12845 |
| I8 | 0.28033 0.84984 0.87689 |
| I9 | 0.94932 0.84754 0.37997 |
| I10 | 0.71967 0.15016 0.12311 |
| I11 | 0.08083 0.24882 0.87700 |
| I12 | 0.47241 0.45300 0.87404 |
| I13 | 0.05068 0.15246 0.62003 |
| I14 | 0.87485 0.64768 0.87406 |
| I15 | 0.69988 0.05145 0.87155 |
| I16 | 0.85031 0.55069 0.62192 |
| I17 | 0.24906 0.75091 0.62281 |
| I18 | 0.75094 0.24909 0.37719 |
| I19 | 0.34977 0.04698 0.37977 |
| I20 | 0.65023 0.95302 0.62023 |

### Displaced cells and force constants

Each atom that symmetry doesn't relate to an earlier one was moved by 0.015 Å, in as many directions as its site's symmetry needs, and in both senses unless symmetry turns one into the other. That takes 84 cells, where there would be 168 without symmetry. Our DFT code returned these energies in eV (at zero smearing) and forces along x, y and z in eV/Å, with the shifts in Å:

```
at rest; energy -176083.330530
Mg1 0.00009 0.00004 -0.00109
Mg2 0.00003 0.00101 -0.00021
Mg3 -0.00003 -0.00101 0.00021
Mg4 0.00000 0.00000 0.00000
Mg5 0.00000 0.00000 0.00000
Mg6 -0.00009 -0.00004 0.00109
Te1 -0.00021 0.00088 0.00113
Te2 0.00021 -0.00088 -0.00113
I1 0.00053 0.00054 0.00064
I2 -0.00037 -0.00018 0.00026
I3 -0.00005 -0.00305 0.00070
I4 -0.00053 -0.00054 -0.00064
I5 -0.00041 0.00239 0.00160
I6 -0.00096 0.00138 0.00093
I7 0.00051 0.00042 0.00034
I8 0.00078 0.00057 -0.00004
I9 -0.00010 -0.00007 -0.00030
I10 -0.00078 -0.00057 0.00004
I11 0.00096 -0.00138 -0.00093
I12 0.00041 -0.00239 -0.00160
I13 0.00010 0.00007 0.00030
I14 0.00005 0.00305 -0.00070
I15 -0.00051 -0.00042 -0.00034
I16 0.00037 0.00018 -0.00026
I17 0.00035 0.00050 -0.00051
I18 -0.00035 -0.00050 0.00051
I19 -0.00041 0.00004 -0.00081
I20 0.00041 -0.00004 0.00081

Mg1 moved by 0.01500 0.00000 -0.00001; energy -176083.330153
Mg1 -0.05031 -0.00048 -0.00223
Mg2 0.00934 0.00108 0.00275
Mg3 -0.00229 -0.00091 -0.00274
Mg4 0.00938 -0.00003 0.00289
Mg5 0.00010 -0.00018 0.00004
Mg6 -0.00244 -0.00003 -0.00192
Te1 -0.00103 -0.00034 0.00121
Te2 0.00035 0.00015 -0.00087
I1 0.00492 0.00484 0.00678
I2 0.00375 -0.00396 0.00558
I3 0.00023 -0.00232 0.00064
I4 -0.00058 -0.00210 -0.00006
I5 -0.00090 0.00227 0.00175
I6 -0.00106 0.00135 0.00083
I7 0.00061 0.00043 0.00010
I8 0.00094 0.00056 -0.00025
I9 -0.00016 0.00145 0.00026
I10 -0.00054 -0.00071 0.00001
I11 0.00135 -0.00141 -0.00103
I12 0.00044 -0.00218 -0.00190
I13 0.00959 0.00003 -0.01163
I14 0.00016 0.00287 -0.00118
I15 -0.00076 -0.00032 -0.00001
I16 0.00035 0.00166 0.00029
I17 0.00031 -0.00101 0.00006
I18 0.00945 -0.00065 -0.01151
I19 0.00397 0.00420 0.00513
I20 0.00484 -0.00427 0.00699

Mg1 moved by -0.01500 0.00000 0.00001; energy -176083.330150
Mg1 0.05051 0.00056 0.00002
Mg2 -0.00929 0.00102 -0.00316
Mg3 0.00224 -0.00113 0.00315
Mg4 -0.00938 -0.00006 -0.00289
Mg5 -0.00010 0.00018 -0.00004
Mg6 0.00226 -0.00003 0.00409
Te1 0.00061 0.00211 0.00102
Te2 0.00008 -0.00191 -0.00143
I1 -0.00384 -0.00361 -0.00539
I2 -0.00452 0.00374 -0.00516
I3 -0.00034 -0.00377 0.00076
I4 -0.00048 0.00102 -0.00121
I5 0.00007 0.00249 0.00145
I6 -0.00085 0.00141 0.00103
I7 0.00041 0.00041 0.00057
I8 0.00062 0.00058 0.00015
I9 -0.00005 -0.00159 -0.00087
I10 -0.00101 -0.00043 0.00008
I11 0.00056 -0.00135 -0.00083
I12 0.00038 -0.00259 -0.00130
I13 -0.01032 0.00012 0.01299
I14 -0.00006 0.00322 -0.00021
I15 -0.00026 -0.00052 -0.00068
I16 0.00040 -0.00131 -0.00080
I17 0.00039 0.00201 -0.00107
I18 -0.00923 -0.00034 0.01181
I19 -0.00481 -0.00428 -0.00687
I20 -0.00399 0.00404 -0.00524

Mg1 moved by 0.00490 0.01418 -0.00002; energy -176083.330126
Mg1 -0.01688 -0.05116 -0.00207
Mg2 0.00325 0.00004 0.00071
Mg3 -0.00086 0.00783 -0.00079
Mg4 0.00306 -0.00105 0.00089
Mg5 0.00034 -0.00009 0.00015
Mg6 -0.00085 0.00881 0.00003
Te1 0.00015 -0.00046 0.00272
Te2 -0.00060 -0.00040 -0.00235
I1 0.00565 0.01197 0.01321
I2 -0.00215 0.00774 -0.00714
I3 -0.00028 -0.00287 0.00025
I4 -0.00065 -0.00361 0.00003
I5 -0.00058 0.00184 0.00172
I6 -0.00068 0.00144 0.00132
I7 0.00062 0.00053 -0.00003
I8 0.00110 0.00063 0.00025
I9 -0.00004 -0.00212 -0.00063
I10 -0.00098 -0.00075 -0.00037
I11 0.00093 -0.00121 -0.00135
I12 0.00057 -0.00188 -0.00242
I13 0.00330 0.00414 -0.00367
I14 0.00003 0.00321 -0.00029
I15 -0.00067 -0.00040 -0.00009
I16 0.00047 -0.00179 -0.00063
I17 0.00022 -0.00251 0.00025
I18 0.00273 0.00348 -0.00338
I19 0.00421 0.01063 0.01086
I20 -0.00141 0.00800 -0.00718

Mg1 moved by -0.00490 -0.01418 0.00002; energy -176083.330124
Mg1 0.01706 0.05125 -0.00013
Mg2 -0.00315 0.00196 -0.00113
Mg3 0.00079 -0.00980 0.00120
Mg4 -0.00311 0.00107 -0.00088
Mg5 -0.00034 0.00009 -0.00015
Mg6 0.00068 -0.00894 0.00217
Te1 -0.00057 0.00223 -0.00046
Te2 0.00103 -0.00137 0.00009
I1 -0.00412 -0.01011 -0.01118
I2 0.00121 -0.00785 0.00740
I3 0.00017 -0.00322 0.00115
I4 -0.00041 0.00253 -0.00130
I5 -0.00025 0.00293 0.00148
I6 -0.00123 0.00132 0.00054
I7 0.00040 0.00031 0.00071
I8 0.00046 0.00051 -0.00034
I9 -0.00017 0.00197 0.00002
I10 -0.00058 -0.00039 0.00046
I11 0.00098 -0.00155 -0.00051
I12 0.00026 -0.00289 -0.00078
I13 -0.00309 -0.00396 0.00427
I14 0.00008 0.00288 -0.00111
I15 -0.00035 -0.00045 -0.00060
I16 0.00028 0.00216 0.00010
I17 0.00047 0.00350 -0.00127
I18 -0.00342 -0.00451 0.00441
I19 -0.00551 -0.01135 -0.01324
I20 0.00244 -0.00833 0.00909

Mg1 moved by 0.00250 0.00431 0.01415; energy -176083.330132
Mg1 -0.00957 -0.01622 -0.04860
Mg2 0.00454 0.00075 -0.01128
Mg3 -0.00319 0.00179 -0.00826
Mg4 0.00454 -0.00043 -0.01106
Mg5 0.00011 0.00010 0.00086
Mg6 -0.00332 0.00256 -0.00740
Te1 -0.00001 0.00144 0.00498
Te2 0.00008 -0.00122 0.00145
I1 0.00712 0.01096 0.01789
I2 0.00349 -0.00360 0.01038
I3 0.00050 -0.00411 -0.00008
I4 -0.00121 -0.00205 0.00206
I5 -0.00004 0.00304 0.00122
I6 -0.00145 0.00134 0.00049
I7 0.00070 0.00038 -0.00021
I8 0.00019 0.00048 -0.00060
I9 -0.00073 -0.00015 0.00203
I10 -0.00141 -0.00070 -0.00076
I11 0.00023 -0.00127 -0.00176
I12 0.00080 -0.00174 -0.00251
I13 -0.00574 0.00134 0.01116
I14 0.00039 0.00258 -0.00122
I15 -0.00015 -0.00050 -0.00102
I16 -0.00021 0.00002 0.00195
I17 -0.00034 -0.00089 0.00208
I18 -0.00559 0.00081 0.01107
I19 0.00553 0.00946 0.01549
I20 0.00472 -0.00416 0.01165

Mg1 moved by -0.00250 -0.00431 -0.01415; energy -176083.330162
Mg1 0.00974 0.01630 0.04639
Mg2 -0.00446 0.00126 0.01084
Mg3 0.00312 -0.00381 0.00865
Mg4 -0.00457 0.00045 0.01108
Mg5 -0.00011 -0.00010 -0.00086
Mg6 0.00315 -0.00264 0.00960
Te1 -0.00041 0.00033 -0.00272
Te2 0.00035 -0.00055 -0.00372
I1 -0.00554 -0.00897 -0.01598
I2 -0.00431 0.00340 -0.00990
I3 -0.00061 -0.00198 0.00150
I4 0.00015 0.00098 -0.00332
I5 -0.00078 0.00173 0.00199
I6 -0.00045 0.00142 0.00137
I7 0.00031 0.00046 0.00090
I8 0.00137 0.00067 0.00050
I9 0.00053 0.00001 -0.00264
I10 -0.00015 -0.00044 0.00086
I11 0.00167 -0.00149 -0.00010
I12 0.00002 -0.00303 -0.00069
I13 0.00575 -0.00122 -0.01051
I14 -0.00028 0.00351 -0.00018
I15 -0.00087 -0.00034 0.00032
I16 0.00095 0.00034 -0.00248
I17 0.00104 0.00188 -0.00311
I18 0.00508 -0.00178 -0.01009
I19 -0.00686 -0.01028 -0.01774
I20 -0.00382 0.00390 -0.00997

Mg2 moved by 0.01500 0.00000 -0.00001; energy -176083.330150
Mg1 0.00940 0.00017 0.00198
Mg2 -0.05061 0.00204 -0.00006
Mg3 0.00932 -0.00119 0.00324
Mg4 -0.00224 -0.00004 -0.00288
Mg5 0.00004 0.00048 0.00002
Mg6 -0.00236 -0.00014 -0.00183
Te1 0.00045 0.00074 0.00075
Te2 -0.00003 0.00009 -0.00088
I1 0.01075 0.00059 -0.01224
I2 0.00941 0.00000 -0.01183
I3 -0.00050 -0.00310 0.00076
I4 0.00380 -0.00464 0.00524
I5 -0.00013 0.00182 0.00142
I6 -0.00099 0.00140 0.00077
I7 0.00060 0.00024 0.00016
I8 0.00069 0.00046 -0.00007
I9 -0.00012 -0.00156 0.00022
I10 -0.00105 -0.00055 0.00003
I11 0.00068 -0.00152 -0.00056
I12 0.00024 -0.00237 -0.00133
I13 0.00453 -0.00412 0.00609
I14 0.00038 0.00272 -0.00067
I15 -0.00065 -0.00061 -0.00023
I16 0.00443 0.00383 0.00501
I17 0.00030 0.00203 0.00010
I18 0.00371 0.00317 0.00572
I19 -0.00045 0.00158 -0.00026
I20 0.00039 -0.00154 0.00133

Mg2 moved by -0.01500 0.00000 0.00001; energy -176083.330149
Mg1 -0.00922 -0.00018 -0.00416
Mg2 0.05072 -0.00001 -0.00041
Mg3 -0.00937 -0.00074 -0.00283
Mg4 0.00224 0.00005 0.00288
Mg5 -0.00004 -0.00048 -0.00002
Mg6 0.00217 0.00005 0.00400
Te1 -0.00088 0.00101 0.00150
Te2 0.00045 -0.00187 -0.00140
I1 -0.01067 0.00048 0.01429
I2 -0.00923 -0.00036 0.01163
I3 0.00039 -0.00298 0.00064
I4 -0.00489 0.00372 -0.00662
I5 -0.00070 0.00295 0.00177
I6 -0.00091 0.00136 0.00109
I7 0.00042 0.00061 0.00052
I8 0.00088 0.00068 -0.00002
I9 -0.00009 0.00141 -0.00083
I10 -0.00051 -0.00060 0.00006
I11 0.00124 -0.00124 -0.00130
I12 0.00058 -0.00240 -0.00188
I13 -0.00429 0.00411 -0.00535
I14 -0.00028 0.00338 -0.00073
I15 -0.00037 -0.00023 -0.00046
I16 -0.00366 -0.00333 -0.00542
I17 0.00040 -0.00105 -0.00111
I18 -0.00443 -0.00431 -0.00480
I19 -0.00037 -0.00150 -0.00137
I20 0.00043 0.00147 0.00031

Mg2 moved by 0.00490 0.01418 -0.00002; energy -176083.330156
Mg1 0.00314 -0.00086 -0.00003
Mg2 -0.01556 -0.04832 0.00122
Mg3 0.00284 -0.00219 0.00136
Mg4 -0.00071 0.00871 -0.00093
Mg5 -0.00050 0.00041 -0.00035
Mg6 -0.00073 0.00874 0.00025
Te1 0.00059 0.00086 0.00154
Te2 -0.00158 0.00016 -0.00189
I1 0.00405 0.00463 -0.00382
I2 0.00269 0.00383 -0.00354
I3 -0.00024 -0.00344 0.00081
I4 -0.00270 0.00795 -0.00909
I5 0.00006 0.00199 0.00203
I6 -0.00061 0.00114 0.00127
I7 0.00069 0.00011 0.00034
I8 0.00142 0.00073 0.00031
I9 -0.00017 -0.00304 0.00034
I10 -0.00106 -0.00055 -0.00024
I11 0.00087 -0.00169 -0.00098
I12 0.00033 -0.00199 -0.00142
I13 -0.00183 0.00776 -0.00720
I14 0.00075 0.00260 -0.00053
I15 -0.00056 -0.00060 -0.00032
I16 0.00471 0.01010 0.01043
I17 0.00042 -0.00148 -0.00079
I18 0.00375 0.00939 0.01091
I19 -0.00032 -0.00199 -0.00109
I20 0.00027 -0.00297 0.00139

Mg2 moved by -0.00490 -0.01418 0.00002; energy -176083.330127
Mg1 -0.00300 0.00096 -0.00214
Mg2 0.01563 0.05034 -0.00160
Mg3 -0.00284 0.00015 -0.00096
Mg4 0.00073 -0.00876 0.00094
Mg5 0.00050 -0.00042 0.00035
Mg6 0.00053 -0.00876 0.00191
Te1 -0.00101 0.00090 0.00074
Te2 0.00201 -0.00193 -0.00036
I1 -0.00299 -0.00351 0.00509
I2 -0.00343 -0.00423 0.00406
I3 0.00013 -0.00265 0.00060
I4 0.00142 -0.00875 0.00753
I5 -0.00088 0.00278 0.00118
I6 -0.00130 0.00162 0.00059
I7 0.00033 0.00073 0.00035
I8 0.00014 0.00042 -0.00041
I9 -0.00003 0.00289 -0.00096
I10 -0.00050 -0.00059 0.00033
I11 0.00103 -0.00107 -0.00088
I12 0.00050 -0.00277 -0.00178
I13 0.00224 -0.00787 0.00808
I14 -0.00064 0.00348 -0.00088
I15 -0.00045 -0.00024 -0.00036
I16 -0.00353 -0.00902 -0.01026
I17 0.00028 0.00247 -0.00023
I18 -0.00489 -0.01113 -0.01061
I19 -0.00050 0.00206 -0.00054
I20 0.00055 0.00289 0.00024

Mg2 moved by 0.00250 0.00431 0.01415; energy -176083.330165
Mg1 0.00442 -0.00028 -0.01209
Mg2 -0.00799 -0.01261 -0.04640
Mg3 0.00434 -0.00124 -0.01076
Mg4 -0.00307 0.00258 -0.00842
Mg5 -0.00029 -0.00020 0.00061
Mg6 -0.00323 0.00258 -0.00733
Te1 0.00056 0.00096 0.00437
Te2 -0.00044 -0.00141 0.00167
I1 -0.00565 0.00165 0.01188
I2 -0.00557 0.00095 0.01077
I3 0.00029 -0.00394 0.00032
I4 0.00350 -0.00457 0.00987
I5 0.00033 0.00335 0.00114
I6 -0.00141 0.00135 0.00041
I7 0.00079 0.00046 -0.00017
I8 0.00026 0.00063 -0.00046
I9 -0.00075 -0.00143 0.00229
I10 -0.00158 -0.00045 -0.00065
I11 0.00011 -0.00137 -0.00160
I12 0.00071 -0.00144 -0.00206
I13 0.00429 -0.00387 0.01063
I14 0.00085 0.00244 -0.00100
I15 -0.00018 -0.00033 -0.00100
I16 0.00615 0.00908 0.01526
I17 -0.00030 0.00037 0.00183
I18 0.00509 0.00814 0.01592
I19 -0.00099 0.00000 0.00156
I20 -0.00025 -0.00136 0.00341

Mg2 moved by -0.00250 -0.00431 -0.01415; energy -176083.330162
Mg1 -0.00427 0.00038 0.00993
Mg2 0.00806 0.01467 0.04601
Mg3 -0.00436 -0.00080 0.01115
Mg4 0.00308 -0.00258 0.00845
Mg5 0.00029 0.00020 -0.00061
Mg6 0.00303 -0.00265 0.00948
Te1 -0.00099 0.00079 -0.00210
Te2 0.00087 -0.00036 -0.00394
I1 0.00651 -0.00059 -0.01058
I2 0.00501 -0.00130 -0.01029
I3 -0.00039 -0.00214 0.00109
I4 -0.00464 0.00367 -0.01117
I5 -0.00116 0.00142 0.00207
I6 -0.00049 0.00141 0.00145
I7 0.00023 0.00039 0.00086
I8 0.00130 0.00051 0.00036
I9 0.00054 0.00129 -0.00289
I10 0.00002 -0.00069 0.00075
I11 0.00179 -0.00138 -0.00026
I12 0.00012 -0.00332 -0.00115
I13 -0.00401 0.00383 -0.00998
I14 -0.00075 0.00365 -0.00041
I15 -0.00084 -0.00051 0.00031
I16 -0.00492 -0.00786 -0.01517
I17 0.00100 0.00062 -0.00286
I18 -0.00627 -0.01001 -0.01553
I19 0.00017 0.00008 -0.00319
I20 0.00107 0.00128 -0.00179

Mg4 moved by 0.01500 0.00000 -0.00001; energy -176083.330141
Mg1 0.00947 0.00011 0.00208
Mg2 -0.00221 0.00102 -0.00307
Mg3 -0.00226 -0.00099 -0.00266
Mg4 -0.05190 -0.00103 0.00171
Mg5 -0.00018 -0.00061 -0.00016
Mg6 0.00929 -0.00006 0.00426
Te1 0.00005 0.00024 0.00091
Te2 0.00047 -0.00152 -0.00135
I1 0.00051 0.00204 0.00113
I2 -0.00041 -0.00172 0.00084
I3 -0.00029 -0.00304 0.00105
I4 -0.00055 0.00097 -0.00014
I5 -0.00003 0.00266 0.00156
I6 -0.00122 0.00148 0.00100
I7 0.00053 0.00069 0.00034
I8 0.00046 0.00088 0.00031
I9 0.00428 0.00391 0.00524
I10 -0.00111 -0.00026 0.00040
I11 0.00069 -0.00127 -0.00085
I12 0.00078 -0.00211 -0.00164
I13 0.00451 0.00421 0.00596
I14 -0.00019 0.00305 -0.00035
I15 -0.00049 -0.00015 -0.00034
I16 0.00033 -0.00135 0.00032
I17 0.00435 -0.00303 0.00465
I18 0.00362 -0.00388 0.00557
I19 0.01083 -0.00009 -0.01459
I20 0.01066 -0.00016 -0.01218

Mg4 moved by 0.00490 0.01418 -0.00002; energy -176083.330138
Mg1 0.00319 -0.00103 -0.00016
Mg2 -0.00075 0.00979 -0.00122
Mg3 -0.00079 0.00772 -0.00079
Mg4 -0.01794 -0.04912 -0.00071
Mg5 0.00034 -0.00061 0.00038
Mg6 0.00296 -0.00109 0.00203
Te1 0.00125 0.00074 0.00115
Te2 0.00168 -0.00104 -0.00112
I1 0.00064 -0.00141 0.00041
I2 -0.00047 -0.00316 0.00090
I3 -0.00014 -0.00265 0.00060
I4 -0.00042 -0.00249 -0.00087
I5 -0.00094 0.00221 0.00149
I6 -0.00163 0.00162 0.00070
I7 0.00037 0.00053 0.00045
I8 0.00025 0.00048 0.00001
I9 0.00457 0.01015 0.01067
I10 -0.00130 -0.00067 0.00011
I11 0.00027 -0.00114 -0.00116
I12 -0.00012 -0.00256 -0.00171
I13 0.00524 0.01107 0.01202
I14 -0.00003 0.00344 -0.00080
I15 -0.00064 -0.00031 -0.00024
I16 0.00027 -0.00279 0.00037
I17 -0.00100 0.00759 -0.00736
I18 -0.00189 0.00684 -0.00660
I19 0.00310 0.00397 -0.00508
I20 0.00392 0.00394 -0.00346

Mg4 moved by 0.00250 0.00431 0.01415; energy -176083.330154
Mg1 0.00439 -0.00037 -0.01213
Mg2 -0.00309 0.00367 -0.00867
Mg3 -0.00313 0.00165 -0.00824
Mg4 -0.00738 -0.01633 -0.04682
Mg5 0.00004 0.00025 0.00090
Mg6 0.00419 -0.00043 -0.00993
Te1 0.00074 0.00114 0.00420
Te2 0.00117 -0.00063 0.00193
I1 -0.00007 0.00039 0.00300
I2 -0.00104 -0.00156 0.00287
I3 0.00023 -0.00384 0.00014
I4 -0.00113 -0.00069 0.00173
I5 0.00003 0.00289 0.00115
I6 -0.00199 0.00146 0.00028
I7 0.00072 0.00033 -0.00017
I8 -0.00020 0.00046 -0.00070
I9 0.00582 0.00897 0.01537
I10 -0.00176 -0.00069 -0.00060
I11 -0.00008 -0.00130 -0.00158
I12 0.00085 -0.00188 -0.00206
I13 0.00653 0.01000 0.01660
I14 0.00034 0.00225 -0.00127
I15 -0.00029 -0.00051 -0.00087
I16 -0.00029 -0.00119 0.00233
I17 0.00413 -0.00295 0.00950
I18 0.00335 -0.00377 0.01047
I19 -0.00636 0.00139 0.01045
I20 -0.00574 0.00129 0.01211

Mg5 moved by 0.01500 0.00000 -0.00001; energy -176083.330136
Mg1 0.00019 0.00037 -0.00109
Mg2 0.00007 0.00047 -0.00036
Mg3 0.00002 -0.00155 0.00005
Mg4 -0.00018 0.00043 -0.00005
Mg5 -0.05255 0.00001 -0.00812
Mg6 0.00001 0.00029 0.00109
Te1 0.01659 0.00095 0.00032
Te2 0.01701 -0.00094 -0.00195
I1 0.00052 0.00080 0.00057
I2 -0.00040 -0.00012 0.00046
I3 -0.00094 -0.00185 0.00151
I4 -0.00054 -0.00027 -0.00071
I5 -0.00130 0.00119 0.00242
I6 -0.00132 0.00495 -0.00431
I7 0.01294 0.00044 0.01454
I8 0.00044 -0.00315 -0.00539
I9 -0.00005 -0.00015 -0.00032
I10 -0.00114 -0.00416 -0.00520
I11 0.00061 0.00232 -0.00626
I12 -0.00047 -0.00358 -0.00078
I13 0.00015 -0.00001 0.00030
I14 -0.00082 0.00424 0.00011
I15 0.01103 -0.00041 0.01301
I16 0.00034 0.00024 -0.00006
I17 0.00040 0.00051 -0.00026
I18 -0.00030 -0.00048 0.00076
I19 -0.00056 -0.00023 -0.00098
I20 0.00026 -0.00030 0.00065

Mg5 moved by 0.00490 0.01418 -0.00002; energy -176083.330166
Mg1 -0.00004 0.00011 -0.00095
Mg2 0.00049 0.00109 -0.00062
Mg3 0.00044 -0.00093 -0.00021
Mg4 -0.00063 -0.00027 0.00046
Mg5 -0.01716 -0.04537 -0.00261
Mg6 -0.00023 0.00004 0.00123
Te1 0.00534 0.00053 0.00087
Te2 0.00567 -0.00123 -0.00141
I1 0.00044 0.00056 0.00092
I2 -0.00032 -0.00035 0.00054
I3 -0.00013 -0.00242 0.00048
I4 -0.00061 -0.00051 -0.00036
I5 -0.00093 0.00221 0.00234
I6 0.00168 0.01186 -0.00935
I7 0.00441 0.00369 0.00483
I8 -0.00219 0.00893 0.00697
I9 -0.00018 -0.00001 -0.00039
I10 -0.00399 0.00803 0.00734
I11 0.00401 0.00983 -0.01193
I12 -0.00010 -0.00254 -0.00086
I13 0.00003 0.00013 0.00024
I14 -0.00001 0.00365 -0.00092
I15 0.00342 0.00290 0.00416
I16 0.00042 0.00001 0.00002
I17 0.00037 0.00047 -0.00059
I18 -0.00032 -0.00053 0.00042
I19 -0.00034 0.00009 -0.00114
I20 0.00047 0.00002 0.00050

Mg5 moved by 0.00250 0.00431 0.01415; energy -176083.330139
Mg1 0.00010 0.00022 -0.00024
Mg2 0.00019 0.00065 0.00037
Mg3 0.00014 -0.00137 0.00079
Mg4 -0.00036 0.00037 0.00094
Mg5 -0.01643 -0.01383 -0.04818
Mg6 -0.00009 0.00015 0.00194
Te1 -0.00685 0.00076 -0.01842
Te2 -0.00639 -0.00101 -0.02064
I1 0.00054 0.00071 0.00039
I2 -0.00038 -0.00012 0.00015
I3 -0.00026 -0.00164 0.00280
I4 -0.00051 -0.00037 -0.00088
I5 -0.00075 0.00112 0.00400
I6 0.00192 -0.00218 0.00951
I7 0.01234 0.00141 0.01654
I8 0.00201 0.00971 0.01375
I9 -0.00008 -0.00012 -0.00055
I10 0.00013 0.00916 0.01426
I11 0.00385 -0.00490 0.00770
I12 0.00008 -0.00365 0.00080
I13 0.00013 0.00003 0.00006
I14 -0.00015 0.00445 0.00141
I15 0.01051 0.00062 0.01532
I16 0.00036 0.00025 -0.00038
I17 0.00031 0.00044 -0.00079
I18 -0.00038 -0.00055 0.00023
I19 -0.00040 -0.00011 -0.00126
I20 0.00042 -0.00019 0.00037

Te1 moved by 0.01500 0.00000 -0.00001; energy -176083.329725
Mg1 -0.00073 0.00070 -0.00094
Mg2 0.00069 0.00162 0.00031
Mg3 -0.00027 -0.00283 0.00011
Mg4 0.00026 0.00146 0.00052
Mg5 0.01680 -0.00009 -0.00998
Mg6 0.00004 -0.00095 0.00120
Te1 -0.10714 0.00073 0.01158
Te2 -0.00487 -0.00089 0.00296
I1 0.00098 0.00056 0.00080
I2 0.00002 0.00047 0.00121
I3 0.01941 -0.02374 -0.01615
I4 -0.00066 -0.00054 -0.00051
I5 -0.00055 0.00246 0.00115
I6 -0.00008 0.00424 0.00031
I7 0.00476 0.00141 -0.00325
I8 0.00163 -0.00227 -0.00067
I9 -0.00018 0.00090 -0.00094
I10 0.02292 0.00392 0.01981
I11 0.02324 -0.00596 0.01786
I12 0.01997 0.01886 -0.01911
I13 -0.00044 -0.00089 -0.00059
I14 -0.00008 0.00296 -0.00114
I15 0.00388 -0.00161 -0.00408
I16 0.00031 0.00104 -0.00081
I17 0.00036 -0.00008 0.00029
I18 -0.00080 -0.00110 -0.00034
I19 -0.00011 -0.00053 -0.00069
I20 0.00063 0.00015 0.00108

Te1 moved by -0.01500 0.00000 0.00001; energy -176083.329731
Mg1 0.00091 -0.00062 -0.00124
Mg2 -0.00064 0.00040 -0.00072
Mg3 0.00021 0.00081 0.00031
Mg4 -0.00026 -0.00146 -0.00052
Mg5 -0.01680 -0.00009 0.00998
Mg6 -0.00022 0.00087 0.00098
Te1 0.10672 0.00073 -0.00931
Te2 0.00530 -0.00083 -0.00523
I1 0.00007 0.00052 0.00049
I2 -0.00076 -0.00084 -0.00069
I3 -0.01962 0.01821 0.01808
I4 -0.00040 -0.00054 -0.00077
I5 -0.00030 0.00228 0.00207
I6 -0.00182 -0.00146 0.00155
I7 -0.00387 -0.00077 0.00407
I8 -0.00008 0.00344 0.00058
I9 -0.00003 -0.00104 0.00032
I10 -0.02301 -0.00520 -0.01869
I11 -0.02281 0.00307 -0.02074
I12 -0.01905 -0.02307 0.01538
I13 0.00064 0.00104 0.00121
I14 0.00021 0.00311 -0.00028
I15 -0.00477 0.00056 0.00325
I16 0.00044 -0.00068 0.00028
I17 0.00033 0.00107 -0.00131
I18 0.00010 0.00010 0.00136
I19 -0.00070 0.00061 -0.00096
I20 0.00019 -0.00022 0.00055

Te1 moved by 0.00490 0.01418 -0.00002; energy -176083.329662
Mg1 -0.00134 -0.00068 0.00000
Mg2 0.00012 0.00123 0.00005
Mg3 0.00081 -0.00088 -0.00074
Mg4 -0.00052 0.00054 0.00051
Mg5 0.00544 -0.00033 -0.00328
Mg6 0.00092 -0.00019 0.00058
Te1 -0.03529 -0.11131 0.00534
Te2 -0.00145 0.02233 0.00015
I1 0.00062 0.00084 0.00084
I2 -0.00017 -0.00016 0.00021
I3 -0.01465 0.03256 0.02546
I4 -0.00049 -0.00085 -0.00009
I5 -0.00141 -0.00300 0.00558
I6 -0.00184 0.00137 0.00115
I7 0.00382 0.00358 -0.00992
I8 0.00223 -0.00131 -0.00065
I9 -0.00042 0.00017 0.00034
I10 0.00794 0.00620 0.00940
I11 0.00717 0.00247 0.00226
I12 0.02810 0.04755 -0.03843
I13 0.00034 0.00006 -0.00074
I14 0.00098 -0.00241 -0.00496
I15 -0.00111 0.00221 0.00769
I16 -0.00020 0.00030 0.00034
I17 0.00059 -0.00009 0.00026
I18 0.00012 -0.00041 -0.00047
I19 -0.00066 0.00018 -0.00122
I20 0.00034 0.00005 0.00038

Te1 moved by -0.00490 -0.01418 0.00002; energy -176083.329646
Mg1 0.00152 0.00076 -0.00218
Mg2 -0.00006 0.00078 -0.00047
Mg3 -0.00087 -0.00114 0.00115
Mg4 0.00052 -0.00053 -0.00051
Mg5 -0.00555 0.00037 0.00324
Mg6 -0.00111 0.00011 0.00161
Te1 0.03467 0.11157 -0.00190
Te2 0.00194 -0.02417 -0.00248
I1 0.00044 0.00024 0.00045
I2 -0.00056 -0.00020 0.00032
I3 0.01388 -0.03800 -0.02316
I4 -0.00057 -0.00022 -0.00119
I5 0.00055 0.00774 -0.00236
I6 -0.00005 0.00141 0.00071
I7 -0.00317 -0.00335 0.01116
I8 -0.00069 0.00248 0.00058
I9 0.00022 -0.00032 -0.00097
I10 -0.00943 -0.00746 -0.00927
I11 -0.00552 -0.00525 -0.00422
I12 -0.02594 -0.05035 0.03297
I13 -0.00015 0.00008 0.00137
I14 -0.00084 0.00849 0.00357
I15 0.00023 -0.00340 -0.00861
I16 0.00094 0.00006 -0.00085
I17 0.00010 0.00108 -0.00128
I18 -0.00081 -0.00058 0.00149
I19 -0.00016 -0.00011 -0.00042
I20 0.00048 -0.00013 0.00125

Te1 moved by 0.00250 0.00431 0.01415; energy -176083.329593
Mg1 -0.00032 0.00142 0.00261
Mg2 -0.00025 0.00165 0.00304
Mg3 0.00045 -0.00193 0.00293
Mg4 -0.00036 0.00036 0.00326
Mg5 0.00203 -0.00015 -0.02104
Mg6 0.00049 -0.00147 0.00388
Te1 -0.00772 -0.03374 -0.12238
Te2 0.00321 0.00616 -0.02824
I1 0.00064 0.00031 -0.00098
I2 -0.00045 -0.00032 -0.00092
I3 -0.02271 0.03860 0.04202
I4 -0.00057 -0.00022 -0.00159
I5 -0.00145 -0.00239 0.00899
I6 0.00261 0.00227 0.00519
I7 -0.00441 -0.00015 0.01333
I8 0.00503 -0.00088 0.00396
I9 -0.00015 0.00045 -0.00148
I10 0.01961 0.00542 0.02813
I11 0.01960 -0.00416 0.02474
I12 -0.00903 -0.01726 0.02084
I13 0.00015 -0.00046 -0.00150
I14 -0.00039 0.00450 0.00417
I15 -0.00649 0.00175 0.01809
I16 0.00034 0.00058 -0.00134
I17 0.00050 0.00072 -0.00138
I18 -0.00016 -0.00103 -0.00121
I19 -0.00034 0.00015 -0.00260
I20 0.00013 -0.00017 -0.00051

Te1 moved by -0.00250 -0.00431 -0.01415; energy -176083.329560
Mg1 0.00050 -0.00134 -0.00479
Mg2 0.00031 0.00038 -0.00346
Mg3 -0.00051 -0.00008 -0.00252
Mg4 0.00035 -0.00036 -0.00326
Mg5 -0.00201 0.00009 0.02108
Mg6 -0.00066 0.00138 -0.00169
Te1 0.00829 0.03403 0.12366
Te2 -0.00278 -0.00784 0.02599
I1 0.00042 0.00077 0.00228
I2 -0.00028 -0.00004 0.00145
I3 0.02129 -0.04266 -0.03908
I4 -0.00048 -0.00086 0.00032
I5 0.00059 0.00707 -0.00577
I6 -0.00450 0.00051 -0.00334
I7 0.00534 0.00084 -0.01261
I8 -0.00351 0.00205 -0.00406
I9 -0.00005 -0.00060 0.00087
I10 -0.02015 -0.00670 -0.02749
I11 -0.01882 0.00137 -0.02726
I12 0.01008 0.01287 -0.02415
I13 0.00005 0.00060 0.00211
I14 0.00052 0.00153 -0.00557
I15 0.00578 -0.00314 -0.01920
I16 0.00040 -0.00021 0.00081
I17 0.00019 0.00028 0.00036
I18 -0.00054 0.00005 0.00224
I19 -0.00048 -0.00007 0.00095
I20 0.00068 0.00010 0.00214

I1 moved by 0.01500 0.00000 -0.00001; energy -176083.330164
Mg1 0.00445 0.00358 0.00365
Mg2 0.01121 0.00103 -0.00895
Mg3 0.00430 -0.00458 0.00479
Mg4 -0.00002 0.00012 -0.00066
Mg5 -0.00001 -0.00009 0.00004
Mg6 -0.00014 -0.00015 0.00041
Te1 0.00024 0.00082 0.00119
Te2 0.00009 -0.00079 -0.00118
I1 -0.04937 0.00035 0.00133
I2 0.00468 -0.00014 0.00659
I3 -0.00030 -0.00306 0.00069
I4 -0.00069 0.00243 -0.00380
I5 -0.00032 0.00228 0.00161
I6 -0.00087 0.00134 0.00105
I7 0.00049 0.00050 0.00024
I8 0.00085 0.00054 0.00001
I9 -0.00010 -0.00032 -0.00027
I10 -0.00081 -0.00060 -0.00009
I11 0.00188 -0.00120 -0.00261
I12 0.00057 -0.00184 -0.00062
I13 0.01204 -0.00006 0.00038
I14 0.00002 0.00307 -0.00070
I15 -0.00029 -0.00093 0.00046
I16 0.01196 0.00028 -0.00015
I17 0.00048 0.00039 -0.00063
I18 -0.00043 -0.00331 -0.00268
I19 -0.00040 0.00028 -0.00078
I20 0.00049 0.00003 0.00068

I1 moved by -0.01500 0.00000 0.00001; energy -176083.330152
Mg1 -0.00430 -0.00372 -0.00598
Mg2 -0.01022 0.00100 0.00776
Mg3 -0.00438 0.00277 -0.00453
Mg4 0.00002 -0.00012 0.00068
Mg5 0.00001 0.00009 -0.00004
Mg6 -0.00004 0.00007 0.00178
Te1 -0.00067 0.00095 0.00106
Te2 0.00034 -0.00097 -0.00110
I1 0.04970 0.00073 0.00103
I2 -0.00544 -0.00023 -0.00615
I3 0.00019 -0.00303 0.00071
I4 -0.00040 -0.00353 0.00254
I5 -0.00051 0.00248 0.00158
I6 -0.00103 0.00141 0.00081
I7 0.00052 0.00034 0.00045
I8 0.00071 0.00060 -0.00011
I9 -0.00010 0.00017 -0.00035
I10 -0.00075 -0.00054 0.00018
I11 0.00002 -0.00156 0.00079
I12 0.00025 -0.00293 -0.00258
I13 -0.01184 -0.00001 0.00022
I14 0.00008 0.00303 -0.00069
I15 -0.00073 0.00008 -0.00114
I16 -0.01123 0.00029 -0.00038
I17 0.00021 0.00056 -0.00039
I18 -0.00030 0.00233 0.00371
I19 -0.00042 -0.00020 -0.00085
I20 0.00032 -0.00007 0.00096

I1 moved by 0.00490 0.01418 -0.00002; energy -176083.330162
Mg1 0.00527 0.01051 0.00643
Mg2 0.00362 0.00503 -0.00309
Mg3 -0.00271 0.00766 -0.00483
Mg4 0.00141 -0.00241 0.00013
Mg5 0.00025 -0.00009 0.00016
Mg6 -0.00158 -0.00263 0.00039
Te1 -0.00005 0.00115 0.00082
Te2 0.00017 -0.00117 -0.00074
I1 -0.01556 -0.04709 0.00133
I2 0.00123 -0.00242 0.00225
I3 -0.00017 -0.00286 0.00073
I4 0.00225 0.00342 -0.00723
I5 -0.00040 0.00250 0.00143
I6 -0.00092 0.00149 0.00073
I7 0.00047 0.00047 0.00030
I8 0.00073 0.00044 -0.00006
I9 -0.00032 0.00051 -0.00033
I10 -0.00071 -0.00067 0.00007
I11 0.00129 -0.00131 -0.00151
I12 0.00082 -0.00159 0.00044
I13 0.00399 0.00344 0.00081
I14 0.00002 0.00305 -0.00089
I15 -0.00086 0.00021 -0.00129
I16 0.00412 0.00360 -0.00058
I17 0.00048 0.00840 -0.00104
I18 -0.00307 0.00121 0.00482
I19 -0.00017 0.00078 -0.00073
I20 0.00037 0.00835 0.00146

I1 moved by -0.00490 -0.01418 0.00002; energy -176083.330139
Mg1 -0.00557 -0.01118 -0.00935
Mg2 -0.00352 -0.00308 0.00264
Mg3 0.00238 -0.00939 0.00494
Mg4 -0.00141 0.00240 -0.00010
Mg5 -0.00025 0.00009 -0.00016
Mg6 0.00141 0.00257 0.00180
Te1 -0.00038 0.00061 0.00144
Te2 0.00026 -0.00060 -0.00153
I1 0.01720 0.04864 0.00103
I2 -0.00193 0.00207 -0.00169
I3 0.00006 -0.00322 0.00067
I4 -0.00329 -0.00448 0.00587
I5 -0.00042 0.00226 0.00177
I6 -0.00098 0.00127 0.00113
I7 0.00054 0.00038 0.00038
I8 0.00083 0.00070 -0.00004
I9 0.00012 -0.00066 -0.00028
I10 -0.00085 -0.00048 0.00003
I11 0.00062 -0.00145 -0.00034
I12 0.00001 -0.00317 -0.00360
I13 -0.00393 -0.00332 -0.00020
I14 0.00009 0.00304 -0.00051
I15 -0.00015 -0.00105 0.00062
I16 -0.00324 -0.00321 0.00005
I17 0.00021 -0.00720 0.00001
I18 0.00239 -0.00217 -0.00381
I19 -0.00064 -0.00070 -0.00090
I20 0.00045 -0.00865 0.00016

I1 moved by 0.00250 0.00431 0.01415; energy -176083.330093
Mg1 0.00751 0.01331 0.01415
Mg2 -0.01053 0.00216 0.01182
Mg3 0.00503 -0.00875 0.01167
Mg4 0.00090 -0.00112 0.00239
Mg5 0.00001 0.00027 -0.00027
Mg6 0.00000 -0.00035 0.00328
Te1 0.00002 0.00111 -0.00066
Te2 0.00032 -0.00045 -0.00214
I1 -0.00749 -0.01368 -0.05693
I2 0.00622 -0.00083 0.00694
I3 -0.00050 -0.00249 0.00102
I4 -0.00268 -0.00461 0.00277
I5 -0.00064 0.00202 0.00177
I6 -0.00075 0.00127 0.00131
I7 0.00043 0.00029 0.00057
I8 0.00099 0.00055 0.00010
I9 -0.00014 0.00002 -0.00103
I10 -0.00049 -0.00067 0.00041
I11 0.00013 -0.00156 0.00082
I12 0.00099 -0.00125 0.00174
I13 0.00222 0.00053 -0.00149
I14 -0.00003 0.00314 -0.00067
I15 -0.00015 -0.00138 0.00123
I16 0.00239 0.00184 -0.00230
I17 0.00030 0.00359 -0.00183
I18 -0.00405 0.00493 0.00709
I19 -0.00031 0.00029 -0.00152
I20 0.00027 0.00182 -0.00024

I1 moved by -0.00250 -0.00431 -0.01415; energy -176083.330063
Mg1 -0.00788 -0.01420 -0.01693
Mg2 0.01087 -0.00011 -0.01227
Mg3 -0.00521 0.00700 -0.01129
Mg4 -0.00090 0.00111 -0.00240
Mg5 -0.00001 -0.00026 0.00027
Mg6 -0.00018 0.00028 -0.00110
Te1 -0.00044 0.00068 0.00290
Te2 0.00012 -0.00130 -0.00014
I1 0.00892 0.01540 0.05904
I2 -0.00711 0.00048 -0.00659
I3 0.00038 -0.00359 0.00039
I4 0.00164 0.00357 -0.00407
I5 -0.00019 0.00274 0.00143
I6 -0.00115 0.00149 0.00055
I7 0.00058 0.00055 0.00012
I8 0.00057 0.00059 -0.00019
I9 -0.00007 -0.00017 0.00042
I10 -0.00107 -0.00048 -0.00030
I11 0.00174 -0.00121 -0.00263
I12 -0.00013 -0.00345 -0.00480
I13 -0.00202 -0.00035 0.00210
I14 0.00014 0.00294 -0.00073
I15 -0.00086 0.00050 -0.00188
I16 -0.00162 -0.00150 0.00174
I17 0.00039 -0.00261 0.00080
I18 0.00345 -0.00604 -0.00623
I19 -0.00050 -0.00022 -0.00012
I20 0.00055 -0.00186 0.00188

I2 moved by 0.01500 0.00000 -0.00001; energy -176083.330175
Mg1 0.00424 -0.00327 0.00336
Mg2 0.00891 0.00102 -0.00711
Mg3 0.00404 0.00206 0.00452
Mg4 -0.00004 -0.00009 -0.00068
Mg5 -0.00003 0.00006 -0.00002
Mg6 -0.00012 0.00007 0.00044
Te1 0.00017 0.00096 0.00095
Te2 0.00015 -0.00147 -0.00099
I1 0.00560 0.00047 0.00687
I2 -0.04686 -0.00014 -0.00067
I3 -0.00037 -0.00275 0.00101
I4 0.01107 -0.00055 -0.00051
I5 0.00015 0.00310 0.00073
I6 -0.00073 0.00090 0.00162
I7 0.00046 0.00036 0.00039
I8 0.00073 0.00055 -0.00006
I9 0.00002 -0.00002 -0.00046
I10 -0.00079 -0.00057 0.00008
I11 0.00095 -0.00138 -0.00086
I12 0.00034 -0.00240 -0.00136
I13 0.00004 0.00296 -0.00287
I14 0.00026 0.00299 -0.00092
I15 -0.00045 -0.00025 -0.00025
I16 0.00027 -0.00254 -0.00329
I17 0.00035 0.00074 -0.00047
I18 0.01153 -0.00048 0.00065
I19 -0.00029 -0.00006 -0.00093
I20 0.00041 -0.00026 0.00084

I2 moved by -0.01500 0.00000 0.00001; energy -176083.330182
Mg1 -0.00402 0.00313 -0.00539
Mg2 -0.00974 0.00100 0.00742
Mg3 -0.00405 -0.00387 -0.00396
Mg4 0.00003 0.00010 0.00066
Mg5 0.00002 -0.00006 0.00002
Mg6 -0.00007 -0.00015 0.00173
Te1 -0.00060 0.00081 0.00132
Te2 0.00028 -0.00031 -0.00128
I1 -0.00452 0.00061 -0.00552
I2 0.04680 -0.00023 0.00014
I3 0.00027 -0.00334 0.00040
I4 -0.01213 -0.00032 -0.00074
I5 -0.00096 0.00168 0.00245
I6 -0.00117 0.00186 0.00022
I7 0.00056 0.00048 0.00029
I8 0.00083 0.00060 -0.00003
I9 -0.00021 -0.00016 -0.00015
I10 -0.00078 -0.00058 0.00002
I11 0.00096 -0.00138 -0.00100
I12 0.00049 -0.00237 -0.00184
I13 0.00020 -0.00280 0.00346
I14 -0.00015 0.00310 -0.00048
I15 -0.00056 -0.00059 -0.00044
I16 0.00051 0.00289 0.00275
I17 0.00034 0.00025 -0.00055
I18 -0.01223 -0.00072 0.00040
I19 -0.00052 0.00018 -0.00071
I20 0.00040 0.00018 0.00080

I2 moved by 0.00490 0.01418 -0.00002; energy -176083.330168
Mg1 -0.00207 0.00791 -0.00515
Mg2 0.00323 0.00502 -0.00269
Mg3 0.00490 0.00869 0.00725
Mg4 -0.00146 -0.00252 -0.00060
Mg5 0.00005 -0.00017 0.00011
Mg6 0.00130 -0.00246 0.00121
Te1 0.00053 0.00071 0.00089
Te2 0.00101 -0.00124 -0.00077
I1 0.00220 -0.00175 0.00266
I2 -0.01591 -0.04535 0.00028
I3 -0.00038 -0.00192 0.00185
I4 0.00333 0.00284 0.00004
I5 -0.00013 0.00268 0.00108
I6 -0.00160 0.00175 0.00003
I7 0.00043 0.00039 0.00048
I8 0.00041 0.00055 -0.00021
I9 -0.00009 0.00838 0.00032
I10 -0.00089 -0.00062 0.00002
I11 0.00091 -0.00122 -0.00080
I12 0.00037 -0.00259 -0.00157
I13 0.00271 0.00367 -0.00600
I14 -0.00004 0.00316 -0.00078
I15 -0.00058 -0.00016 -0.00034
I16 -0.00224 0.00188 0.00394
I17 0.00056 0.00123 -0.00044
I18 0.00354 0.00292 -0.00002
I19 -0.00025 0.00768 -0.00156
I20 0.00018 0.00054 0.00078

I2 moved by -0.00490 -0.01418 0.00002; energy -176083.330179
Mg1 0.00252 -0.00811 0.00326
Mg2 -0.00323 -0.00293 0.00232
Mg3 -0.00451 -0.01001 -0.00615
Mg4 0.00146 0.00250 0.00058
Mg5 -0.00005 0.00017 -0.00011
Mg6 -0.00149 0.00239 0.00095
Te1 -0.00096 0.00105 0.00139
Te2 -0.00058 -0.00053 -0.00148
I1 -0.00118 0.00281 -0.00142
I2 0.01463 0.04458 -0.00079
I3 0.00027 -0.00419 -0.00048
I4 -0.00425 -0.00390 -0.00132
I5 -0.00069 0.00209 0.00211
I6 -0.00032 0.00100 0.00182
I7 0.00059 0.00045 0.00021
I8 0.00115 0.00059 0.00012
I9 -0.00012 -0.00830 -0.00093
I10 -0.00067 -0.00053 0.00007
I11 0.00099 -0.00153 -0.00106
I12 0.00046 -0.00217 -0.00163
I13 -0.00253 -0.00354 0.00669
I14 0.00015 0.00293 -0.00062
I15 -0.00043 -0.00069 -0.00035
I16 0.00296 -0.00154 -0.00445
I17 0.00014 -0.00024 -0.00058
I18 -0.00439 -0.00394 0.00105
I19 -0.00056 -0.00781 -0.00006
I20 0.00064 -0.00062 0.00086

I2 moved by 0.00250 0.00431 0.01415; energy -176083.330112
Mg1 0.00481 -0.00688 0.00994
Mg2 -0.00957 0.00226 0.01105
Mg3 0.00688 0.01113 0.01455
Mg4 0.00010 -0.00033 0.00215
Mg5 0.00020 0.00016 -0.00018
Mg6 0.00084 -0.00130 0.00338
Te1 0.00092 0.00048 -0.00019
Te2 -0.00005 -0.00027 -0.00223
I1 0.00747 -0.00028 0.00749
I2 -0.00877 -0.01356 -0.05369
I3 -0.00076 -0.00119 0.00261
I4 0.00152 0.00010 -0.00236
I5 -0.00106 0.00139 0.00234
I6 -0.00012 0.00070 0.00245
I7 0.00040 0.00032 0.00047
I8 0.00117 0.00058 0.00018
I9 -0.00024 0.00191 -0.00134
I10 -0.00072 -0.00067 0.00010
I11 0.00119 -0.00126 -0.00063
I12 0.00028 -0.00287 -0.00133
I13 -0.00207 -0.00407 0.00394
I14 -0.00033 0.00329 -0.00040
I15 -0.00085 -0.00037 0.00030
I16 -0.00333 0.00576 0.00650
I17 0.00043 0.00081 -0.00117
I18 0.00176 0.00117 -0.00181
I19 -0.00047 0.00291 -0.00219
I20 0.00038 0.00006 0.00009

I2 moved by -0.00250 -0.00431 -0.01415; energy -176083.330114
Mg1 -0.00450 0.00668 -0.01206
Mg2 0.00933 -0.00027 -0.01140
Mg3 -0.00640 -0.01223 -0.01353
Mg4 -0.00010 0.00032 -0.00214
Mg5 -0.00021 -0.00017 0.00018
Mg6 -0.00103 0.00123 -0.00119
Te1 -0.00139 0.00130 0.00245
Te2 0.00050 -0.00151 -0.00003
I1 -0.00626 0.00133 -0.00606
I2 0.00766 0.01258 0.05328
I3 0.00066 -0.00496 -0.00128
I4 -0.00257 -0.00123 0.00108
I5 0.00025 0.00340 0.00085
I6 -0.00181 0.00208 -0.00063
I7 0.00061 0.00053 0.00022
I8 0.00038 0.00056 -0.00028
I9 0.00003 -0.00209 0.00072
I10 -0.00083 -0.00047 0.00000
I11 0.00072 -0.00150 -0.00124
I12 0.00055 -0.00190 -0.00187
I13 0.00225 0.00418 -0.00331
I14 0.00045 0.00279 -0.00101
I15 -0.00015 -0.00048 -0.00100
I16 0.00398 -0.00528 -0.00688
I17 0.00026 0.00017 0.00014
I18 -0.00247 -0.00213 0.00287
I19 -0.00034 -0.00281 0.00057
I20 0.00044 -0.00013 0.00154

I3 moved by 0.01500 0.00000 -0.00001; energy -176083.330278
Mg1 0.00038 -0.00030 -0.00045
Mg2 -0.00042 0.00097 0.00024
Mg3 0.00030 -0.00039 0.00081
Mg4 -0.00024 0.00000 0.00034
Mg5 -0.00088 0.00023 -0.00012
Mg6 0.00002 -0.00010 0.00145
Te1 0.01934 -0.02126 -0.01919
Te2 0.00010 0.00015 -0.00189
I1 0.00028 0.00050 0.00023
I2 -0.00069 -0.00042 -0.00038
I3 -0.03352 0.02478 0.02550
I4 -0.00056 -0.00056 -0.00072
I5 0.00340 0.00275 0.00043
I6 -0.00068 0.00061 0.00159
I7 0.00014 0.00041 0.00117
I8 0.00117 0.00055 0.00023
I9 -0.00013 -0.00018 -0.00041
I10 0.00602 -0.00431 -0.00102
I11 0.00037 0.00066 0.00091
I12 0.00249 -0.00228 -0.00604
I13 0.00032 0.00024 0.00006
I14 0.00046 0.00203 0.00049
I15 0.00113 -0.00353 -0.00192
I16 0.00057 0.00001 -0.00066
I17 0.00038 0.00051 -0.00062
I18 0.00026 -0.00061 -0.00032
I19 -0.00029 -0.00037 -0.00035
I20 0.00030 -0.00011 0.00065

I3 moved by -0.01500 0.00000 0.00001; energy -176083.330281
Mg1 -0.00019 0.00037 -0.00173
Mg2 0.00047 0.00105 -0.00066
Mg3 -0.00035 -0.00163 -0.00039
Mg4 0.00024 0.00000 -0.00035
Mg5 0.00088 -0.00022 0.00014
Mg6 -0.00020 0.00003 0.00073
Te1 -0.01968 0.02250 0.02103
Te2 0.00039 -0.00188 -0.00037
I1 0.00078 0.00057 0.00105
I2 -0.00005 0.00005 0.00088
I3 0.03324 -0.03024 -0.02349
I4 -0.00050 -0.00051 -0.00056
I5 -0.00420 0.00209 0.00280
I6 -0.00122 0.00214 0.00025
I7 0.00089 0.00044 -0.00048
I8 0.00038 0.00059 -0.00033
I9 -0.00007 0.00003 -0.00021
I10 -0.00756 0.00297 0.00103
I11 0.00151 -0.00341 -0.00279
I12 -0.00164 -0.00250 0.00277
I13 -0.00012 -0.00009 0.00055
I14 -0.00035 0.00406 -0.00189
I15 -0.00214 0.00266 0.00121
I16 0.00017 0.00035 0.00014
I17 0.00031 0.00048 -0.00040
I18 -0.00098 -0.00038 0.00136
I19 -0.00053 0.00044 -0.00129
I20 0.00052 0.00003 0.00099

I3 moved by 0.00490 0.01418 -0.00002; energy -176083.330181
Mg1 0.00087 -0.00013 -0.00205
Mg2 -0.00017 0.00062 -0.00084
Mg3 -0.00023 -0.00114 -0.00005
Mg4 -0.00007 0.00039 -0.00080
Mg5 0.00084 0.00029 0.00108
Mg6 -0.00022 0.00016 0.00070
Te1 -0.01331 0.03558 0.02543
Te2 0.00008 -0.00598 0.00180
I1 0.00044 0.00071 0.00100
I2 -0.00019 0.00079 0.00160
I3 0.01466 -0.05113 -0.02707
I4 -0.00052 -0.00054 -0.00057
I5 0.00055 0.00586 -0.00104
I6 -0.00091 0.00416 0.00105
I7 -0.00014 0.00521 0.00141
I8 -0.00002 0.00067 -0.00045
I9 -0.00013 -0.00017 -0.00021
I10 -0.00039 0.00001 -0.00120
I11 0.00206 -0.00007 0.00157
I12 0.00098 -0.00586 -0.00283
I13 0.00011 0.00013 0.00082
I14 -0.00078 0.00486 -0.00145
I15 -0.00293 0.00503 0.00144
I16 0.00038 0.00026 -0.00017
I17 0.00031 0.00043 -0.00032
I18 -0.00082 -0.00052 0.00137
I19 -0.00086 0.00055 -0.00146
I20 0.00041 -0.00017 0.00122

I3 moved by -0.00490 -0.01418 0.00002; energy -176083.330266
Mg1 -0.00069 0.00022 -0.00013
Mg2 0.00023 0.00141 0.00042
Mg3 0.00018 -0.00089 0.00046
Mg4 0.00007 -0.00038 0.00080
Mg5 -0.00083 -0.00031 -0.00110
Mg6 0.00004 -0.00024 0.00148
Te1 0.01351 -0.03438 -0.02403
Te2 0.00032 0.00419 -0.00401
I1 0.00062 0.00037 0.00027
I2 -0.00054 -0.00113 -0.00104
I3 -0.01542 0.04572 0.02938
I4 -0.00054 -0.00053 -0.00071
I5 -0.00135 -0.00104 0.00419
I6 -0.00099 -0.00131 0.00084
I7 0.00118 -0.00458 -0.00076
I8 0.00157 0.00048 0.00036
I9 -0.00008 0.00003 -0.00040
I10 -0.00124 -0.00117 0.00131
I11 -0.00015 -0.00271 -0.00347
I12 -0.00017 0.00112 -0.00034
I13 0.00010 0.00001 -0.00021
I14 0.00088 0.00122 0.00003
I15 0.00197 -0.00591 -0.00217
I16 0.00036 0.00011 -0.00035
I17 0.00039 0.00056 -0.00070
I18 0.00014 -0.00048 -0.00037
I19 0.00004 -0.00047 -0.00018
I20 0.00041 0.00009 0.00041

I3 moved by 0.00250 0.00431 0.01415; energy -176083.330055
Mg1 0.00029 -0.00047 -0.00199
Mg2 -0.00001 0.00097 -0.00079
Mg3 -0.00004 -0.00084 -0.00018
Mg4 0.00030 -0.00010 -0.00078
Mg5 0.00096 -0.00038 0.00244
Mg6 -0.00058 0.00058 0.00038
Te1 -0.01847 0.03902 0.04085
Te2 -0.00023 -0.00645 0.00590
I1 0.00047 0.00062 0.00103
I2 -0.00005 0.00119 0.00222
I3 0.02467 -0.05114 -0.05529
I4 -0.00054 -0.00074 -0.00053
I5 -0.00101 0.00564 -0.00152
I6 -0.00132 0.00338 -0.00044
I7 0.00124 0.00241 -0.00079
I8 -0.00042 0.00105 -0.00106
I9 -0.00008 -0.00011 -0.00023
I10 -0.00182 -0.00086 -0.00347
I11 0.00247 0.00161 0.00277
I12 -0.00338 -0.00360 0.00365
I13 0.00001 0.00024 0.00084
I14 0.00094 0.00242 0.00095
I15 -0.00360 0.00681 0.00138
I16 0.00019 0.00019 0.00008
I17 0.00019 0.00031 -0.00019
I18 -0.00130 -0.00030 0.00173
I19 0.00045 -0.00154 0.00173
I20 0.00068 0.00009 0.00130

I3 moved by -0.00250 -0.00431 -0.01415; energy -176083.330052
Mg1 -0.00011 0.00054 -0.00019
Mg2 0.00006 0.00104 0.00038
Mg3 -0.00001 -0.00118 0.00060
Mg4 -0.00029 0.00010 0.00077
Mg5 -0.00097 0.00037 -0.00245
Mg6 0.00039 -0.00065 0.00179
Te1 0.01936 -0.03915 -0.04009
Te2 0.00067 0.00473 -0.00814
I1 0.00058 0.00046 0.00024
I2 -0.00068 -0.00150 -0.00163
I3 -0.02618 0.04712 0.05840
I4 -0.00052 -0.00034 -0.00074
I5 0.00015 -0.00090 0.00472
I6 -0.00058 -0.00061 0.00228
I7 -0.00023 -0.00157 0.00149
I8 0.00197 0.00009 0.00096
I9 -0.00012 -0.00003 -0.00038
I10 0.00026 -0.00024 0.00361
I11 -0.00059 -0.00450 -0.00479
I12 0.00430 -0.00117 -0.00696
I13 0.00020 -0.00009 -0.00023
I14 -0.00085 0.00369 -0.00241
I15 0.00266 -0.00776 -0.00214
I16 0.00055 0.00018 -0.00061
I17 0.00050 0.00068 -0.00082
I18 0.00057 -0.00069 -0.00067
I19 -0.00125 0.00156 -0.00330
I20 0.00014 -0.00016 0.00034

I5 moved by 0.01500 0.00000 -0.00001; energy -176083.330273
Mg1 -0.00040 0.00003 -0.00061
Mg2 0.00032 0.00141 0.00041
Mg3 -0.00020 -0.00104 0.00056
Mg4 0.00038 -0.00069 0.00061
Mg5 -0.00089 -0.00024 -0.00011
Mg6 -0.00006 0.00012 0.00145
Te1 -0.00031 -0.00014 0.00037
Te2 0.01976 0.02119 -0.02159
I1 0.00062 0.00052 0.00039
I2 0.00017 -0.00008 -0.00055
I3 0.00376 -0.00339 -0.00048
I4 -0.00037 -0.00016 -0.00019
I5 -0.03387 -0.02537 0.02653
I6 0.00589 0.00512 -0.00014
I7 0.00013 0.00043 0.00117
I8 0.00019 -0.00146 0.00179
I9 -0.00014 0.00003 -0.00038
I10 -0.00051 0.00019 0.00070
I11 0.00133 -0.00135 -0.00066
I12 0.00080 -0.00138 -0.00042
I13 0.00000 0.00000 -0.00006
I14 0.00213 0.00294 -0.00514
I15 0.00113 0.00270 -0.00192
I16 0.00029 0.00017 -0.00038
I17 0.00045 0.00049 -0.00077
I18 -0.00066 -0.00025 -0.00007
I19 -0.00047 0.00006 -0.00094
I20 0.00051 0.00018 0.00045

I5 moved by -0.01500 0.00000 0.00001; energy -176083.330286
Mg1 0.00058 0.00005 -0.00157
Mg2 -0.00026 0.00061 -0.00082
Mg3 0.00014 -0.00098 -0.00015
Mg4 -0.00037 0.00069 -0.00061
Mg5 0.00089 0.00023 0.00014
Mg6 -0.00012 -0.00019 0.00073
Te1 -0.00005 0.00186 0.00189
Te2 -0.01925 -0.02244 0.01889
I1 0.00043 0.00056 0.00088
I2 -0.00094 -0.00028 0.00110
I3 -0.00384 -0.00277 0.00190
I4 -0.00069 -0.00091 -0.00109
I5 0.03287 0.02951 -0.02272
I6 -0.00777 -0.00217 0.00191
I7 0.00089 0.00040 -0.00048
I8 0.00134 0.00260 -0.00190
I9 -0.00006 -0.00017 -0.00023
I10 -0.00105 -0.00133 -0.00062
I11 0.00056 -0.00140 -0.00120
I12 0.00002 -0.00339 -0.00278
I13 0.00021 0.00014 0.00068
I14 -0.00200 0.00317 0.00367
I15 -0.00214 -0.00351 0.00121
I16 0.00044 0.00020 -0.00014
I17 0.00025 0.00050 -0.00025
I18 -0.00004 -0.00074 0.00107
I19 -0.00035 0.00001 -0.00069
I20 0.00030 -0.00025 0.00118

I5 moved by 0.00490 0.01418 -0.00002; energy -176083.329994
Mg1 -0.00017 -0.00048 -0.00010
Mg2 -0.00041 0.00091 0.00113
Mg3 -0.00007 -0.00064 0.00115
Mg4 0.00038 -0.00048 0.00073
Mg5 -0.00142 0.00015 -0.00119
Mg6 0.00012 0.00046 0.00169
Te1 -0.00017 -0.00488 -0.00225
Te2 0.02707 0.04929 -0.04038
I1 0.00046 0.00069 0.00016
I2 0.00048 -0.00008 -0.00115
I3 0.00145 0.00020 0.00253
I4 0.00004 0.00020 0.00033
I5 -0.03799 -0.06500 0.04733
I6 0.00315 0.00439 0.00149
I7 0.00093 0.00546 -0.00024
I8 -0.00070 0.00054 -0.00134
I9 -0.00010 -0.00018 -0.00046
I10 -0.00064 0.00258 0.00038
I11 0.00199 -0.00128 -0.00035
I12 0.00149 0.00011 -0.00011
I13 0.00020 0.00025 -0.00049
I14 0.00083 -0.00055 -0.00230
I15 0.00305 0.00714 -0.00323
I16 0.00033 -0.00003 -0.00073
I17 0.00037 0.00041 -0.00076
I18 -0.00077 0.00071 -0.00122
I19 -0.00047 -0.00001 -0.00100
I20 0.00058 0.00011 0.00034

I5 moved by -0.00490 -0.01418 0.00002; energy -176083.329943
Mg1 0.00035 0.00056 -0.00208
Mg2 0.00047 0.00108 -0.00153
Mg3 0.00000 -0.00139 -0.00072
Mg4 -0.00039 0.00050 -0.00074
Mg5 0.00141 -0.00014 0.00118
Mg6 -0.00029 -0.00052 0.00050
Te1 -0.00026 0.00658 0.00448
Te2 -0.02535 -0.04914 0.03579
I1 0.00060 0.00039 0.00112
I2 -0.00123 -0.00027 0.00166
I3 -0.00166 -0.00630 -0.00111
I4 -0.00110 -0.00127 -0.00161
I5 0.03573 0.06767 -0.04171
I6 -0.00490 -0.00155 0.00034
I7 0.00009 -0.00441 0.00089
I8 0.00226 0.00060 0.00127
I9 -0.00010 0.00003 -0.00017
I10 -0.00091 -0.00384 -0.00027
I11 -0.00010 -0.00149 -0.00150
I12 -0.00067 -0.00489 -0.00313
I13 0.00001 -0.00011 0.00112
I14 -0.00073 0.00658 0.00092
I15 -0.00396 -0.00780 0.00246
I16 0.00040 0.00040 0.00021
I17 0.00032 0.00058 -0.00026
I18 0.00009 -0.00172 0.00226
I19 -0.00035 0.00008 -0.00065
I20 0.00023 -0.00019 0.00130

I5 moved by 0.00250 0.00431 0.01415; energy -176083.330358
Mg1 0.00011 -0.00004 -0.00119
Mg2 -0.00025 0.00150 -0.00035
Mg3 0.00021 -0.00080 -0.00001
Mg4 0.00011 -0.00029 -0.00015
Mg5 0.00029 0.00050 0.00175
Mg6 -0.00032 -0.00061 0.00065
Te1 -0.00065 0.00319 0.00627
Te2 -0.00668 -0.01426 0.02041
I1 0.00053 0.00041 0.00070
I2 -0.00089 -0.00038 0.00075
I3 -0.00045 -0.00430 -0.00107
I4 0.00060 0.00146 0.00234
I5 0.00924 0.01652 -0.03318
I6 -0.00089 0.00275 -0.00206
I7 0.00157 0.00142 -0.00130
I8 0.00151 -0.00203 0.00253
I9 -0.00004 -0.00007 -0.00032
I10 -0.00112 -0.00075 -0.00123
I11 0.00031 -0.00180 -0.00164
I12 0.00185 -0.00047 0.00066
I13 0.00003 0.00004 0.00047
I14 -0.00368 0.00218 0.00444
I15 -0.00183 -0.00378 0.00001
I16 0.00059 0.00006 -0.00017
I17 0.00005 0.00067 -0.00013
I18 -0.00019 -0.00128 0.00155
I19 -0.00042 0.00021 -0.00072
I20 0.00040 -0.00003 0.00100

I5 moved by -0.00250 -0.00431 -0.01415; energy -176083.330294
Mg1 0.00007 0.00012 -0.00099
Mg2 0.00031 0.00053 -0.00007
Mg3 -0.00026 -0.00121 0.00042
Mg4 -0.00010 0.00029 0.00015
Mg5 -0.00028 -0.00051 -0.00175
Mg6 0.00012 0.00052 0.00152
Te1 0.00020 -0.00143 -0.00398
Te2 0.00727 0.01277 -0.02271
I1 0.00053 0.00067 0.00058
I2 0.00014 0.00001 -0.00020
I3 0.00034 -0.00178 0.00247
I4 -0.00161 -0.00245 -0.00349
I5 -0.01027 -0.01211 0.03657
I6 -0.00100 -0.00001 0.00392
I7 -0.00056 -0.00058 0.00199
I8 0.00003 0.00325 -0.00270
I9 -0.00016 -0.00008 -0.00029
I10 -0.00044 -0.00037 0.00133
I11 0.00159 -0.00096 -0.00023
I12 -0.00108 -0.00438 -0.00401
I13 0.00017 0.00010 0.00014
I14 0.00388 0.00396 -0.00595
I15 0.00081 0.00292 -0.00070
I16 0.00016 0.00030 -0.00035
I17 0.00064 0.00032 -0.00089
I18 -0.00050 0.00026 -0.00050
I19 -0.00040 -0.00013 -0.00091
I20 0.00041 -0.00005 0.00064

I6 moved by 0.01500 0.00000 -0.00001; energy -176083.330117
Mg1 -0.00002 0.00037 -0.00169
Mg2 -0.00001 0.00138 -0.00079
Mg3 -0.00031 -0.00099 -0.00063
Mg4 -0.00027 -0.00063 -0.00085
Mg5 -0.00031 0.00322 0.00207
Mg6 0.00032 -0.00020 0.00031
Te1 0.00064 -0.00037 0.00512
Te2 0.02259 -0.00222 0.01501
I1 0.00061 0.00054 0.00084
I2 -0.00015 -0.00093 0.00135
I3 0.00021 -0.00309 0.00028
I4 0.00040 -0.00051 -0.00165
I5 0.00640 0.00421 -0.00013
I6 -0.05391 -0.00463 -0.01828
I7 0.00938 0.00309 -0.00005
I8 0.01498 -0.00117 0.00071
I9 0.00038 0.00082 0.00115
I10 -0.00214 0.00089 -0.00039
I11 0.00050 -0.00177 -0.00137
I12 0.00080 -0.00141 -0.00264
I13 0.00010 -0.00021 0.00085
I14 -0.00051 0.00441 0.00060
I15 -0.00030 -0.00139 -0.00108
I16 0.00036 0.00014 0.00000
I17 0.00057 0.00068 0.00008
I18 -0.00031 -0.00041 0.00060
I19 -0.00039 0.00009 -0.00059
I20 0.00038 0.00010 0.00116

I6 moved by -0.01500 0.00000 0.00001; energy -176083.330138
Mg1 0.00019 -0.00029 -0.00048
Mg2 0.00007 0.00063 0.00039
Mg3 0.00025 -0.00102 0.00106
Mg4 0.00026 0.00063 0.00086
Mg5 0.00040 -0.00306 -0.00226
Mg6 -0.00049 0.00013 0.00188
Te1 -0.00109 0.00211 -0.00285
Te2 -0.02345 0.00023 -0.01829
I1 0.00044 0.00054 0.00043
I2 -0.00059 0.00057 -0.00083
I3 -0.00033 -0.00299 0.00113
I4 -0.00146 -0.00057 0.00039
I5 -0.00725 0.00042 0.00332
I6 0.05341 0.00743 0.02152
I7 -0.00833 -0.00208 0.00071
I8 -0.01365 0.00236 -0.00103
I9 -0.00059 -0.00096 -0.00176
I10 0.00059 -0.00210 0.00048
I11 0.00141 -0.00099 -0.00048
I12 0.00003 -0.00334 -0.00056
I13 0.00010 0.00036 -0.00025
I14 0.00065 0.00166 -0.00200
I15 -0.00070 0.00055 0.00043
I16 0.00038 0.00022 -0.00053
I17 0.00013 0.00031 -0.00111
I18 -0.00039 -0.00058 0.00041
I19 -0.00043 -0.00002 -0.00105
I20 0.00044 -0.00017 0.00047

I6 moved by 0.00490 0.01418 -0.00002; energy -176083.330258
Mg1 0.00003 0.00021 -0.00135
Mg2 0.00003 0.00089 -0.00036
Mg3 -0.00025 -0.00126 0.00004
Mg4 0.00001 -0.00001 -0.00028
Mg5 0.00355 0.01104 -0.00676
Mg6 0.00002 0.00009 0.00089
Te1 0.00277 -0.00050 0.00315
Te2 0.00340 0.00404 0.00061
I1 0.00052 0.00066 0.00058
I2 -0.00075 0.00011 -0.00017
I3 -0.00069 -0.00014 0.00176
I4 -0.00005 -0.00052 -0.00119
I5 0.00517 0.00476 0.00124
I6 -0.02428 -0.03112 0.00566
I7 0.00519 0.00270 -0.00034
I8 0.00712 -0.00124 0.00035
I9 0.00041 0.00065 0.00080
I10 -0.00264 0.00854 -0.00032
I11 0.00043 -0.00153 -0.00145
I12 0.00056 -0.00196 -0.00240
I13 0.00013 -0.00008 0.00061
I14 0.00177 0.00414 0.00221
I15 -0.00296 0.00043 -0.00360
I16 0.00037 0.00032 -0.00009
I17 0.00043 0.00051 -0.00038
I18 -0.00034 -0.00053 0.00062
I19 -0.00038 -0.00007 -0.00077
I20 0.00043 -0.00011 0.00094

I6 moved by -0.00490 -0.01418 0.00002; energy -176083.330232
Mg1 0.00015 -0.00014 -0.00083
Mg2 0.00002 0.00113 -0.00006
Mg3 0.00020 -0.00075 0.00038
Mg4 -0.00001 0.00000 0.00028
Mg5 -0.00311 -0.01033 0.00605
Mg6 -0.00019 -0.00017 0.00129
Te1 -0.00319 0.00223 -0.00083
Te2 -0.00306 -0.00584 -0.00292
I1 0.00054 0.00042 0.00071
I2 0.00001 -0.00046 0.00068
I3 0.00059 -0.00608 -0.00039
I4 -0.00101 -0.00055 -0.00009
I5 -0.00619 -0.00005 0.00192
I6 0.02214 0.03309 -0.00303
I7 -0.00407 -0.00180 0.00104
I8 -0.00558 0.00239 -0.00041
I9 -0.00060 -0.00078 -0.00138
I10 0.00106 -0.00943 0.00041
I11 0.00147 -0.00124 -0.00040
I12 0.00027 -0.00278 -0.00081
I13 0.00007 0.00023 0.00002
I14 -0.00170 0.00194 -0.00367
I15 0.00196 -0.00129 0.00290
I16 0.00037 0.00004 -0.00042
I17 0.00026 0.00049 -0.00063
I18 -0.00035 -0.00046 0.00039
I19 -0.00044 0.00014 -0.00087
I20 0.00039 0.00004 0.00071

I6 moved by 0.00250 0.00431 0.01415; energy -176083.330175
Mg1 -0.00003 0.00054 -0.00176
Mg2 -0.00012 0.00139 -0.00090
Mg3 0.00023 -0.00125 -0.00059
Mg4 0.00005 -0.00030 -0.00072
Mg5 -0.00395 -0.00534 0.01039
Mg6 -0.00013 -0.00040 0.00028
Te1 0.00016 0.00081 0.00623
Te2 0.02042 -0.00253 0.02395
I1 0.00065 0.00034 0.00106
I2 0.00020 -0.00128 0.00199
I3 0.00040 -0.00225 -0.00042
I4 -0.00195 -0.00056 0.00117
I5 0.00080 0.00414 -0.00171
I6 -0.02982 0.00192 -0.04655
I7 0.00355 0.00188 -0.00223
I8 0.00445 -0.00017 0.00732
I9 0.00070 0.00126 0.00159
I10 -0.00184 0.00244 -0.00108
I11 0.00035 -0.00183 -0.00152
I12 0.00074 -0.00169 -0.00282
I13 0.00009 -0.00017 0.00075
I14 0.00224 0.00534 0.00309
I15 0.00224 -0.00283 0.00119
I16 0.00044 0.00033 0.00006
I17 0.00049 0.00078 0.00002
I18 -0.00032 -0.00052 0.00064
I19 -0.00034 -0.00001 -0.00066
I20 0.00031 -0.00003 0.00121

I6 moved by -0.00250 -0.00431 -0.01415; energy -176083.330137
Mg1 0.00021 -0.00046 -0.00042
Mg2 0.00018 0.00063 0.00049
Mg3 -0.00028 -0.00077 0.00100
Mg4 -0.00005 0.00030 0.00072
Mg5 0.00404 0.00549 -0.01040
Mg6 -0.00005 0.00032 0.00189
Te1 -0.00060 0.00094 -0.00398
Te2 -0.02108 0.00071 -0.02679
I1 0.00041 0.00074 0.00022
I2 -0.00092 0.00088 -0.00142
I3 -0.00051 -0.00382 0.00185
I4 0.00085 -0.00052 -0.00240
I5 -0.00163 0.00062 0.00492
I6 0.02912 0.00071 0.04918
I7 -0.00253 -0.00103 0.00290
I8 -0.00299 0.00136 -0.00755
I9 -0.00086 -0.00134 -0.00212
I10 0.00029 -0.00362 0.00116
I11 0.00155 -0.00093 -0.00034
I12 0.00009 -0.00305 -0.00040
I13 0.00011 0.00031 -0.00014
I14 -0.00223 0.00066 -0.00465
I15 -0.00328 0.00204 -0.00194
I16 0.00030 0.00004 -0.00059
I17 0.00021 0.00021 -0.00104
I18 -0.00037 -0.00047 0.00038
I19 -0.00048 0.00008 -0.00097
I20 0.00051 -0.00004 0.00043

I7 moved by 0.01500 0.00000 -0.00001; energy -176083.330216
Mg1 0.00019 0.00012 -0.00093
Mg2 0.00011 0.00117 0.00003
Mg3 -0.00017 -0.00102 0.00058
Mg4 0.00002 -0.00015 0.00027
Mg5 0.01155 0.00001 0.00956
Mg6 -0.00034 -0.00012 0.00154
Te1 0.00415 0.00315 -0.00548
Te2 0.00458 -0.00317 -0.00774
I1 0.00051 0.00051 0.00057
I2 -0.00042 -0.00025 0.00018
I3 -0.00043 -0.00362 0.00172
I4 -0.00031 -0.00099 -0.00016
I5 -0.00080 0.00297 0.00263
I6 0.00788 0.00314 0.00200
I7 -0.04223 0.00042 -0.00158
I8 0.00096 0.00324 0.00364
I9 0.00123 -0.00004 -0.00253
I10 0.00807 -0.00233 0.00113
I11 0.00114 -0.00405 0.00277
I12 0.00205 0.00077 -0.00426
I13 0.00010 0.00006 0.00028
I14 0.00169 -0.00012 -0.00336
I15 -0.00027 -0.00042 -0.00023
I16 0.00042 0.00009 -0.00062
I17 0.00043 0.00069 -0.00085
I18 -0.00036 -0.00050 0.00050
I19 -0.00015 0.00054 -0.00033
I20 0.00038 -0.00009 0.00068

I7 moved by -0.01500 0.00000 0.00001; energy -176083.330196
Mg1 -0.00001 -0.00004 -0.00125
Mg2 -0.00006 0.00085 -0.00044
Mg3 0.00011 -0.00100 -0.00017
Mg4 -0.00003 0.00015 -0.00027
Mg5 -0.01242 -0.00001 -0.01041
Mg6 0.00016 0.00004 0.00064
Te1 -0.00449 -0.00125 0.00771
Te2 -0.00407 0.00126 0.00544
I1 0.00055 0.00057 0.00070
I2 -0.00032 -0.00011 0.00034
I3 0.00032 -0.00248 -0.00032
I4 -0.00076 -0.00009 -0.00111
I5 -0.00004 0.00181 0.00058
I6 -0.00983 -0.00054 -0.00019
I7 0.04411 0.00042 0.00331
I8 0.00058 -0.00209 -0.00375
I9 -0.00147 -0.00011 0.00198
I10 -0.00967 0.00135 -0.00108
I11 0.00074 0.00128 -0.00464
I12 -0.00122 -0.00553 0.00104
I13 0.00010 0.00009 0.00033
I14 -0.00158 0.00620 0.00194
I15 -0.00072 -0.00042 -0.00049
I16 0.00032 0.00028 0.00009
I17 0.00026 0.00030 -0.00017
I18 -0.00033 -0.00049 0.00052
I19 -0.00068 -0.00047 -0.00130
I20 0.00043 0.00002 0.00095

I7 moved by 0.00490 0.01418 -0.00002; energy -176083.330239
Mg1 0.00013 0.00017 -0.00111
Mg2 -0.00012 0.00081 0.00002
Mg3 -0.00025 -0.00114 0.00049
Mg4 0.00026 -0.00003 -0.00004
Mg5 0.00388 0.00333 0.00321
Mg6 -0.00009 -0.00007 0.00115
Te1 0.00236 0.00496 -0.00289
Te2 0.00066 0.00142 -0.00174
I1 0.00060 0.00055 0.00047
I2 -0.00044 -0.00022 0.00014
I3 -0.00019 0.00176 0.00154
I4 -0.00093 0.00011 -0.00159
I5 -0.00051 0.00740 0.00142
I6 0.00433 0.00337 0.00188
I7 -0.01384 -0.03695 0.00000
I8 0.00175 0.00262 0.00377
I9 0.00033 -0.00032 -0.00109
I10 -0.00029 0.00023 -0.00019
I11 0.00010 -0.00109 -0.00234
I12 0.00393 0.00519 -0.00839
I13 0.00008 0.00006 0.00032
I14 -0.00231 0.00848 0.00426
I15 -0.00044 -0.00200 -0.00029
I16 0.00055 0.00036 -0.00042
I17 0.00012 0.00080 -0.00062
I18 -0.00037 -0.00058 0.00055
I19 0.00027 0.00093 0.00056
I20 0.00042 -0.00015 0.00093

I7 moved by -0.00490 -0.01418 0.00002; energy -176083.330224
Mg1 0.00005 -0.00010 -0.00107
Mg2 0.00017 0.00121 -0.00042
Mg3 0.00020 -0.00089 -0.00006
Mg4 -0.00026 0.00003 0.00006
Mg5 -0.00395 -0.00326 -0.00331
Mg6 -0.00011 0.00000 0.00104
Te1 -0.00253 -0.00272 0.00474
Te2 -0.00012 -0.00343 -0.00070
I1 0.00046 0.00053 0.00081
I2 -0.00030 -0.00015 0.00037
I3 0.00009 -0.00767 -0.00014
I4 -0.00012 -0.00118 0.00031
I5 -0.00029 -0.00283 0.00176
I6 -0.00635 -0.00064 -0.00004
I7 0.01439 0.03742 0.00158
I8 -0.00021 -0.00148 -0.00390
I9 -0.00052 0.00019 0.00045
I10 -0.00119 -0.00138 0.00029
I11 0.00180 -0.00170 0.00051
I12 -0.00300 -0.00977 0.00503
I13 0.00012 0.00009 0.00029
I14 0.00247 -0.00243 -0.00569
I15 -0.00058 0.00115 -0.00038
I16 0.00019 0.00000 -0.00011
I17 0.00057 0.00020 -0.00041
I18 -0.00032 -0.00041 0.00046
I19 -0.00107 -0.00083 -0.00216
I20 0.00040 0.00007 0.00070

I7 moved by 0.00250 0.00431 0.01415; energy -176083.330136
Mg1 -0.00012 -0.00021 -0.00151
Mg2 -0.00018 0.00102 -0.00063
Mg3 0.00000 -0.00106 -0.00035
Mg4 0.00008 0.00008 -0.00055
Mg5 0.01456 0.00104 0.01504
Mg6 0.00022 0.00009 0.00036
Te1 -0.00260 -0.00705 0.01599
Te2 -0.00270 0.00882 0.01452
I1 0.00045 0.00053 0.00083
I2 -0.00035 -0.00008 0.00030
I3 0.00066 -0.00082 -0.00051
I4 0.00012 -0.00161 0.00092
I5 0.00030 0.00314 0.00010
I6 0.00091 0.00157 -0.00102
I7 -0.00878 -0.01074 -0.05125
I8 0.00037 0.00432 0.00388
I9 -0.00183 -0.00019 0.00204
I10 -0.00036 0.00009 -0.00229
I11 -0.00002 -0.00444 0.00146
I12 0.00009 -0.00224 -0.00248
I13 0.00000 0.00013 0.00044
I14 -0.00202 0.00678 0.00192
I15 -0.00033 -0.00090 -0.00065
I16 0.00052 0.00020 0.00031
I17 0.00031 0.00053 -0.00009
I18 -0.00033 -0.00057 0.00058
I19 0.00055 0.00159 0.00145
I20 0.00048 -0.00003 0.00120

I7 moved by -0.00250 -0.00431 -0.01415; energy -176083.330115
Mg1 0.00029 0.00028 -0.00067
Mg2 0.00023 0.00101 0.00021
Mg3 -0.00005 -0.00095 0.00076
Mg4 -0.00008 -0.00009 0.00055
Mg5 -0.01545 -0.00098 -0.01555
Mg6 -0.00039 -0.00016 0.00181
Te1 0.00222 0.00893 -0.01365
Te2 0.00338 -0.01107 -0.01710
I1 0.00060 0.00054 0.00045
I2 -0.00039 -0.00029 0.00022
I3 -0.00075 -0.00525 0.00189
I4 -0.00116 0.00049 -0.00215
I5 -0.00113 0.00164 0.00312
I6 -0.00280 0.00122 0.00291
I7 0.01027 0.01200 0.05276
I8 0.00117 -0.00330 -0.00414
I9 0.00157 0.00004 -0.00258
I10 -0.00112 -0.00126 0.00237
I11 0.00189 0.00174 -0.00339
I12 0.00072 -0.00257 -0.00069
I13 0.00020 0.00002 0.00018
I14 0.00216 -0.00075 -0.00337
I15 -0.00066 0.00006 -0.00007
I16 0.00022 0.00016 -0.00083
I17 0.00039 0.00046 -0.00093
I18 -0.00036 -0.00042 0.00044
I19 -0.00132 -0.00144 -0.00298
I20 0.00034 -0.00005 0.00044

I8 moved by 0.01500 0.00000 -0.00001; energy -176083.330136
Mg1 0.00025 0.00033 -0.00184
Mg2 -0.00007 0.00172 -0.00096
Mg3 -0.00029 -0.00121 -0.00054
Mg4 -0.00032 -0.00045 -0.00085
Mg5 -0.00039 -0.00307 0.00225
Mg6 0.00014 -0.00033 0.00047
Te1 0.00065 0.00213 0.00511
Te2 0.02382 0.00027 0.01599
I1 0.00060 0.00046 0.00088
I2 -0.00042 -0.00056 0.00081
I3 0.00033 -0.00401 -0.00034
I4 -0.00055 -0.00045 -0.00035
I5 -0.00101 0.00100 0.00290
I6 0.01349 0.00317 0.00191
I7 0.00069 0.00139 -0.00043
I8 -0.05352 0.00658 -0.02059
I9 0.00006 0.00018 0.00024
I10 -0.00123 -0.00018 -0.00039
I11 -0.00042 -0.00290 -0.00137
I12 0.00068 -0.00233 -0.00204
I13 0.00049 -0.00086 0.00175
I14 0.00686 0.00108 -0.00242
I15 0.00834 -0.00293 -0.00071
I16 0.00036 0.00007 -0.00015
I17 0.00069 0.00122 0.00062
I18 -0.00017 -0.00048 0.00085
I19 -0.00041 0.00009 -0.00060
I20 0.00134 0.00007 -0.00022

I8 moved by -0.01500 0.00000 0.00001; energy -176083.330120
Mg1 -0.00007 -0.00024 -0.00036
Mg2 0.00012 0.00030 0.00053
Mg3 0.00024 -0.00081 0.00094
Mg4 0.00033 0.00045 0.00084
Mg5 0.00030 0.00324 -0.00206
Mg6 -0.00033 0.00024 0.00170
Te1 -0.00106 -0.00039 -0.00287
Te2 -0.02211 -0.00226 -0.01727
I1 0.00046 0.00061 0.00041
I2 -0.00032 0.00019 -0.00027
I3 -0.00045 -0.00206 0.00174
I4 -0.00050 -0.00062 -0.00092
I5 0.00015 0.00374 0.00030
I6 -0.01515 -0.00036 0.00017
I7 0.00031 -0.00055 0.00108
I8 0.05368 -0.00540 0.01911
I9 -0.00027 -0.00032 -0.00084
I10 -0.00033 -0.00096 0.00047
I11 0.00232 0.00007 -0.00050
I12 0.00015 -0.00243 -0.00118
I13 -0.00029 0.00101 -0.00114
I14 -0.00672 0.00489 0.00103
I15 -0.00940 0.00226 0.00005
I16 0.00038 0.00030 -0.00035
I17 0.00001 -0.00023 -0.00163
I18 -0.00052 -0.00052 0.00018
I19 -0.00040 -0.00001 -0.00103
I20 -0.00051 -0.00015 0.00184

I8 moved by 0.00490 0.01418 -0.00002; energy -176083.330313
Mg1 0.00013 0.00019 -0.00144
Mg2 -0.00011 0.00143 -0.00043
Mg3 -0.00009 -0.00106 0.00007
Mg4 0.00019 -0.00035 -0.00038
Mg5 -0.00369 0.00877 0.00795
Mg6 -0.00015 -0.00026 0.00082
Te1 -0.00262 0.00033 0.00171
Te2 0.01196 0.00480 0.00793
I1 0.00052 0.00039 0.00073
I2 -0.00041 -0.00031 0.00045
I3 0.00005 -0.00326 0.00082
I4 -0.00056 -0.00060 -0.00061
I5 -0.00251 0.00258 -0.00046
I6 0.00206 0.00072 0.00110
I7 0.00309 0.00191 0.00314
I8 -0.01091 -0.02771 -0.01749
I9 -0.00005 0.00003 -0.00014
I10 -0.00055 -0.00046 0.00029
I11 0.00191 0.00675 -0.00087
I12 0.00121 0.00053 -0.00294
I13 -0.00013 0.00022 0.00016
I14 -0.00118 0.00419 -0.00151
I15 0.00070 0.00015 0.00010
I16 0.00037 0.00010 -0.00032
I17 0.00087 0.00124 0.00062
I18 -0.00033 -0.00049 0.00059
I19 -0.00036 0.00018 -0.00061
I20 0.00059 -0.00001 0.00069

I8 moved by -0.00490 -0.01418 0.00002; energy -176083.330290
Mg1 0.00005 -0.00012 -0.00074
Mg2 0.00016 0.00059 0.00002
Mg3 0.00004 -0.00096 0.00035
Mg4 -0.00019 0.00034 0.00038
Mg5 0.00343 -0.00852 -0.00764
Mg6 -0.00003 0.00018 0.00136
Te1 0.00222 0.00142 0.00051
Te2 -0.01163 -0.00670 -0.01024
I1 0.00053 0.00068 0.00055
I2 -0.00033 -0.00005 0.00007
I3 -0.00017 -0.00282 0.00059
I4 -0.00049 -0.00048 -0.00067
I5 0.00170 0.00219 0.00369
I6 -0.00396 0.00205 0.00073
I7 -0.00207 -0.00107 -0.00238
I8 0.01277 0.02864 0.01709
I9 -0.00015 -0.00017 -0.00047
I10 -0.00100 -0.00069 -0.00020
I11 -0.00002 -0.00927 -0.00099
I12 -0.00040 -0.00542 -0.00023
I13 0.00033 -0.00008 0.00044
I14 0.00126 0.00188 0.00010
I15 -0.00161 -0.00097 -0.00077
I16 0.00037 0.00027 -0.00021
I17 -0.00019 -0.00026 -0.00168
I18 -0.00037 -0.00050 0.00043
I19 -0.00046 -0.00010 -0.00102
I20 0.00022 -0.00006 0.00095

I8 moved by 0.00250 0.00431 0.01415; energy -176083.330072
Mg1 -0.00008 0.00046 -0.00187
Mg2 -0.00005 0.00155 -0.00084
Mg3 -0.00008 -0.00131 -0.00050
Mg4 0.00037 -0.00020 -0.00086
Mg5 -0.00631 0.01165 0.01493
Mg6 -0.00013 -0.00052 0.00029
Te1 -0.00146 0.00040 0.00583
Te2 0.02403 0.00394 0.02671
I1 0.00059 0.00046 0.00083
I2 -0.00039 -0.00041 0.00063
I3 0.00027 -0.00367 -0.00024
I4 -0.00067 -0.00049 -0.00025
I5 0.00066 0.00043 0.00397
I6 0.00179 0.00140 0.00837
I7 0.00483 0.00361 0.00382
I8 -0.02557 -0.01870 -0.05506
I9 0.00005 0.00026 0.00028
I10 -0.00115 -0.00013 -0.00031
I11 0.00073 0.00072 -0.00193
I12 0.00129 -0.00135 -0.00346
I13 0.00058 -0.00092 0.00173
I14 -0.00085 0.00234 -0.00416
I15 0.00151 -0.00104 -0.00257
I16 0.00040 0.00011 -0.00021
I17 0.00124 0.00191 0.00168
I18 -0.00024 -0.00071 0.00100
I19 -0.00032 0.00015 -0.00051
I20 -0.00107 0.00007 0.00272

I8 moved by -0.00250 -0.00431 -0.01415; energy -176083.330071
Mg1 0.00026 -0.00039 -0.00030
Mg2 0.00010 0.00046 0.00043
Mg3 0.00003 -0.00070 0.00091
Mg4 -0.00038 0.00019 0.00087
Mg5 0.00588 -0.01096 -0.01447
Mg6 -0.00005 0.00045 0.00190
Te1 0.00107 0.00137 -0.00355
Te2 -0.02257 -0.00587 -0.02840
I1 0.00047 0.00062 0.00045
I2 -0.00034 0.00004 -0.00011
I3 -0.00038 -0.00241 0.00164
I4 -0.00039 -0.00059 -0.00103
I5 -0.00146 0.00429 -0.00071
I6 -0.00363 0.00137 -0.00639
I7 -0.00374 -0.00268 -0.00295
I8 0.02634 0.01932 0.05378
I9 -0.00025 -0.00041 -0.00090
I10 -0.00041 -0.00102 0.00041
I11 0.00115 -0.00352 0.00006
I12 -0.00048 -0.00338 0.00027
I13 -0.00040 0.00110 -0.00116
I14 0.00092 0.00373 0.00274
I15 -0.00247 0.00018 0.00188
I16 0.00034 0.00025 -0.00031
I17 -0.00059 -0.00098 -0.00279
I18 -0.00046 -0.00028 0.00002
I19 -0.00050 -0.00007 -0.00112
I20 0.00194 -0.00014 -0.00114

I9 moved by 0.01500 0.00000 -0.00001; energy -176083.330162
Mg1 0.00004 0.00013 -0.00179
Mg2 0.00001 0.00095 -0.00087
Mg3 0.00440 -0.00478 0.00502
Mg4 0.00441 0.00378 0.00472
Mg5 0.00005 -0.00010 0.00005
Mg6 0.00942 -0.00011 -0.00638
Te1 -0.00029 0.00057 0.00120
Te2 -0.00032 -0.00044 -0.00110
I1 0.00053 0.00030 0.00067
I2 -0.00025 -0.00019 0.00011
I3 -0.00008 -0.00306 0.00073
I4 0.01141 -0.00058 -0.00050
I5 -0.00045 0.00240 0.00166
I6 -0.00048 0.00175 0.00155
I7 0.00187 0.00040 -0.00172
I8 0.00094 0.00057 0.00009
I9 -0.04881 -0.00003 0.00000
I10 -0.00040 -0.00095 0.00061
I11 0.00095 -0.00135 -0.00094
I12 0.00031 -0.00225 -0.00169
I13 0.00010 0.00030 0.00033
I14 0.00027 0.00297 -0.00081
I15 -0.00051 -0.00044 -0.00044
I16 0.00030 0.00299 -0.00340
I17 0.00516 0.00047 0.00559
I18 -0.00021 -0.00050 0.00037
I19 0.01134 0.00022 -0.00069
I20 0.00030 -0.00300 -0.00233

I9 moved by -0.01500 0.00000 0.00001; energy -176083.330162
Mg1 0.00014 -0.00006 -0.00041
Mg2 0.00004 0.00108 0.00044
Mg3 -0.00442 0.00255 -0.00445
Mg4 -0.00438 -0.00356 -0.00456
Mg5 -0.00005 0.00010 -0.00005
Mg6 -0.01050 0.00004 0.00930
Te1 -0.00013 0.00120 0.00107
Te2 0.00075 -0.00133 -0.00116
I1 0.00053 0.00077 0.00061
I2 -0.00048 -0.00014 0.00042
I3 -0.00002 -0.00303 0.00067
I4 -0.01247 -0.00070 -0.00075
I5 -0.00037 0.00237 0.00153
I6 -0.00144 0.00101 0.00029
I7 -0.00084 0.00044 0.00236
I8 0.00062 0.00057 -0.00018
I9 0.04932 -0.00011 -0.00165
I10 -0.00117 -0.00019 -0.00053
I11 0.00095 -0.00141 -0.00091
I12 0.00052 -0.00252 -0.00151
I13 0.00011 -0.00016 0.00028
I14 -0.00016 0.00312 -0.00059
I15 -0.00050 -0.00040 -0.00024
I16 0.00047 -0.00261 0.00287
I17 -0.00444 0.00053 -0.00653
I18 -0.00047 -0.00053 0.00065
I19 -0.01216 0.00007 -0.00092
I20 0.00055 0.00291 0.00395

I9 moved by 0.00490 0.01418 -0.00002; energy -176083.330160
Mg1 0.00151 -0.00247 -0.00089
Mg2 -0.00139 -0.00150 -0.00079
Mg3 -0.00235 0.00682 -0.00407
Mg4 0.00551 0.01085 0.00786
Mg5 -0.00006 0.00005 -0.00004
Mg6 0.00311 0.00403 -0.00142
Te1 0.00068 0.00071 0.00153
Te2 -0.00088 -0.00044 -0.00159
I1 0.00030 0.00113 0.00059
I2 -0.00026 0.00801 -0.00033
I3 -0.00016 -0.00312 0.00071
I4 0.00328 0.00286 -0.00118
I5 -0.00033 0.00225 0.00165
I6 0.00004 0.00192 0.00214
I7 0.00098 0.00014 -0.00037
I8 0.00107 0.00059 0.00028
I9 -0.01639 -0.04645 -0.00078
I10 -0.00154 -0.00024 -0.00076
I11 0.00068 -0.00143 -0.00112
I12 0.00031 -0.00214 -0.00172
I13 0.00032 0.00081 0.00038
I14 0.00028 0.00303 -0.00061
I15 -0.00052 -0.00044 -0.00032
I16 0.00305 0.00376 -0.00667
I17 0.00190 -0.00173 0.00149
I18 -0.00036 0.00762 0.00097
I19 0.00363 0.00346 -0.00022
I20 -0.00241 0.00190 0.00527

I9 moved by -0.00490 -0.01418 0.00002; energy -176083.330166
Mg1 -0.00133 0.00255 -0.00132
Mg2 0.00143 0.00350 0.00036
Mg3 0.00257 -0.00911 0.00478
Mg4 -0.00504 -0.01010 -0.00713
Mg5 0.00006 -0.00005 0.00004
Mg6 -0.00334 -0.00404 0.00364
Te1 -0.00110 0.00106 0.00075
Te2 0.00131 -0.00133 -0.00066
I1 0.00076 -0.00005 0.00069
I2 -0.00047 -0.00860 0.00086
I3 0.00006 -0.00298 0.00069
I4 -0.00449 -0.00396 -0.00009
I5 -0.00049 0.00252 0.00155
I6 -0.00197 0.00083 -0.00031
I7 0.00003 0.00069 0.00105
I8 0.00049 0.00055 -0.00037
I9 0.01562 0.04586 -0.00091
I10 -0.00003 -0.00090 0.00085
I11 0.00122 -0.00133 -0.00074
I12 0.00052 -0.00263 -0.00148
I13 -0.00012 -0.00066 0.00023
I14 -0.00017 0.00306 -0.00079
I15 -0.00049 -0.00041 -0.00036
I16 -0.00234 -0.00340 0.00622
I17 -0.00124 0.00270 -0.00254
I18 -0.00034 -0.00840 0.00005
I19 -0.00431 -0.00337 -0.00141
I20 0.00320 -0.00201 -0.00363

I9 moved by 0.00250 0.00431 0.01415; energy -176083.330087
Mg1 0.00105 -0.00122 0.00133
Mg2 0.00009 0.00072 0.00193
Mg3 0.00499 -0.00846 0.01145
Mg4 0.00746 0.01342 0.01504
Mg5 -0.00002 -0.00007 -0.00023
Mg6 -0.01019 0.00125 0.01269
Te1 -0.00053 0.00165 -0.00006
Te2 -0.00098 -0.00147 -0.00268
I1 0.00049 0.00067 -0.00010
I2 -0.00047 0.00302 -0.00113
I3 -0.00018 -0.00294 0.00076
I4 0.00153 0.00099 -0.00274
I5 -0.00046 0.00222 0.00166
I6 0.00072 0.00217 0.00273
I7 -0.00135 0.00031 0.00266
I8 0.00138 0.00057 0.00056
I9 -0.00772 -0.01471 -0.05658
I10 0.00036 -0.00109 0.00122
I11 0.00138 -0.00129 -0.00067
I12 0.00003 -0.00297 -0.00122
I13 0.00020 0.00037 -0.00036
I14 -0.00009 0.00362 -0.00029
I15 -0.00054 -0.00040 -0.00022
I16 -0.00181 -0.00385 0.00334
I17 0.00696 -0.00021 0.00630
I18 -0.00046 0.00119 -0.00056
I19 0.00167 0.00055 -0.00257
I20 -0.00350 0.00598 0.00774

I9 moved by -0.00250 -0.00431 -0.01415; energy -176083.330102
Mg1 -0.00088 0.00131 -0.00350
Mg2 -0.00004 0.00129 -0.00234
Mg3 -0.00492 0.00616 -0.01098
Mg4 -0.00691 -0.01247 -0.01445
Mg5 0.00002 0.00007 0.00022
Mg6 0.00971 -0.00135 -0.01045
Te1 0.00013 0.00009 0.00234
Te2 0.00145 -0.00028 0.00043
I1 0.00056 0.00041 0.00137
I2 -0.00026 -0.00337 0.00167
I3 0.00007 -0.00314 0.00064
I4 -0.00261 -0.00203 0.00148
I5 -0.00036 0.00255 0.00155
I6 -0.00269 0.00055 -0.00095
I7 0.00242 0.00054 -0.00203
I8 0.00016 0.00058 -0.00067
I9 0.00713 0.01391 0.05506
I10 -0.00195 -0.00003 -0.00115
I11 0.00051 -0.00147 -0.00120
I12 0.00080 -0.00178 -0.00200
I13 0.00000 -0.00023 0.00097
I14 0.00020 0.00245 -0.00113
I15 -0.00048 -0.00044 -0.00047
I16 0.00253 0.00418 -0.00385
I17 -0.00612 0.00118 -0.00716
I18 -0.00023 -0.00222 0.00158
I19 -0.00248 -0.00052 0.00093
I20 0.00423 -0.00593 -0.00595

I17 moved by 0.01500 0.00000 -0.00001; energy -176083.330184
Mg1 0.00005 -0.00008 -0.00177
Mg2 -0.00003 0.00110 -0.00090
Mg3 0.00403 0.00204 0.00446
Mg4 0.00397 -0.00279 0.00406
Mg5 0.00005 0.00001 -0.00006
Mg6 0.00969 -0.00002 -0.00659
Te1 -0.00019 0.00114 0.00125
Te2 -0.00023 -0.00024 -0.00102
I1 0.00066 0.00066 0.00053
I2 -0.00036 0.00004 0.00028
I3 -0.00001 -0.00311 0.00054
I4 -0.00061 -0.00340 -0.00373
I5 -0.00031 0.00238 0.00127
I6 -0.00074 0.00139 0.00103
I7 0.00059 0.00015 0.00037
I8 0.00111 0.00102 0.00074
I9 0.00469 -0.00006 0.00573
I10 -0.00061 -0.00061 0.00015
I11 0.00099 -0.00139 -0.00090
I12 0.00010 -0.00273 -0.00127
I13 0.00023 0.00000 0.00017
I14 0.00067 0.00232 -0.00157
I15 -0.00052 -0.00044 -0.00031
I16 0.01225 0.00017 -0.00016
I17 -0.04651 0.00037 0.00013
I18 -0.00035 -0.00073 0.00054
I19 -0.00052 0.00283 -0.00385
I20 0.01194 -0.00002 0.00090

I17 moved by -0.01500 0.00000 0.00001; energy -176083.330177
Mg1 0.00014 0.00016 -0.00039
Mg2 0.00008 0.00092 0.00051
Mg3 -0.00411 -0.00427 -0.00419
Mg4 -0.00401 0.00299 -0.00421
Mg5 -0.00005 -0.00001 0.00005
Mg6 -0.00899 -0.00006 0.00805
Te1 -0.00022 0.00063 0.00106
Te2 0.00066 -0.00153 -0.00121
I1 0.00039 0.00046 0.00073
I2 -0.00038 -0.00040 0.00024
I3 -0.00009 -0.00299 0.00086
I4 -0.00048 0.00234 0.00246
I5 -0.00051 0.00240 0.00193
I6 -0.00118 0.00137 0.00082
I7 0.00043 0.00069 0.00031
I8 0.00044 0.00013 -0.00081
I9 -0.00491 -0.00008 -0.00642
I10 -0.00096 -0.00053 -0.00005
I11 0.00091 -0.00137 -0.00095
I12 0.00071 -0.00203 -0.00192
I13 -0.00003 0.00011 0.00043
I14 -0.00057 0.00377 0.00020
I15 -0.00049 -0.00040 -0.00036
I16 -0.01151 -0.00001 -0.00040
I17 0.04654 0.00062 -0.00012
I18 -0.00035 -0.00027 0.00047
I19 -0.00033 -0.00278 0.00223
I20 -0.01113 0.00015 0.00069

I17 moved by 0.00490 0.01418 -0.00002; energy -176083.330184
Mg1 -0.00135 -0.00250 -0.00168
Mg2 0.00146 -0.00145 -0.00006
Mg3 0.00462 0.00869 0.00696
Mg4 -0.00209 0.00753 -0.00414
Mg5 0.00003 -0.00003 -0.00007
Mg6 0.00286 0.00398 -0.00125
Te1 -0.00075 0.00057 0.00160
Te2 -0.00050 -0.00039 -0.00163
I1 0.00050 0.00829 0.00133
I2 -0.00014 0.00054 0.00035
I3 -0.00003 -0.00313 0.00048
I4 -0.00320 0.00115 0.00351
I5 -0.00039 0.00230 0.00169
I6 -0.00071 0.00133 0.00124
I7 0.00072 0.00057 0.00029
I8 0.00158 0.00123 0.00139
I9 0.00145 -0.00227 0.00167
I10 -0.00071 -0.00058 -0.00014
I11 0.00104 -0.00144 -0.00094
I12 0.00055 -0.00137 -0.00265
I13 0.00015 0.00817 -0.00047
I14 0.00015 0.00283 -0.00078
I15 -0.00052 -0.00051 -0.00038
I16 0.00430 0.00359 0.00038
I17 -0.01472 -0.04417 -0.00030
I18 -0.00056 0.00009 0.00043
I19 0.00221 0.00361 -0.00703
I20 0.00404 0.00335 0.00020

I17 moved by -0.00490 -0.01418 0.00002; energy -176083.330164
Mg1 0.00154 0.00260 -0.00048
Mg2 -0.00141 0.00346 -0.00033
Mg3 -0.00511 -0.01144 -0.00726
Mg4 0.00185 -0.00728 0.00385
Mg5 -0.00003 0.00003 0.00007
Mg6 -0.00299 -0.00412 0.00339
Te1 0.00033 0.00121 0.00067
Te2 0.00093 -0.00138 -0.00063
I1 0.00056 -0.00743 -0.00007
I2 -0.00060 -0.00091 0.00017
I3 -0.00008 -0.00296 0.00092
I4 0.00216 -0.00219 -0.00480
I5 -0.00044 0.00247 0.00151
I6 -0.00119 0.00143 0.00063
I7 0.00030 0.00027 0.00040
I8 -0.00001 -0.00008 -0.00145
I9 -0.00162 0.00214 -0.00225
I10 -0.00085 -0.00056 0.00024
I11 0.00086 -0.00131 -0.00092
I12 0.00028 -0.00341 -0.00053
I13 0.00005 -0.00781 0.00107
I14 -0.00004 0.00327 -0.00062
I15 -0.00050 -0.00033 -0.00031
I16 -0.00370 -0.00325 -0.00090
I17 0.01595 0.04561 0.00032
I18 -0.00013 -0.00109 0.00058
I19 -0.00300 -0.00353 0.00532
I20 -0.00308 -0.00340 0.00143

I17 moved by 0.00250 0.00431 0.01415; energy -176083.330106
Mg1 0.00018 -0.00016 0.00100
Mg2 0.00104 -0.00021 0.00217
Mg3 0.00643 0.01083 0.01445
Mg4 0.00443 -0.00643 0.01080
Mg5 0.00025 -0.00019 -0.00029
Mg6 -0.00941 0.00114 0.01241
Te1 0.00040 0.00131 0.00012
Te2 -0.00085 -0.00140 -0.00266
I1 0.00042 0.00247 -0.00030
I2 -0.00027 0.00011 -0.00039
I3 -0.00015 -0.00284 0.00089
I4 -0.00432 0.00509 0.00590
I5 -0.00064 0.00220 0.00208
I6 -0.00030 0.00129 0.00149
I7 0.00025 0.00046 0.00081
I8 0.00213 0.00162 0.00229
I9 0.00634 -0.00070 0.00633
I10 -0.00042 -0.00061 0.00044
I11 0.00107 -0.00131 -0.00085
I12 -0.00012 -0.00366 -0.00030
I13 -0.00001 0.00299 -0.00115
I14 -0.00067 0.00408 0.00022
I15 -0.00052 -0.00040 -0.00030
I16 0.00250 0.00067 -0.00225
I17 -0.00718 -0.01327 -0.05416
I18 -0.00038 -0.00042 -0.00017
I19 -0.00260 -0.00398 0.00268
I20 0.00240 0.00131 -0.00130

I17 moved by -0.00250 -0.00431 -0.01415; energy -176083.330108
Mg1 0.00000 0.00024 -0.00319
Mg2 -0.00098 0.00222 -0.00259
Mg3 -0.00702 -0.01379 -0.01465
Mg4 -0.00456 0.00671 -0.01087
Mg5 -0.00025 0.00018 0.00029
Mg6 0.00952 -0.00119 -0.01029
Te1 -0.00079 0.00046 0.00214
Te2 0.00125 -0.00038 0.00038
I1 0.00064 -0.00136 0.00159
I2 -0.00047 -0.00047 0.00092
I3 0.00004 -0.00324 0.00051
I4 0.00335 -0.00628 -0.00733
I5 -0.00019 0.00256 0.00113
I6 -0.00159 0.00147 0.00038
I7 0.00075 0.00039 -0.00010
I8 -0.00052 -0.00042 -0.00230
I9 -0.00669 0.00057 -0.00710
I10 -0.00114 -0.00054 -0.00034
I11 0.00083 -0.00145 -0.00102
I12 0.00092 -0.00113 -0.00288
I13 0.00020 -0.00286 0.00174
I14 0.00076 0.00203 -0.00160
I15 -0.00049 -0.00044 -0.00039
I16 -0.00176 -0.00027 0.00172
I17 0.00823 0.01489 0.05409
I18 -0.00031 -0.00058 0.00120
I19 0.00180 0.00409 -0.00433
I20 -0.00156 -0.00142 0.00291

I19 moved by 0.01500 0.00000 -0.00001; energy -176083.330154
Mg1 0.00450 0.00377 0.00367
Mg2 -0.00001 0.00111 -0.00086
Mg3 -0.00005 -0.00115 -0.00045
Mg4 0.01028 -0.00001 -0.00794
Mg5 -0.00015 0.00012 0.00000
Mg6 0.00434 -0.00370 0.00600
Te1 0.00008 0.00052 0.00126
Te2 0.00043 -0.00103 -0.00143
I1 0.00054 0.00078 0.00067
I2 -0.00025 -0.00008 0.00014
I3 0.00007 -0.00356 0.00173
I4 -0.00044 -0.00059 -0.00077
I5 -0.00047 0.00234 0.00161
I6 -0.00093 0.00140 0.00099
I7 0.00077 0.00103 0.00109
I8 0.00078 0.00063 0.00003
I9 0.01165 -0.00004 -0.00022
I10 0.00016 -0.00070 -0.00170
I11 0.00092 -0.00135 -0.00104
I12 0.00052 -0.00224 -0.00167
I13 -0.00001 -0.00287 -0.00288
I14 -0.00006 0.00308 -0.00041
I15 -0.00053 -0.00040 -0.00028
I16 0.00037 -0.00006 -0.00021
I17 0.00027 0.00329 -0.00368
I18 0.01118 -0.00062 0.00065
I19 -0.04963 0.00025 -0.00157
I20 0.00568 0.00006 0.00725

I19 moved by -0.01500 0.00000 0.00001; energy -176083.330162
Mg1 -0.00428 -0.00347 -0.00569
Mg2 0.00006 0.00090 0.00043
Mg3 -0.00001 -0.00086 0.00085
Mg4 -0.01122 0.00001 0.00871
Mg5 0.00015 -0.00012 0.00001
Mg6 -0.00448 0.00341 -0.00366
Te1 -0.00051 0.00125 0.00099
Te2 -0.00001 -0.00073 -0.00086
I1 0.00052 0.00029 0.00062
I2 -0.00048 -0.00033 0.00039
I3 -0.00017 -0.00253 -0.00034
I4 -0.00061 -0.00045 -0.00050
I5 -0.00036 0.00242 0.00158
I6 -0.00097 0.00136 0.00086
I7 0.00024 -0.00020 -0.00041
I8 0.00078 0.00051 -0.00013
I9 -0.01185 -0.00031 -0.00038
I10 -0.00169 -0.00045 0.00175
I11 0.00099 -0.00141 -0.00082
I12 0.00031 -0.00254 -0.00154
I13 0.00025 0.00300 0.00349
I14 0.00016 0.00301 -0.00100
I15 -0.00048 -0.00045 -0.00042
I16 0.00037 0.00043 -0.00030
I17 0.00046 -0.00229 0.00266
I18 -0.01188 -0.00017 0.00039
I19 0.04955 -0.00018 -0.00116
I20 -0.00484 -0.00013 -0.00552

I19 moved by 0.00490 0.01418 -0.00002; energy -176083.330152
Mg1 0.00577 0.01121 0.00705
Mg2 0.00147 -0.00148 0.00004
Mg3 -0.00146 -0.00350 -0.00034
Mg4 0.00339 0.00402 -0.00257
Mg5 -0.00030 0.00018 -0.00015
Mg6 -0.00245 0.00820 -0.00344
Te1 -0.00066 0.00110 0.00129
Te2 0.00046 -0.00090 -0.00139
I1 0.00076 0.00128 0.00066
I2 -0.00045 0.00775 0.00074
I3 -0.00040 -0.00258 -0.00066
I4 -0.00045 0.00781 -0.00142
I5 -0.00041 0.00232 0.00178
I6 -0.00090 0.00126 0.00093
I7 0.00106 0.00133 0.00178
I8 0.00082 0.00071 0.00004
I9 0.00374 0.00335 -0.00078
I10 -0.00038 -0.00063 -0.00043
I11 0.00106 -0.00149 -0.00095
I12 0.00065 -0.00225 -0.00167
I13 -0.00274 0.00202 0.00483
I14 -0.00005 0.00295 -0.00044
I15 -0.00057 -0.00051 -0.00028
I16 0.00017 0.00075 -0.00031
I17 0.00296 0.00406 -0.00684
I18 0.00341 0.00284 0.00091
I19 -0.01672 -0.04749 -0.00135
I20 0.00219 -0.00232 0.00299

I19 moved by -0.00490 -0.01418 0.00002; energy -176083.330158
Mg1 -0.00511 -0.01036 -0.00849
Mg2 -0.00142 0.00351 -0.00048
Mg3 0.00140 0.00146 0.00074
Mg4 -0.00343 -0.00395 0.00261
Mg5 0.00030 -0.00018 0.00016
Mg6 0.00254 -0.00854 0.00592
Te1 0.00023 0.00068 0.00098
Te2 -0.00003 -0.00086 -0.00087
I1 0.00030 -0.00020 0.00062
I2 -0.00030 -0.00790 -0.00021
I3 0.00029 -0.00352 0.00204
I4 -0.00060 -0.00911 0.00016
I5 -0.00042 0.00245 0.00142
I6 -0.00101 0.00149 0.00092
I7 -0.00006 -0.00051 -0.00113
I8 0.00073 0.00043 -0.00013
I9 -0.00409 -0.00352 0.00018
I10 -0.00119 -0.00052 0.00052
I11 0.00084 -0.00127 -0.00091
I12 0.00017 -0.00252 -0.00153
I13 0.00292 -0.00191 -0.00420
I14 0.00016 0.00314 -0.00097
I15 -0.00045 -0.00034 -0.00041
I16 0.00057 -0.00039 -0.00021
I17 -0.00228 -0.00307 0.00589
I18 -0.00398 -0.00382 0.00012
I19 0.01532 0.04711 -0.00134
I20 -0.00141 0.00222 -0.00139

I19 moved by 0.00250 0.00431 0.01415; energy -176083.330062
Mg1 0.00799 0.01413 0.01442
Mg2 0.00099 -0.00019 0.00225
Mg3 0.00002 -0.00137 0.00239
Mg4 -0.01100 0.00131 0.01215
Mg5 -0.00025 -0.00020 -0.00038
Mg6 0.00529 -0.00797 0.01288
Te1 -0.00020 0.00048 -0.00046
Te2 0.00054 -0.00141 -0.00244
I1 0.00063 0.00085 -0.00009
I2 -0.00049 0.00147 -0.00075
I3 0.00029 -0.00371 0.00301
I4 -0.00062 0.00273 -0.00213
I5 -0.00053 0.00222 0.00182
I6 -0.00071 0.00133 0.00106
I7 0.00114 0.00191 0.00256
I8 0.00100 0.00075 0.00021
I9 0.00198 0.00154 -0.00237
I10 -0.00155 -0.00038 0.00180
I11 0.00131 -0.00142 -0.00061
I12 0.00015 -0.00268 -0.00128
I13 -0.00376 0.00600 0.00725
I14 -0.00014 0.00348 -0.00023
I15 -0.00066 -0.00029 0.00004
I16 0.00032 0.00030 -0.00099
I17 -0.00173 -0.00342 0.00294
I18 0.00165 -0.00017 -0.00128
I19 -0.00903 -0.01467 -0.05939
I20 0.00741 -0.00062 0.00764

I19 moved by -0.00250 -0.00431 -0.01415; energy -176083.330092
Mg1 -0.00726 -0.01309 -0.01602
Mg2 -0.00094 0.00222 -0.00266
Mg3 -0.00007 -0.00066 -0.00197
Mg4 0.01071 -0.00134 -0.01211
Mg5 0.00026 0.00021 0.00038
Mg6 -0.00534 0.00761 -0.01066
Te1 -0.00023 0.00130 0.00275
Te2 -0.00013 -0.00033 0.00018
I1 0.00042 0.00022 0.00136
I2 -0.00025 -0.00188 0.00126
I3 -0.00041 -0.00235 -0.00167
I4 -0.00043 -0.00379 0.00087
I5 -0.00029 0.00254 0.00139
I6 -0.00119 0.00143 0.00080
I7 -0.00016 -0.00114 -0.00197
I8 0.00056 0.00038 -0.00031
I9 -0.00220 -0.00166 0.00179
I10 0.00002 -0.00076 -0.00175
I11 0.00059 -0.00134 -0.00126
I12 0.00068 -0.00208 -0.00193
I13 0.00388 -0.00573 -0.00648
I14 0.00026 0.00260 -0.00118
I15 -0.00036 -0.00056 -0.00073
I16 0.00042 0.00007 0.00047
I17 0.00241 0.00437 -0.00394
I18 -0.00235 -0.00086 0.00231
I19 0.00784 0.01409 0.05692
I20 -0.00644 0.00053 -0.00585
```

The force constants are Φ(iα, jβ) = −ΔF(jβ)/Δu(iα), with the forces at rest taken off. In the first cell the force on Mg1 changes by -0.05040 eV/Å along its shift, so its spring that way is 0.05040/0.015 = 3.360 eV/Å² from this one sense. The two senses are averaged, and symmetry supplies the other atoms.

An exact Φ is symmetric, and each row sums to zero over the atoms, since moving the whole crystal costs nothing. The raw one is asymmetric by 0.00022 eV/Å² in root mean square and 0.003 at most, and its sums miss zero by up to 0.0012. Both faults were taken out. That repair, weighted by the masses and applied to a mode's eigenvector, measures the mode's noise, which is taken as no less than the root-mean-square asymmetry divided by the mode's mean mass, weighted by the squared displacements. For the lowest mode its size is 9.63e-06 eV/Å²/amu, which is worth 521.47 × √9.63e-06 = 1.6 cm⁻¹. A mode whose frequency is under its own noise can't be told from zero.

Each site's own block of Φ gives the springs that hold it when all other atoms stand still, and the frequencies at which it would rattle alone:

| Site | Atoms | Principal springs (eV/Å²) | Lone frequencies (cm⁻¹) |
| --- | --- | --- | --- |
| Mg1 | 2 | 3.27 3.41 3.62 | 191 195 201 |
| Mg2 | 2 | 3.25 3.37 3.56 | 191 194 200 |
| Mg4 | 1 | 3.19 3.49 3.53 | 189 197 199 |
| Mg5 | 1 | 2.86 3.20 3.96 | 179 189 210 |
| Te1 | 2 | 6.88 7.86 9.07 | 121 129 139 |
| I1 | 2 | 3.30 3.37 4.10 | 84 85 94 |
| I2 | 2 | 3.12 3.17 3.79 | 82 82 90 |
| I3 | 2 | 1.08 1.22 7.50 | 48 51 127 |
| I5 | 2 | 1.08 1.21 7.51 | 48 51 127 |
| I6 | 2 | 1.30 2.95 4.83 | 53 80 102 |
| I7 | 2 | 2.62 2.84 3.68 | 75 78 89 |
| I8 | 2 | 1.30 2.96 4.83 | 53 80 102 |
| I9 | 2 | 3.26 3.27 3.95 | 84 84 92 |
| I17 | 2 | 3.10 3.16 3.82 | 82 82 90 |
| I19 | 2 | 3.30 3.35 4.11 | 84 85 94 |

### The modes

Dividing Φ by the square roots of the two masses gives the dynamical matrix, whose eigenvalues are the squared frequencies. Three are the crystal's rigid translations, which leaves 81 optical modes. The matrix was first split by the point group's representations, so that each mode has a label however close two frequencies lie. By symmetry the optical modes are 39Ag, allowed in Raman spectra alone; 42Au, allowed in infrared spectra alone.

For the highest mode the eigenvalue is 0.2759 eV/Å²/amu, and 521.47 × √0.2759 = 273.9 cm⁻¹. These are transverse frequencies, without the field of a long polar wave. The number of atoms that take part is the inverse of the sum of the squares of their shares of the kinetic energy.

| Mode | cm⁻¹ | THz | Symmetry | Allowed in | Atoms taking part | Kinetic energy and motion |
| --- | --- | --- | --- | --- | --- | --- |
| 1 | 16.8 | 0.50 | Au | infrared | 23.7 | I 87% |
| 2 | 17.6 | 0.53 | Au | infrared | 24.0 | I 87% |
| 3 | 30.7 | 0.92 | Ag | Raman | 9.8 | I 92% |
| 4 | 35.8 | 1.07 | Au | infrared | 7.8 | I 95% |
| 5 | 36.4 | 1.09 | Au | infrared | 19.5 | I 90% |
| 6 | 37.0 | 1.11 | Ag | Raman | 8.9 | I 87% |
| 7 | 40.2 | 1.21 | Au | infrared | 5.6 | I 99% |
| 8 | 42.6 | 1.28 | Ag | Raman | 5.4 | I 99% |
| 9 | 43.2 | 1.30 | Ag | Raman | 9.9 | I 92% |
| 10 | 44.3 | 1.33 | Au | infrared | 11.3 | I 95% |
| 11 | 46.0 | 1.38 | Ag | Raman | 14.1 | I 89% |
| 12 | 46.7 | 1.40 | Au | infrared | 13.1 | I 91% |
| 13 | 51.0 | 1.53 | Ag | Raman | 9.7 | I 85% |
| 14 | 53.1 | 1.59 | Au | infrared | 9.4 | I 97% |
| 15 | 53.9 | 1.62 | Ag | Raman | 9.9 | I 81%, Te 18% |
| 16 | 53.9 | 1.62 | Au | infrared | 10.4 | I 88% |
| 17 | 60.9 | 1.83 | Ag | Raman | 14.0 | I 95% |
| 18 | 62.3 | 1.87 | Ag | Raman | 6.0 | I 96% |
| 19 | 63.2 | 1.89 | Au | infrared | 7.7 | I 94% |
| 20 | 63.3 | 1.90 | Au | infrared | 19.8 | I 93% |
| 21 | 63.6 | 1.91 | Ag | Raman | 14.2 | I 87% |
| 22 | 63.9 | 1.92 | Au | infrared | 22.0 | I 91% |
| 23 | 64.8 | 1.94 | Ag | Raman | 10.5 | I 99% |
| 24 | 65.1 | 1.95 | Ag | Raman | 10.5 | I 99% |
| 25 | 65.7 | 1.97 | Ag | Raman | 14.6 | I 81%, Te 18% |
| 26 | 67.5 | 2.02 | Ag | Raman | 12.4 | I 96% |
| 27 | 68.3 | 2.05 | Au | infrared | 10.8 | I 84% |
| 28 | 69.5 | 2.08 | Ag | Raman | 10.3 | I 97% |
| 29 | 72.2 | 2.16 | Ag | Raman | 5.2 | I 99% |
| 30 | 74.0 | 2.22 | Au | infrared | 11.3 | I 95% |
| 31 | 74.3 | 2.23 | Au | infrared | 8.5 | I 96% |
| 32 | 74.5 | 2.23 | Ag | Raman | 9.2 | I 95% |
| 33 | 75.1 | 2.25 | Ag | Raman | 9.8 | I 98% |
| 34 | 75.1 | 2.25 | Au | infrared | 13.0 | I 85% |
| 35 | 76.7 | 2.30 | Au | infrared | 8.3 | I 96% |
| 36 | 77.3 | 2.32 | Ag | Raman | 7.5 | I 97% |
| 37 | 78.9 | 2.36 | Au | infrared | 15.1 | I 94% |
| 38 | 79.3 | 2.38 | Ag | Raman | 9.4 | I 90% |
| 39 | 79.8 | 2.39 | Au | infrared | 8.5 | I 97% |
| 40 | 80.3 | 2.41 | Ag | Raman | 8.8 | I 95% |
| 41 | 80.9 | 2.43 | Au | infrared | 13.4 | I 93% |
| 42 | 81.2 | 2.44 | Ag | Raman | 11.5 | I 96% |
| 43 | 87.9 | 2.63 | Au | infrared | 4.9 | I 78%, Te 22%; stretches Te–I |
| 44 | 89.0 | 2.67 | Ag | Raman | 11.0 | I 94% |
| 45 | 89.4 | 2.68 | Au | infrared | 11.6 | I 94% |
| 46 | 92.4 | 2.77 | Ag | Raman | 11.7 | I 94% |
| 47 | 92.7 | 2.78 | Au | infrared | 10.8 | I 93% |
| 48 | 95.6 | 2.87 | Ag | Raman | 9.6 | I 89% |
| 49 | 95.7 | 2.87 | Au | infrared | 6.9 | I 85%; stretches Te–I |
| 50 | 98.5 | 2.95 | Ag | Raman | 6.4 | I 100% |
| 51 | 103.2 | 3.09 | Ag | Raman | 10.1 | I 100% |
| 52 | 103.4 | 3.10 | Au | infrared | 9.5 | I 100% |
| 53 | 104.1 | 3.12 | Au | infrared | 8.5 | I 99% |
| 54 | 104.2 | 3.12 | Ag | Raman | 7.7 | I 99% |
| 55 | 108.1 | 3.24 | Au | infrared | 4.2 | I 98%; stretches Te–I |
| 56 | 108.6 | 3.26 | Ag | Raman | 12.3 | I 100% |
| 57 | 112.8 | 3.38 | Ag | Raman | 6.3 | I 98%; stretches Te–I |
| 58 | 120.8 | 3.62 | Au | infrared | 6.6 | Te 42%, I 39%, Mg 20%; stretches Te–I |
| 59 | 139.0 | 4.17 | Ag | Raman | 4.1 | Te 65%, I 35%; stretches Te–I |
| 60 | 160.1 | 4.80 | Au | infrared | 6.2 | I 59%, Te 40%; stretches Te–I |
| 61 | 163.0 | 4.89 | Ag | Raman | 5.4 | Te 50%, I 48%; stretches Te–I |
| 62 | 166.7 | 5.00 | Au | infrared | 3.3 | Mg 86%; stretches Mg–I |
| 63 | 167.4 | 5.02 | Ag | Raman | 4.2 | Mg 86%; stretches Mg–I |
| 64 | 168.7 | 5.06 | Au | infrared | 5.6 | Mg 89%; stretches Mg–I |
| 65 | 173.1 | 5.19 | Ag | Raman | 4.1 | Mg 87%; stretches Mg–I |
| 66 | 173.9 | 5.21 | Au | infrared | 5.9 | Mg 90%; stretches Mg–I |
| 67 | 174.3 | 5.23 | Au | infrared | 6.1 | Te 48%, I 35%, Mg 17%; stretches Te–I |
| 68 | 175.4 | 5.26 | Au | infrared | 5.6 | Mg 90%; stretches Mg–I |
| 69 | 179.7 | 5.39 | Ag | Raman | 5.4 | Te 53%, I 44%; stretches Te–I |
| 70 | 191.3 | 5.73 | Au | infrared | 4.1 | Mg 91%; stretches Mg–I |
| 71 | 191.7 | 5.75 | Ag | Raman | 3.9 | Mg 91%; stretches Mg–I |
| 72 | 195.6 | 5.86 | Au | infrared | 1.6 | Mg 92%; stretches Mg–I |
| 73 | 199.0 | 5.97 | Ag | Raman | 4.3 | Mg 88%; stretches Mg–I |
| 74 | 202.6 | 6.07 | Au | infrared | 5.0 | Mg 91%; stretches Mg–I |
| 75 | 204.3 | 6.12 | Au | infrared | 1.9 | Mg 72%, Te 18%; stretches Mg–I |
| 76 | 226.4 | 6.79 | Au | infrared | 2.2 | Mg 76%; stretches Mg–I |
| 77 | 230.1 | 6.90 | Ag | Raman | 4.3 | Mg 95%; stretches Mg–I |
| 78 | 230.9 | 6.92 | Au | infrared | 5.4 | Mg 93%; stretches Mg–I |
| 79 | 232.8 | 6.98 | Au | infrared | 4.4 | Mg 94%; stretches Mg–I |
| 80 | 235.0 | 7.04 | Ag | Raman | 4.2 | Mg 94%; stretches Mg–I |
| 81 | 273.9 | 8.21 | Au | infrared | 6.2 | Mg 90%; stretches Mg–I |

The eigenvectors of the lowest and highest modes follow, weighted by mass and of unit length, with one partner of any degenerate set:

| Atom | 17 cm⁻¹ (Au) | 18 cm⁻¹ (Au) | 31 cm⁻¹ (Ag) | 235 cm⁻¹ (Ag) | 274 cm⁻¹ (Au) |
| --- | --- | --- | --- | --- | --- |
| Mg1 | -0.096 -0.003 0.000 | 0.003 -0.098 -0.001 | -0.002 0.009 0.006 | -0.163 -0.517 -0.053 | -0.024 -0.016 -0.427 |
| Mg2 | -0.098 -0.002 0.001 | 0.002 -0.098 0.003 | -0.003 0.003 0.003 | 0.273 -0.309 0.059 | 0.008 0.030 -0.417 |
| Mg3 | -0.098 -0.002 0.001 | 0.002 -0.098 0.003 | 0.003 -0.003 -0.003 | -0.273 0.309 -0.059 | 0.008 0.030 -0.417 |
| Mg4 | -0.098 -0.005 -0.001 | 0.004 -0.097 -0.004 | 0.000 0.000 0.000 | 0.000 0.000 0.000 | 0.036 -0.032 -0.418 |
| Mg5 | 0.084 0.002 0.003 | -0.003 0.085 -0.001 | 0.000 0.000 0.000 | 0.000 0.000 0.000 | 0.014 0.000 0.082 |
| Mg6 | -0.096 -0.003 0.000 | 0.003 -0.098 -0.001 | 0.002 -0.009 -0.006 | 0.163 0.517 0.053 | -0.024 -0.016 -0.427 |
| Te1 | 0.195 0.006 0.003 | -0.006 0.197 0.000 | -0.039 0.002 0.198 | 0.009 -0.012 0.022 | 0.003 0.000 0.073 |
| Te2 | 0.195 0.006 0.003 | -0.006 0.197 0.000 | 0.039 -0.002 -0.198 | -0.009 0.012 -0.022 | 0.003 0.000 0.073 |
| I1 | -0.217 -0.006 0.001 | 0.004 -0.219 0.006 | -0.010 0.027 0.034 | 0.021 0.032 0.109 | 0.001 -0.002 0.099 |
| I2 | -0.222 -0.006 0.003 | 0.006 -0.217 0.004 | 0.009 0.003 0.001 | -0.019 0.034 -0.012 | 0.000 -0.003 0.087 |
| I3 | 0.220 0.045 -0.022 | 0.018 0.187 0.024 | -0.043 -0.085 0.270 | 0.000 0.000 -0.004 | 0.010 -0.017 -0.017 |
| I4 | -0.217 -0.006 0.001 | 0.004 -0.219 0.006 | 0.010 -0.027 -0.034 | -0.021 -0.032 -0.109 | 0.001 -0.002 0.099 |
| I5 | 0.218 -0.034 -0.023 | -0.031 0.190 -0.021 | 0.040 -0.088 -0.272 | -0.004 -0.009 0.011 | 0.010 0.017 -0.017 |
| I6 | 0.181 0.012 0.015 | -0.014 0.207 0.010 | 0.100 -0.234 -0.259 | 0.003 -0.002 0.008 | -0.013 0.004 -0.018 |
| I7 | 0.179 0.006 0.011 | -0.006 0.191 -0.001 | 0.001 -0.160 -0.001 | 0.001 -0.001 -0.002 | 0.001 0.000 -0.020 |
| I8 | 0.181 0.000 0.014 | 0.003 0.206 -0.012 | 0.100 0.233 -0.261 | 0.005 0.002 0.007 | -0.013 -0.004 -0.018 |
| I9 | -0.213 -0.008 -0.004 | 0.008 -0.224 -0.001 | 0.004 -0.019 -0.006 | 0.009 -0.057 0.046 | 0.001 0.001 0.091 |
| I10 | 0.181 0.000 0.014 | 0.003 0.206 -0.012 | -0.100 -0.233 0.261 | -0.005 -0.002 -0.007 | -0.013 -0.004 -0.018 |
| I11 | 0.181 0.012 0.015 | -0.014 0.207 0.010 | -0.100 0.234 0.259 | -0.003 0.002 -0.008 | -0.013 0.004 -0.018 |
| I12 | 0.218 -0.034 -0.023 | -0.031 0.190 -0.021 | -0.040 0.088 0.272 | 0.004 0.009 -0.011 | 0.010 0.017 -0.017 |
| I13 | -0.213 -0.008 -0.004 | 0.008 -0.224 -0.001 | -0.004 0.019 0.006 | -0.009 0.057 -0.046 | 0.001 0.001 0.091 |
| I14 | 0.220 0.045 -0.022 | 0.018 0.187 0.024 | 0.043 0.085 -0.270 | 0.000 0.000 0.004 | 0.010 -0.017 -0.017 |
| I15 | 0.179 0.006 0.011 | -0.006 0.191 -0.001 | -0.001 0.160 0.001 | -0.001 0.001 0.002 | 0.001 0.000 -0.020 |
| I16 | -0.222 -0.006 0.003 | 0.006 -0.217 0.004 | -0.009 -0.003 -0.001 | 0.019 -0.034 0.012 | 0.000 -0.003 0.087 |
| I17 | -0.220 -0.005 0.002 | 0.006 -0.213 -0.001 | 0.012 -0.018 -0.008 | -0.007 -0.045 0.004 | -0.001 0.002 0.083 |
| I18 | -0.220 -0.005 0.002 | 0.006 -0.213 -0.001 | -0.012 0.018 0.008 | 0.007 0.045 -0.004 | -0.001 0.002 0.083 |
| I19 | -0.215 -0.007 0.000 | 0.008 -0.218 -0.007 | -0.012 -0.014 0.030 | 0.027 0.009 0.077 | -0.001 0.004 0.099 |
| I20 | -0.215 -0.007 0.000 | 0.008 -0.218 -0.007 | 0.012 0.014 -0.030 | -0.027 -0.009 -0.077 | -0.001 0.004 0.099 |

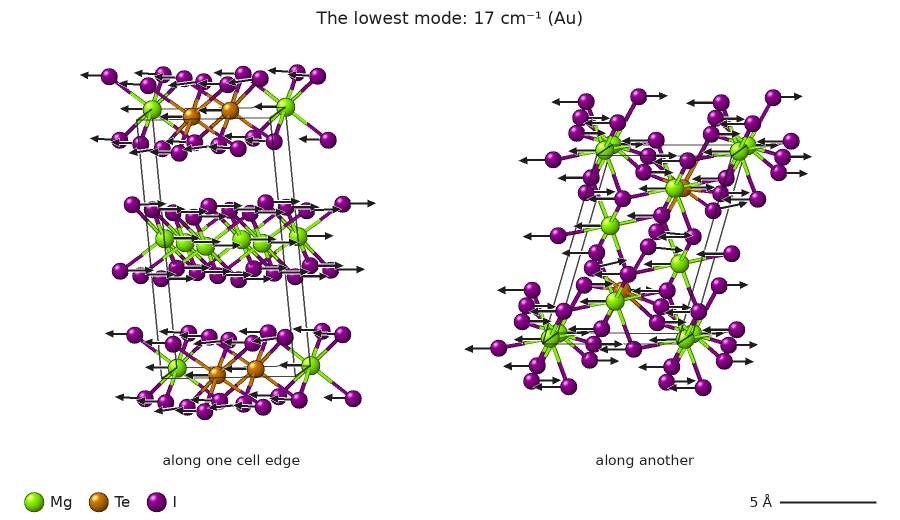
The lowest mode of polymorph S1 of Mg3TeI10, at 17 cm⁻¹ (Au). Its kinetic energy and motion: I 87%. The arrows give the atoms' displacements, much enlarged and seen along two edges of the cell. Those under 15% of the largest are left out.

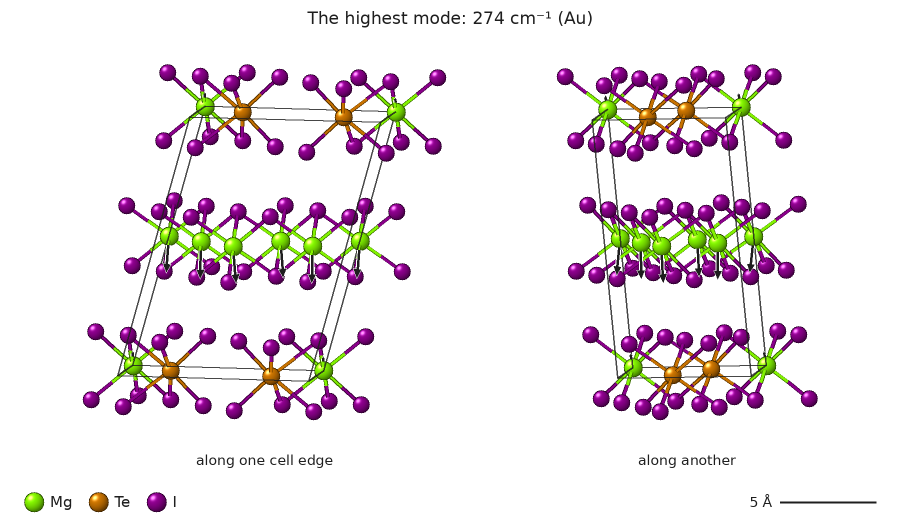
The highest mode of polymorph S1 of Mg3TeI10, at 274 cm⁻¹ (Au). Its kinetic energy and motion: Mg 90%; stretches Mg–I. The arrows give the atoms' displacements, much enlarged and seen along two edges of the cell. Those under 15% of the largest are left out.

### Convergence and error bars

To test the settings, a mode was frozen in, by 0.03 Å for the atom that moves most, in both senses. The table has its normal coordinate Q in Å √amu, and the returned forces projected on it, in eV/(Å √amu). The frequency is 521.47 times the root of (F₋ − F₊)/2Q.

| Mode | k-mesh | Cutoff (eV) | Q | F₊ | F₋ | cm⁻¹ |
| --- | --- | --- | --- | --- | --- | --- |
| 121 cm⁻¹ (Au) | 4×3×2 | 500 | 0.33530 | -0.018020 | 0.018020 | 120.89 |
| 121 cm⁻¹ (Au) | 5×4×3 | 500 | 0.33530 | -0.018019 | 0.018019 | 120.89 |
| 121 cm⁻¹ (Au) | 4×3×2 | 650 | 0.33530 | -0.018006 | 0.018006 | 120.84 |
| 274 cm⁻¹ (Au) | 4×3×2 | 500 | 0.34592 | -0.095407 | 0.095407 | 273.86 |
| 274 cm⁻¹ (Au) | 5×4×3 | 500 | 0.34592 | -0.095407 | 0.095407 | 273.86 |
| 274 cm⁻¹ (Au) | 4×3×2 | 650 | 0.34592 | -0.095366 | 0.095366 | 273.80 |

So the mode at 121 cm⁻¹ (Au) moves by 0.00 for the finer mesh, 0.05 for the higher cutoff, 0.08 for freezing the mode in place of single atoms and 0.03 for the noise in the force constants, which add in quadrature to ±0.2 cm⁻¹.

So the mode at 274 cm⁻¹ (Au) moves by 0.00 for the finer mesh, 0.06 for the higher cutoff, 0.05 for freezing the mode in place of single atoms and 0.02 for the noise in the force constants, which add in quadrature to ±0.1 cm⁻¹.

The error bars are numerical, and rounded up. They leave out the functional's own error, which is usually the larger, and all effects of temperature.

### Against the learned potential

The search for structures calculated the same modes in its learned interatomic potential, which is neither PET-MAD nor PET-OMat, and returned the frequencies in the last column.

| Place | DFT (cm⁻¹) | Potential (cm⁻¹) |
| --- | --- | --- |
| 1 | 17 | 17 |
| 2 | 18 | 18 |
| 3 | 31 | 31 |
| 4 | 36 | 36 |
| 5 | 36 | 36 |
| 6 | 37 | 37 |
| 7 | 40 | 41 |
| 8 | 43 | 43 |
| 9 | 43 | 43 |
| 10 | 44 | 43 |
| 11 | 46 | 46 |
| 12 | 47 | 47 |
| 13 | 51 | 51 |
| 14 | 53 | 53 |
| 15 | 54 | 53 |
| 16 | 54 | 54 |
| 17 | 61 | 61 |
| 18 | 62 | 63 |
| 19 | 63 | 63 |
| 20 | 63 | 64 |
| 21 | 64 | 64 |
| 22 | 64 | 64 |
| 23 | 65 | 65 |
| 24 | 65 | 65 |
| 25 | 66 | 66 |
| 26 | 68 | 68 |
| 27 | 68 | 68 |
| 28 | 70 | 68 |
| 29 | 72 | 72 |
| 30 | 74 | 74 |
| 31 | 74 | 75 |
| 32 | 75 | 75 |
| 33 | 75 | 75 |
| 34 | 75 | 76 |
| 35 | 77 | 78 |
| 36 | 77 | 78 |
| 37 | 79 | 79 |
| 38 | 79 | 80 |
| 39 | 80 | 81 |
| 40 | 80 | 81 |
| 41 | 81 | 81 |
| 42 | 81 | 82 |
| 43 | 88 | 88 |
| 44 | 89 | 90 |
| 45 | 89 | 90 |
| 46 | 92 | 93 |
| 47 | 93 | 94 |
| 48 | 96 | 97 |
| 49 | 96 | 98 |
| 50 | 99 | 99 |
| 51 | 103 | 105 |
| 52 | 103 | 105 |
| 53 | 104 | 105 |
| 54 | 104 | 106 |
| 55 | 108 | 110 |
| 56 | 109 | 114 |
| 57 | 113 | 117 |
| 58 | 121 | 119 |
| 59 | 139 | 143 |
| 60 | 160 | 164 |
| 61 | 163 | 168 |
| 62 | 167 | 171 |
| 63 | 167 | 172 |
| 64 | 169 | 172 |
| 65 | 173 | 177 |
| 66 | 174 | 177 |
| 67 | 174 | 179 |
| 68 | 175 | 179 |
| 69 | 180 | 183 |
| 70 | 191 | 195 |
| 71 | 192 | 196 |
| 72 | 196 | 197 |
| 73 | 199 | 204 |
| 74 | 203 | 207 |
| 75 | 204 | 207 |
| 76 | 226 | 234 |
| 77 | 230 | 236 |
| 78 | 231 | 237 |
| 79 | 233 | 239 |
| 80 | 235 | 241 |
| 81 | 274 | 279 |

Paired in order of frequency, the learned potential's 81 optical modes differ from DFT's by 3 cm⁻¹ in root mean square, and by 7 at most. Above 100 cm⁻¹ the potential is 2.2% higher at the median. Its lowest is 17 cm⁻¹ and its highest 279. Each method is on its own relaxed cell.

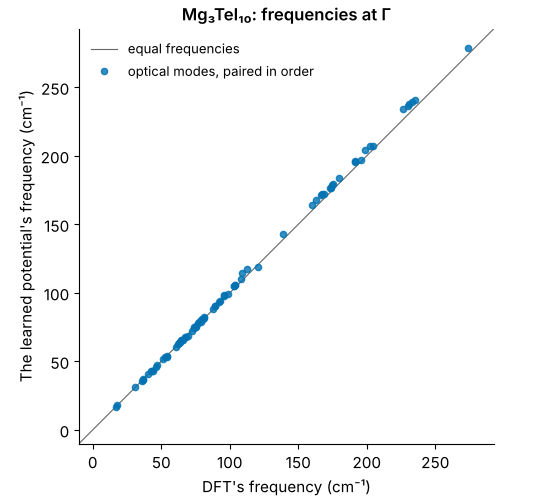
The optical frequencies at Γ of polymorph S1 of Mg3TeI10, in the learned potential against DFT, paired in order of frequency and not by symmetry. An imaginary frequency is drawn as negative.

```
Our DFT code, r²SCAN+rVV10, a relaxation of the cell and the atoms: 28 atoms (P-1 at rest), 4×3×2 k-points, 500 eV, 21 s on one NVIDIA GB200 GPU
Our DFT code, r²SCAN+rVV10, the forces and stress at rest: 28 atoms (P-1 at rest), 4×3×2 k-points, 500 eV, 5 s on one NVIDIA GB200 GPU
Our DFT code, r²SCAN+rVV10, the forces of a displaced cell: 28 atoms (P-1 at rest), 4×3×2 k-points, 500 eV, 5 s (median of 84 runs) on one NVIDIA GB200 GPU
Our DFT code, r²SCAN+rVV10, the forces of a frozen mode: 28 atoms (P-1 at rest), 4×3×2 k-points, 500 eV, 5 s (median of 4 runs) on one NVIDIA GB200 GPU
Our DFT code, r²SCAN+rVV10, the forces of a frozen mode: 28 atoms (P-1 at rest), 5×4×3 k-points, 500 eV, 8 s (median of 4 runs) on one NVIDIA GB200 GPU
Our DFT code, r²SCAN+rVV10, the forces of a frozen mode: 28 atoms (P-1 at rest), 4×3×2 k-points, 650 eV, 7 s (median of 4 runs) on one NVIDIA GB200 GPU
```

### Limits

Only Γ was calculated, so these modes say nothing of distortions that enlarge the cell. They are harmonic, at 0 K.

## The vibrations under pressure: polymorph S1 of Mg3TeI10

The modes are from r²SCAN+rVV10, in our DFT code.

Pressure shortens bonds and usually raises their frequencies, and a mode that falls instead may point to a coming distortion. The elastic constants and the atoms' shifts under strain, from strained cells, gave the cell and the atoms for a small pressure of each sign. Each of those cells then had its force constants calculated as the relaxed one had, by displacements of 0.015 Å in r²SCAN+rVV10, in our DFT code.

### The squeezed cell

Its vectors, as rows in Å, are:

```
 7.1981   0.0001  -0.0036
 3.5983  10.3981  -0.0149
 2.4240   4.1785  13.6612
```

It returned this stress in GPa, positive in tension:

```
-0.1870  -0.0008   0.0033
-0.0008  -0.1878   0.0010
 0.0033   0.0010  -0.1926
```

So its pressure is +0.1878 GPa from the relaxed cell's 0.0014, at a volume -1.20% from it. The largest force left on an atom is 3.5 meV/Å. Its displaced cells returned these forces in eV/Å, with the shifts in Å:

```
at rest
Mg1 0.00008 0.00007 -0.00110
Mg2 0.00004 0.00100 -0.00021
Mg3 -0.00004 -0.00100 0.00021
Mg4 0.00000 0.00000 0.00000
Mg5 0.00000 0.00000 0.00000
Mg6 -0.00008 -0.00007 0.00110
Te1 -0.00022 0.00092 0.00113
Te2 0.00022 -0.00092 -0.00113
I1 0.00057 0.00063 -0.00030
I2 -0.00035 -0.00019 0.00142
I3 0.00009 -0.00352 -0.00021
I4 -0.00057 -0.00063 0.00030
I5 -0.00028 0.00287 0.00068
I6 -0.00108 0.00165 -0.00013
I7 0.00051 0.00041 -0.00075
I8 0.00086 0.00087 0.00102
I9 -0.00014 -0.00010 0.00074
I10 -0.00086 -0.00087 -0.00102
I11 0.00108 -0.00165 0.00013
I12 0.00028 -0.00287 -0.00068
I13 0.00014 0.00010 -0.00074
I14 -0.00009 0.00352 0.00021
I15 -0.00051 -0.00041 0.00075
I16 0.00035 0.00019 -0.00142
I17 0.00030 0.00050 -0.00169
I18 -0.00030 -0.00050 0.00169
I19 -0.00043 0.00014 0.00013
I20 0.00043 -0.00014 -0.00013

Mg1 moved by 0.01500 0.00000 -0.00001
Mg1 -0.05132 -0.00046 -0.00227
Mg2 0.00936 0.00108 0.00273
Mg3 -0.00230 -0.00090 -0.00273
Mg4 0.00939 -0.00003 0.00287
Mg5 0.00010 -0.00018 0.00004
Mg6 -0.00243 -0.00006 -0.00190
Te1 -0.00107 -0.00035 0.00121
Te2 0.00036 0.00014 -0.00086
I1 0.00502 0.00512 0.00601
I2 0.00382 -0.00415 0.00688
I3 0.00039 -0.00275 -0.00027
I4 -0.00062 -0.00219 0.00087
I5 -0.00079 0.00275 0.00084
I6 -0.00119 0.00163 -0.00024
I7 0.00061 0.00041 -0.00099
I8 0.00102 0.00086 0.00079
I9 -0.00019 0.00142 0.00131
I10 -0.00061 -0.00102 -0.00106
I11 0.00150 -0.00169 0.00001
I12 0.00030 -0.00267 -0.00100
I13 0.01002 0.00006 -0.01294
I14 0.00002 0.00336 -0.00030
I15 -0.00077 -0.00031 0.00110
I16 0.00033 0.00167 -0.00087
I17 0.00026 -0.00100 -0.00112
I18 0.00986 -0.00066 -0.01059
I19 0.00401 0.00450 0.00624
I20 0.00491 -0.00456 0.00622

Mg1 moved by -0.01500 0.00000 0.00001
Mg1 0.05151 0.00061 0.00005
Mg2 -0.00929 0.00101 -0.00315
Mg3 0.00222 -0.00112 0.00315
Mg4 -0.00939 -0.00006 -0.00287
Mg5 -0.00010 0.00018 -0.00004
Mg6 0.00226 -0.00006 0.00409
Te1 0.00064 0.00220 0.00106
Te2 0.00008 -0.00198 -0.00140
I1 -0.00385 -0.00372 -0.00649
I2 -0.00454 0.00392 -0.00416
I3 -0.00021 -0.00429 -0.00014
I4 -0.00053 0.00093 -0.00029
I5 0.00023 0.00297 0.00054
I6 -0.00097 0.00168 -0.00002
I7 0.00041 0.00040 -0.00049
I8 0.00069 0.00088 0.00123
I9 -0.00010 -0.00161 0.00016
I10 -0.00111 -0.00072 -0.00096
I11 0.00065 -0.00162 0.00024
I12 0.00026 -0.00306 -0.00038
I13 -0.01068 0.00015 0.01223
I14 -0.00019 0.00368 0.00072
I15 -0.00025 -0.00051 0.00038
I16 0.00037 -0.00129 -0.00195
I17 0.00034 0.00201 -0.00224
I18 -0.00954 -0.00034 0.01321
I19 -0.00489 -0.00438 -0.00611
I20 -0.00403 0.00414 -0.00635

Mg1 moved by 0.00491 0.01418 -0.00002
Mg1 -0.01724 -0.05211 -0.00210
Mg2 0.00328 0.00006 0.00069
Mg3 -0.00087 0.00782 -0.00079
Mg4 0.00306 -0.00103 0.00088
Mg5 0.00035 -0.00009 0.00015
Mg6 -0.00083 0.00877 0.00003
Te1 0.00015 -0.00045 0.00275
Te2 -0.00064 -0.00042 -0.00238
I1 0.00590 0.01239 0.01260
I2 -0.00229 0.00792 -0.00615
I3 -0.00015 -0.00333 -0.00067
I4 -0.00069 -0.00367 0.00097
I5 -0.00044 0.00230 0.00079
I6 -0.00080 0.00172 0.00028
I7 0.00062 0.00051 -0.00113
I8 0.00119 0.00093 0.00131
I9 -0.00008 -0.00212 0.00041
I10 -0.00105 -0.00106 -0.00143
I11 0.00107 -0.00148 -0.00030
I12 0.00042 -0.00237 -0.00153
I13 0.00347 0.00409 -0.00480
I14 -0.00011 0.00367 0.00063
I15 -0.00068 -0.00038 0.00101
I16 0.00044 -0.00176 -0.00179
I17 0.00018 -0.00247 -0.00092
I18 0.00289 0.00339 -0.00229
I19 0.00439 0.01105 0.01211
I20 -0.00156 0.00811 -0.00833

Mg1 moved by -0.00491 -0.01418 0.00002
Mg1 0.01739 0.05226 -0.00011
Mg2 -0.00316 0.00192 -0.00113
Mg3 0.00078 -0.00977 0.00120
Mg4 -0.00311 0.00105 -0.00087
Mg5 -0.00035 0.00009 -0.00016
Mg6 0.00069 -0.00896 0.00217
Te1 -0.00058 0.00230 -0.00049
Te2 0.00107 -0.00142 0.00012
I1 -0.00427 -0.01035 -0.01243
I2 0.00139 -0.00804 0.00873
I3 0.00033 -0.00371 0.00025
I4 -0.00046 0.00242 -0.00036
I5 -0.00011 0.00343 0.00058
I6 -0.00136 0.00159 -0.00054
I7 0.00040 0.00030 -0.00036
I8 0.00054 0.00081 0.00072
I9 -0.00022 0.00192 0.00107
I10 -0.00067 -0.00068 -0.00060
I11 0.00109 -0.00183 0.00056
I12 0.00013 -0.00337 0.00017
I13 -0.00317 -0.00385 0.00330
I14 -0.00007 0.00337 -0.00020
I15 -0.00035 -0.00044 0.00048
I16 0.00025 0.00214 -0.00105
I17 0.00043 0.00348 -0.00246
I18 -0.00350 -0.00444 0.00567
I19 -0.00574 -0.01158 -0.01261
I20 0.00263 -0.00864 0.00834

Mg1 moved by 0.00251 0.00433 0.01414
Mg1 -0.00981 -0.01656 -0.04965
Mg2 0.00454 0.00074 -0.01127
Mg3 -0.00319 0.00181 -0.00825
Mg4 0.00454 -0.00043 -0.01105
Mg5 0.00012 0.00010 0.00088
Mg6 -0.00330 0.00253 -0.00740
Te1 -0.00001 0.00149 0.00506
Te2 0.00008 -0.00126 0.00151
I1 0.00741 0.01148 0.01727
I2 0.00363 -0.00383 0.01163
I3 0.00065 -0.00460 -0.00099
I4 -0.00126 -0.00214 0.00299
I5 0.00010 0.00353 0.00031
I6 -0.00159 0.00161 -0.00056
I7 0.00071 0.00037 -0.00130
I8 0.00025 0.00077 0.00046
I9 -0.00077 -0.00017 0.00306
I10 -0.00149 -0.00100 -0.00182
I11 0.00035 -0.00154 -0.00071
I12 0.00067 -0.00222 -0.00162
I13 -0.00596 0.00135 0.01020
I14 0.00026 0.00304 -0.00032
I15 -0.00014 -0.00049 0.00007
I16 -0.00023 0.00003 0.00077
I17 -0.00039 -0.00088 0.00089
I18 -0.00578 0.00079 0.01232
I19 0.00575 0.00997 0.01671
I20 0.00487 -0.00450 0.01083

Mg1 moved by -0.00251 -0.00433 -0.01414
Mg1 0.00997 0.01670 0.04743
Mg2 -0.00444 0.00124 0.01083
Mg3 0.00310 -0.00381 0.00866
Mg4 -0.00457 0.00045 0.01107
Mg5 -0.00012 -0.00010 -0.00087
Mg6 0.00315 -0.00267 0.00961
Te1 -0.00042 0.00036 -0.00280
Te2 0.00036 -0.00058 -0.00377
I1 -0.00573 -0.00930 -0.01720
I2 -0.00439 0.00361 -0.00883
I3 -0.00048 -0.00243 0.00058
I4 0.00010 0.00089 -0.00238
I5 -0.00065 0.00220 0.00107
I6 -0.00057 0.00170 0.00031
I7 0.00031 0.00045 -0.00018
I8 0.00146 0.00097 0.00156
I9 0.00048 -0.00003 -0.00157
I10 -0.00022 -0.00074 -0.00020
I11 0.00181 -0.00177 0.00096
I12 -0.00012 -0.00350 0.00024
I13 0.00605 -0.00117 -0.01165
I14 -0.00043 0.00399 0.00073
I15 -0.00088 -0.00033 0.00141
I16 0.00092 0.00035 -0.00362
I17 0.00099 0.00188 -0.00427
I18 0.00537 -0.00177 -0.00900
I19 -0.00712 -0.01061 -0.01708
I20 -0.00393 0.00404 -0.01105

Mg2 moved by 0.01500 0.00000 -0.00001
Mg1 0.00940 0.00021 0.00197
Mg2 -0.05156 0.00204 -0.00010
Mg3 0.00932 -0.00119 0.00323
Mg4 -0.00223 -0.00004 -0.00287
Mg5 0.00005 0.00049 0.00002
Mg6 -0.00234 -0.00017 -0.00181
Te1 0.00047 0.00077 0.00072
Te2 -0.00004 0.00009 -0.00089
I1 0.01119 0.00068 -0.01347
I2 0.00977 0.00000 -0.01091
I3 -0.00038 -0.00358 -0.00016
I4 0.00381 -0.00493 0.00633
I5 0.00002 0.00227 0.00050
I6 -0.00111 0.00168 -0.00030
I7 0.00060 0.00022 -0.00094
I8 0.00076 0.00076 0.00099
I9 -0.00016 -0.00158 0.00126
I10 -0.00113 -0.00084 -0.00104
I11 0.00078 -0.00180 0.00052
I12 0.00010 -0.00284 -0.00041
I13 0.00463 -0.00429 0.00519
I14 0.00025 0.00318 0.00024
I15 -0.00066 -0.00060 0.00086
I16 0.00446 0.00403 0.00401
I17 0.00025 0.00203 -0.00107
I18 0.00380 0.00335 0.00703
I19 -0.00046 0.00168 0.00069
I20 0.00041 -0.00164 0.00038

Mg2 moved by -0.01500 0.00000 0.00001
Mg1 -0.00924 -0.00015 -0.00416
Mg2 0.05169 -0.00004 -0.00038
Mg3 -0.00939 -0.00072 -0.00281
Mg4 0.00223 0.00005 0.00287
Mg5 -0.00004 -0.00049 -0.00002
Mg6 0.00218 0.00002 0.00400
Te1 -0.00090 0.00106 0.00155
Te2 0.00046 -0.00194 -0.00136
I1 -0.01103 0.00057 0.01366
I2 -0.00954 -0.00038 0.01301
I3 0.00055 -0.00346 -0.00026
I4 -0.00498 0.00383 -0.00585
I5 -0.00057 0.00347 0.00087
I6 -0.00105 0.00163 0.00004
I7 0.00043 0.00060 -0.00056
I8 0.00096 0.00098 0.00105
I9 -0.00013 0.00138 0.00021
I10 -0.00059 -0.00090 -0.00100
I11 0.00138 -0.00151 -0.00026
I12 0.00045 -0.00289 -0.00096
I13 -0.00431 0.00433 -0.00655
I14 -0.00043 0.00386 0.00018
I15 -0.00036 -0.00021 0.00064
I16 -0.00374 -0.00351 -0.00674
I17 0.00035 -0.00104 -0.00230
I18 -0.00443 -0.00450 -0.00376
I19 -0.00040 -0.00140 -0.00043
I20 0.00044 0.00137 -0.00064

Mg2 moved by 0.00491 0.01418 -0.00002
Mg1 0.00313 -0.00080 -0.00004
Mg2 -0.01586 -0.04928 0.00121
Mg3 0.00283 -0.00216 0.00137
Mg4 -0.00070 0.00869 -0.00092
Mg5 -0.00051 0.00042 -0.00035
Mg6 -0.00072 0.00869 0.00027
Te1 0.00062 0.00090 0.00153
Te2 -0.00164 0.00014 -0.00192
I1 0.00423 0.00464 -0.00486
I2 0.00282 0.00374 -0.00245
I3 -0.00011 -0.00393 -0.00008
I4 -0.00293 0.00807 -0.00837
I5 0.00022 0.00245 0.00113
I6 -0.00072 0.00141 0.00022
I7 0.00070 0.00008 -0.00074
I8 0.00152 0.00103 0.00138
I9 -0.00021 -0.00304 0.00139
I10 -0.00115 -0.00084 -0.00131
I11 0.00099 -0.00197 0.00008
I12 0.00019 -0.00246 -0.00049
I13 -0.00196 0.00796 -0.00841
I14 0.00064 0.00306 0.00039
I15 -0.00057 -0.00059 0.00075
I16 0.00489 0.01042 0.00956
I17 0.00037 -0.00145 -0.00196
I18 0.00398 0.00970 0.01235
I19 -0.00034 -0.00186 -0.00015
I20 0.00029 -0.00304 0.00043

Mg2 moved by -0.00491 -0.01418 0.00002
Mg1 -0.00302 0.00097 -0.00214
Mg2 0.01595 0.05127 -0.00160
Mg3 -0.00285 0.00014 -0.00096
Mg4 0.00072 -0.00874 0.00093
Mg5 0.00051 -0.00042 0.00035
Mg6 0.00054 -0.00878 0.00191
Te1 -0.00105 0.00094 0.00074
Te2 0.00208 -0.00199 -0.00034
I1 -0.00308 -0.00335 0.00426
I2 -0.00352 -0.00417 0.00529
I3 0.00029 -0.00311 -0.00033
I4 0.00155 -0.00904 0.00867
I5 -0.00077 0.00328 0.00025
I6 -0.00143 0.00190 -0.00047
I7 0.00033 0.00074 -0.00074
I8 0.00020 0.00071 0.00064
I9 -0.00008 0.00284 0.00009
I10 -0.00057 -0.00090 -0.00071
I11 0.00116 -0.00133 0.00017
I12 0.00037 -0.00327 -0.00089
I13 0.00246 -0.00802 0.00721
I14 -0.00082 0.00398 0.00002
I15 -0.00046 -0.00022 0.00073
I16 -0.00375 -0.00931 -0.01168
I17 0.00024 0.00246 -0.00141
I18 -0.00503 -0.01146 -0.00971
I19 -0.00051 0.00214 0.00040
I20 0.00057 0.00276 -0.00070

Mg2 moved by 0.00251 0.00433 0.01414
Mg1 0.00440 -0.00024 -0.01208
Mg2 -0.00820 -0.01296 -0.04742
Mg3 0.00432 -0.00121 -0.01074
Mg4 -0.00305 0.00258 -0.00842
Mg5 -0.00030 -0.00021 0.00062
Mg6 -0.00321 0.00254 -0.00731
Te1 0.00059 0.00100 0.00443
Te2 -0.00047 -0.00146 0.00173
I1 -0.00586 0.00171 0.01106
I2 -0.00576 0.00092 0.01199
I3 0.00043 -0.00443 -0.00057
I4 0.00357 -0.00490 0.01092
I5 0.00049 0.00385 0.00024
I6 -0.00154 0.00162 -0.00065
I7 0.00080 0.00044 -0.00126
I8 0.00033 0.00093 0.00060
I9 -0.00078 -0.00145 0.00332
I10 -0.00169 -0.00074 -0.00173
I11 0.00022 -0.00165 -0.00055
I12 0.00058 -0.00190 -0.00113
I13 0.00445 -0.00406 0.00967
I14 0.00074 0.00290 -0.00008
I15 -0.00018 -0.00032 0.00008
I16 0.00636 0.00949 0.01436
I17 -0.00035 0.00038 0.00064
I18 0.00535 0.00853 0.01734
I19 -0.00100 0.00010 0.00250
I20 -0.00023 -0.00145 0.00244

Mg2 moved by -0.00251 -0.00433 -0.01414
Mg1 -0.00427 0.00040 0.00991
Mg2 0.00829 0.01499 0.04701
Mg3 -0.00436 -0.00080 0.01114
Mg4 0.00306 -0.00258 0.00844
Mg5 0.00030 0.00021 -0.00062
Mg6 0.00303 -0.00268 0.00949
Te1 -0.00102 0.00083 -0.00217
Te2 0.00090 -0.00039 -0.00399
I1 0.00681 -0.00048 -0.01162
I2 0.00526 -0.00128 -0.00920
I3 -0.00026 -0.00260 0.00016
I4 -0.00479 0.00382 -0.01035
I5 -0.00104 0.00188 0.00115
I6 -0.00061 0.00169 0.00040
I7 0.00022 0.00038 -0.00022
I8 0.00139 0.00081 0.00142
I9 0.00049 0.00125 -0.00182
I10 -0.00003 -0.00099 -0.00030
I11 0.00193 -0.00165 0.00080
I12 -0.00002 -0.00382 -0.00025
I13 -0.00408 0.00408 -0.01111
I14 -0.00092 0.00414 0.00049
I15 -0.00084 -0.00049 0.00140
I16 -0.00517 -0.00824 -0.01656
I17 0.00095 0.00063 -0.00402
I18 -0.00645 -0.01042 -0.01462
I19 0.00015 0.00018 -0.00223
I20 0.00108 0.00117 -0.00272

Mg4 moved by 0.01500 0.00000 -0.00001
Mg1 0.00947 0.00014 0.00207
Mg2 -0.00219 0.00100 -0.00306
Mg3 -0.00226 -0.00098 -0.00263
Mg4 -0.05293 -0.00102 0.00174
Mg5 -0.00019 -0.00062 -0.00016
Mg6 0.00931 -0.00009 0.00426
Te1 0.00006 0.00027 0.00086
Te2 0.00048 -0.00157 -0.00140
I1 0.00056 0.00212 0.00020
I2 -0.00038 -0.00172 0.00200
I3 -0.00016 -0.00352 0.00015
I4 -0.00059 0.00087 0.00079
I5 0.00011 0.00315 0.00064
I6 -0.00135 0.00176 -0.00006
I7 0.00053 0.00068 -0.00075
I8 0.00052 0.00120 0.00140
I9 0.00429 0.00407 0.00642
I10 -0.00120 -0.00055 -0.00064
I11 0.00081 -0.00155 0.00020
I12 0.00066 -0.00259 -0.00073
I13 0.00461 0.00442 0.00506
I14 -0.00034 0.00352 0.00057
I15 -0.00050 -0.00014 0.00074
I16 0.00032 -0.00133 -0.00084
I17 0.00435 -0.00320 0.00362
I18 0.00372 -0.00407 0.00689
I19 0.01122 0.00001 -0.01395
I20 0.01108 -0.00026 -0.01343

Mg4 moved by 0.00491 0.01418 -0.00002
Mg1 0.00318 -0.00098 -0.00017
Mg2 -0.00074 0.00976 -0.00122
Mg3 -0.00079 0.00771 -0.00078
Mg4 -0.01828 -0.05003 -0.00069
Mg5 0.00035 -0.00062 0.00038
Mg6 0.00297 -0.00110 0.00203
Te1 0.00131 0.00078 0.00115
Te2 0.00174 -0.00107 -0.00111
I1 0.00068 -0.00130 -0.00052
I2 -0.00045 -0.00314 0.00205
I3 0.00001 -0.00312 -0.00033
I4 -0.00047 -0.00255 0.00007
I5 -0.00083 0.00268 0.00057
I6 -0.00179 0.00190 -0.00037
I7 0.00037 0.00052 -0.00062
I8 0.00031 0.00077 0.00108
I9 0.00473 0.01042 0.01197
I10 -0.00141 -0.00098 -0.00094
I11 0.00037 -0.00141 -0.00012
I12 -0.00028 -0.00305 -0.00080
I13 0.00550 0.01140 0.01124
I14 -0.00017 0.00392 0.00009
I15 -0.00065 -0.00030 0.00086
I16 0.00025 -0.00276 -0.00079
I17 -0.00120 0.00778 -0.00871
I18 -0.00200 0.00702 -0.00561
I19 0.00321 0.00399 -0.00423
I20 0.00408 0.00376 -0.00451

Mg4 moved by 0.00251 0.00433 0.01414
Mg1 0.00437 -0.00034 -0.01213
Mg2 -0.00306 0.00367 -0.00867
Mg3 -0.00312 0.00167 -0.00823
Mg4 -0.00755 -0.01664 -0.04783
Mg5 0.00005 0.00026 0.00092
Mg6 0.00418 -0.00046 -0.00992
Te1 0.00077 0.00118 0.00426
Te2 0.00120 -0.00067 0.00200
I1 -0.00003 0.00048 0.00206
I2 -0.00101 -0.00156 0.00401
I3 0.00037 -0.00433 -0.00077
I4 -0.00117 -0.00077 0.00266
I5 0.00018 0.00337 0.00024
I6 -0.00215 0.00174 -0.00078
I7 0.00073 0.00032 -0.00125
I8 -0.00015 0.00076 0.00036
I9 0.00601 0.00932 0.01664
I10 -0.00186 -0.00099 -0.00166
I11 0.00001 -0.00157 -0.00053
I12 0.00073 -0.00236 -0.00114
I13 0.00681 0.01042 0.01580
I14 0.00020 0.00271 -0.00036
I15 -0.00029 -0.00049 0.00022
I16 -0.00031 -0.00118 0.00116
I17 0.00419 -0.00318 0.00843
I18 0.00351 -0.00401 0.01174
I19 -0.00663 0.00147 0.01150
I20 -0.00598 0.00118 0.01127

Mg5 moved by 0.01500 0.00000 -0.00001
Mg1 0.00018 0.00041 -0.00109
Mg2 0.00008 0.00045 -0.00037
Mg3 0.00001 -0.00155 0.00006
Mg4 -0.00019 0.00043 -0.00005
Mg5 -0.05328 0.00002 -0.00813
Mg6 0.00002 0.00027 0.00110
Te1 0.01658 0.00099 0.00031
Te2 0.01701 -0.00098 -0.00196
I1 0.00057 0.00090 -0.00037
I2 -0.00037 -0.00014 0.00162
I3 -0.00078 -0.00233 0.00059
I4 -0.00058 -0.00035 0.00022
I5 -0.00115 0.00168 0.00150
I6 -0.00141 0.00535 -0.00546
I7 0.01323 0.00042 0.01368
I8 0.00056 -0.00299 -0.00442
I9 -0.00010 -0.00018 0.00073
I10 -0.00118 -0.00459 -0.00635
I11 0.00077 0.00218 -0.00530
I12 -0.00060 -0.00405 0.00013
I13 0.00019 0.00002 -0.00074
I14 -0.00096 0.00471 0.00101
I15 0.01130 -0.00039 0.01432
I16 0.00032 0.00025 -0.00121
I17 0.00036 0.00052 -0.00142
I18 -0.00024 -0.00048 0.00194
I19 -0.00059 -0.00014 -0.00005
I20 0.00027 -0.00041 -0.00030

Mg5 moved by 0.00491 0.01418 -0.00002
Mg1 -0.00006 0.00015 -0.00096
Mg2 0.00052 0.00108 -0.00063
Mg3 0.00044 -0.00092 -0.00021
Mg4 -0.00065 -0.00028 0.00047
Mg5 -0.01740 -0.04618 -0.00261
Mg6 -0.00022 0.00001 0.00124
Te1 0.00533 0.00065 0.00087
Te2 0.00567 -0.00119 -0.00142
I1 0.00048 0.00066 -0.00001
I2 -0.00029 -0.00037 0.00170
I3 0.00001 -0.00289 -0.00044
I4 -0.00067 -0.00059 0.00057
I5 -0.00079 0.00269 0.00144
I6 0.00169 0.01238 -0.01066
I7 0.00450 0.00359 0.00382
I8 -0.00222 0.00939 0.00823
I9 -0.00022 -0.00004 0.00066
I10 -0.00418 0.00790 0.00649
I11 0.00427 0.00981 -0.01114
I12 -0.00023 -0.00302 0.00006
I13 0.00006 0.00016 -0.00081
I14 -0.00016 0.00413 -0.00003
I15 0.00351 0.00283 0.00532
I16 0.00040 0.00001 -0.00113
I17 0.00033 0.00047 -0.00177
I18 -0.00027 -0.00053 0.00159
I19 -0.00035 0.00020 -0.00020
I20 0.00050 -0.00008 -0.00045

Mg5 moved by 0.00251 0.00433 0.01414
Mg1 0.00009 0.00026 -0.00023
Mg2 0.00020 0.00063 0.00038
Mg3 0.00013 -0.00137 0.00080
Mg4 -0.00037 0.00038 0.00096
Mg5 -0.01658 -0.01413 -0.04903
Mg6 -0.00008 0.00012 0.00197
Te1 -0.00683 0.00082 -0.01843
Te2 -0.00636 -0.00103 -0.02065
I1 0.00058 0.00080 -0.00054
I2 -0.00036 -0.00013 0.00131
I3 -0.00013 -0.00212 0.00188
I4 -0.00056 -0.00045 0.00006
I5 -0.00062 0.00161 0.00308
I6 0.00173 -0.00202 0.00848
I7 0.01265 0.00138 0.01562
I8 0.00194 0.01027 0.01499
I9 -0.00012 -0.00015 0.00052
I10 -0.00010 0.00913 0.01339
I11 0.00391 -0.00529 0.00878
I12 -0.00007 -0.00412 0.00171
I13 0.00017 0.00005 -0.00096
I14 -0.00031 0.00492 0.00230
I15 0.01080 0.00061 0.01658
I16 0.00034 0.00025 -0.00153
I17 0.00026 0.00044 -0.00196
I18 -0.00034 -0.00056 0.00141
I19 -0.00042 -0.00002 -0.00031
I20 0.00044 -0.00029 -0.00058

Te1 moved by 0.01500 0.00000 -0.00001
Mg1 -0.00077 0.00075 -0.00094
Mg2 0.00073 0.00164 0.00032
Mg3 -0.00029 -0.00288 0.00011
Mg4 0.00027 0.00152 0.00053
Mg5 0.01679 -0.00009 -0.00996
Mg6 0.00006 -0.00102 0.00121
Te1 -0.10785 0.00076 0.01169
Te2 -0.00473 -0.00093 0.00291
I1 0.00104 0.00065 -0.00012
I2 0.00007 0.00052 0.00244
I3 0.01957 -0.02445 -0.01723
I4 -0.00070 -0.00065 0.00044
I5 -0.00044 0.00293 0.00027
I6 -0.00022 0.00453 -0.00077
I7 0.00481 0.00158 -0.00450
I8 0.00169 -0.00199 0.00036
I9 -0.00024 0.00094 0.00006
I10 0.02311 0.00359 0.01901
I11 0.02363 -0.00620 0.01917
I12 0.01986 0.01862 -0.01838
I13 -0.00043 -0.00092 -0.00169
I14 -0.00024 0.00344 -0.00019
I15 0.00392 -0.00179 -0.00315
I16 0.00028 0.00109 -0.00200
I17 0.00033 -0.00013 -0.00082
I18 -0.00077 -0.00114 0.00078
I19 -0.00012 -0.00045 0.00027
I20 0.00066 0.00007 0.00017

Te1 moved by -0.01500 0.00000 0.00001
Mg1 0.00093 -0.00061 -0.00125
Mg2 -0.00065 0.00036 -0.00075
Mg3 0.00021 0.00088 0.00032
Mg4 -0.00028 -0.00152 -0.00053
Mg5 -0.01679 -0.00009 0.00996
Mg6 -0.00022 0.00088 0.00099
Te1 0.10743 0.00076 -0.00942
Te2 0.00516 -0.00087 -0.00517
I1 0.00011 0.00061 -0.00046
I2 -0.00076 -0.00091 0.00039
I3 -0.01950 0.01797 0.01735
I4 -0.00045 -0.00060 0.00015
I5 -0.00014 0.00277 0.00112
I6 -0.00193 -0.00120 0.00051
I7 -0.00391 -0.00097 0.00315
I8 0.00002 0.00375 0.00166
I9 -0.00005 -0.00113 0.00141
I10 -0.02335 -0.00546 -0.02000
I11 -0.02295 0.00276 -0.01995
I12 -0.01920 -0.02378 0.01647
I13 0.00072 0.00113 0.00022
I14 0.00009 0.00357 0.00059
I15 -0.00482 0.00076 0.00450
I16 0.00042 -0.00071 -0.00083
I17 0.00027 0.00113 -0.00255
I18 0.00016 0.00013 0.00259
I19 -0.00072 0.00073 -0.00002
I20 0.00019 -0.00034 -0.00042

Te1 moved by 0.00491 0.01418 -0.00002
Mg1 -0.00140 -0.00067 0.00002
Mg2 0.00013 0.00123 0.00006
Mg3 0.00084 -0.00088 -0.00075
Mg4 -0.00052 0.00056 0.00052
Mg5 0.00544 -0.00025 -0.00327
Mg6 0.00096 -0.00022 0.00057
Te1 -0.03553 -0.11181 0.00538
Te2 -0.00141 0.02251 0.00013
I1 0.00067 0.00093 -0.00009
I2 -0.00014 -0.00016 0.00138
I3 -0.01472 0.03208 0.02463
I4 -0.00053 -0.00096 0.00086
I5 -0.00125 -0.00254 0.00469
I6 -0.00200 0.00165 0.00008
I7 0.00401 0.00379 -0.01133
I8 0.00233 -0.00101 0.00041
I9 -0.00050 0.00017 0.00140
I10 0.00793 0.00577 0.00841
I11 0.00740 0.00210 0.00342
I12 0.02819 0.04722 -0.03772
I13 0.00042 0.00008 -0.00183
I14 0.00080 -0.00195 -0.00405
I15 -0.00127 0.00232 0.00900
I16 -0.00028 0.00033 -0.00080
I17 0.00055 -0.00012 -0.00088
I18 0.00022 -0.00041 0.00066
I19 -0.00069 0.00028 -0.00028
I20 0.00036 -0.00005 -0.00058

Te1 moved by -0.00491 -0.01418 0.00002
Mg1 0.00156 0.00081 -0.00222
Mg2 -0.00005 0.00076 -0.00049
Mg3 -0.00092 -0.00112 0.00118
Mg4 0.00052 -0.00056 -0.00051
Mg5 -0.00555 0.00030 0.00324
Mg6 -0.00113 0.00009 0.00163
Te1 0.03490 0.11215 -0.00194
Te2 0.00189 -0.02443 -0.00246
I1 0.00049 0.00033 -0.00048
I2 -0.00055 -0.00022 0.00146
I3 0.01422 -0.03847 -0.02416
I4 -0.00062 -0.00028 -0.00028
I5 0.00067 0.00824 -0.00330
I6 -0.00014 0.00167 -0.00033
I7 -0.00335 -0.00358 0.01041
I8 -0.00063 0.00278 0.00163
I9 0.00022 -0.00037 0.00006
I10 -0.00959 -0.00764 -0.01040
I11 -0.00550 -0.00542 -0.00326
I12 -0.02629 -0.05098 0.03408
I13 -0.00013 0.00011 0.00036
I14 -0.00094 0.00898 0.00448
I15 0.00038 -0.00349 -0.00775
I16 0.00097 0.00005 -0.00202
I17 0.00005 0.00113 -0.00249
I18 -0.00082 -0.00059 0.00271
I19 -0.00017 -0.00001 0.00053
I20 0.00049 -0.00023 0.00032

Te1 moved by 0.00251 0.00433 0.01414
Mg1 -0.00035 0.00148 0.00268
Mg2 -0.00025 0.00164 0.00311
Mg3 0.00046 -0.00195 0.00298
Mg4 -0.00037 0.00039 0.00333
Mg5 0.00203 -0.00013 -0.02105
Mg6 0.00052 -0.00153 0.00394
Te1 -0.00781 -0.03397 -0.12291
Te2 0.00318 0.00621 -0.02841
I1 0.00069 0.00039 -0.00193
I2 -0.00042 -0.00032 0.00025
I3 -0.02283 0.03824 0.04110
I4 -0.00062 -0.00030 -0.00066
I5 -0.00126 -0.00192 0.00811
I6 0.00250 0.00252 0.00414
I7 -0.00448 -0.00026 0.01229
I8 0.00513 -0.00056 0.00503
I9 -0.00021 0.00045 -0.00045
I10 0.01983 0.00505 0.02722
I11 0.02003 -0.00442 0.02594
I12 -0.00926 -0.01773 0.02160
I13 0.00020 -0.00044 -0.00258
I14 -0.00049 0.00496 0.00509
I15 -0.00668 0.00196 0.01940
I16 0.00030 0.00060 -0.00248
I17 0.00047 0.00071 -0.00253
I18 -0.00009 -0.00105 -0.00005
I19 -0.00035 0.00026 -0.00167
I20 0.00014 -0.00028 -0.00148

Te1 moved by -0.00251 -0.00433 -0.01414
Mg1 0.00051 -0.00134 -0.00488
Mg2 0.00033 0.00036 -0.00354
Mg3 -0.00054 -0.00004 -0.00257
Mg4 0.00036 -0.00039 -0.00332
Mg5 -0.00200 0.00007 0.02109
Mg6 -0.00067 0.00137 -0.00174
Te1 0.00838 0.03435 0.12420
Te2 -0.00275 -0.00797 0.02617
I1 0.00046 0.00087 0.00136
I2 -0.00027 -0.00006 0.00259
I3 0.02168 -0.04325 -0.03998
I4 -0.00053 -0.00096 0.00125
I5 0.00067 0.00756 -0.00671
I6 -0.00463 0.00080 -0.00440
I7 0.00542 0.00093 -0.01374
I8 -0.00346 0.00233 -0.00301
I9 -0.00008 -0.00064 0.00193
I10 -0.02052 -0.00692 -0.02869
I11 -0.01901 0.00107 -0.02635
I12 0.01004 0.01238 -0.02307
I13 0.00008 0.00064 0.00109
I14 0.00034 0.00201 -0.00467
I15 0.00596 -0.00333 -0.01835
I16 0.00040 -0.00022 -0.00036
I17 0.00013 0.00030 -0.00084
I18 -0.00051 0.00005 0.00342
I19 -0.00050 0.00003 0.00191
I20 0.00071 0.00001 0.00121

I1 moved by 0.01500 0.00000 -0.00001
Mg1 0.00450 0.00381 0.00382
Mg2 0.01163 0.00101 -0.00931
Mg3 0.00434 -0.00477 0.00497
Mg4 -0.00002 0.00012 -0.00066
Mg5 -0.00001 -0.00010 0.00005
Mg6 -0.00012 -0.00018 0.00042
Te1 0.00025 0.00086 0.00117
Te2 0.00009 -0.00083 -0.00121
I1 -0.05050 0.00043 0.00040
I2 0.00468 -0.00015 0.00775
I3 -0.00017 -0.00353 -0.00022
I4 -0.00073 0.00233 -0.00286
I5 -0.00018 0.00275 0.00070
I6 -0.00099 0.00161 0.00000
I7 0.00049 0.00049 -0.00086
I8 0.00094 0.00084 0.00108
I9 -0.00014 -0.00034 0.00078
I10 -0.00088 -0.00090 -0.00117
I11 0.00215 -0.00146 -0.00177
I12 0.00045 -0.00225 0.00040
I13 0.01230 -0.00001 -0.00066
I14 -0.00013 0.00355 0.00020
I15 -0.00027 -0.00100 0.00166
I16 0.01216 0.00029 -0.00131
I17 0.00044 0.00041 -0.00180
I18 -0.00037 -0.00330 -0.00150
I19 -0.00042 0.00038 0.00017
I20 0.00051 -0.00007 -0.00026

I1 moved by -0.01500 0.00000 0.00001
Mg1 -0.00437 -0.00389 -0.00617
Mg2 -0.01061 0.00099 0.00810
Mg3 -0.00444 0.00298 -0.00470
Mg4 0.00002 -0.00012 0.00068
Mg5 0.00001 0.00010 -0.00005
Mg6 -0.00003 0.00003 0.00179
Te1 -0.00068 0.00099 0.00108
Te2 0.00035 -0.00101 -0.00106
I1 0.05091 0.00083 0.00009
I2 -0.00540 -0.00024 -0.00499
I3 0.00035 -0.00351 -0.00020
I4 -0.00045 -0.00360 0.00347
I5 -0.00037 0.00298 0.00067
I6 -0.00117 0.00170 -0.00026
I7 0.00054 0.00032 -0.00064
I8 0.00079 0.00090 0.00096
I9 -0.00014 0.00014 0.00070
I10 -0.00084 -0.00084 -0.00087
I11 -0.00001 -0.00185 0.00207
I12 0.00009 -0.00349 -0.00176
I13 -0.01202 -0.00001 -0.00084
I14 -0.00005 0.00350 0.00022
I15 -0.00076 0.00017 -0.00015
I16 -0.01147 0.00031 -0.00155
I17 0.00015 0.00056 -0.00157
I18 -0.00027 0.00231 0.00489
I19 -0.00043 -0.00010 0.00009
I20 0.00033 -0.00016 -0.00001

I1 moved by 0.00491 0.01418 -0.00002
Mg1 0.00546 0.01087 0.00677
Mg2 0.00376 0.00494 -0.00322
Mg3 -0.00289 0.00787 -0.00507
Mg4 0.00141 -0.00238 0.00013
Mg5 0.00026 -0.00009 0.00016
Mg6 -0.00156 -0.00263 0.00040
Te1 -0.00005 0.00119 0.00081
Te2 0.00015 -0.00122 -0.00072
I1 -0.01590 -0.04813 0.00043
I2 0.00124 -0.00239 0.00339
I3 -0.00003 -0.00333 -0.00018
I4 0.00219 0.00333 -0.00629
I5 -0.00026 0.00299 0.00051
I6 -0.00104 0.00177 -0.00033
I7 0.00048 0.00046 -0.00078
I8 0.00082 0.00074 0.00100
I9 -0.00036 0.00047 0.00071
I10 -0.00078 -0.00097 -0.00100
I11 0.00146 -0.00159 -0.00053
I12 0.00076 -0.00194 0.00157
I13 0.00410 0.00355 -0.00024
I14 -0.00013 0.00353 0.00000
I15 -0.00092 0.00030 -0.00035
I16 0.00419 0.00368 -0.00172
I17 0.00043 0.00854 -0.00221
I18 -0.00300 0.00120 0.00599
I19 -0.00019 0.00086 0.00022
I20 0.00040 0.00839 0.00052

I1 moved by -0.00491 -0.01418 0.00002
Mg1 -0.00578 -0.01149 -0.00972
Mg2 -0.00364 -0.00302 0.00276
Mg3 0.00253 -0.00958 0.00518
Mg4 -0.00140 0.00237 -0.00010
Mg5 -0.00026 0.00009 -0.00016
Mg6 0.00141 0.00251 0.00181
Te1 -0.00039 0.00065 0.00145
Te2 0.00028 -0.00062 -0.00154
I1 0.01764 0.04986 0.00007
I2 -0.00190 0.00203 -0.00053
I3 0.00021 -0.00370 -0.00024
I4 -0.00332 -0.00456 0.00679
I5 -0.00029 0.00274 0.00086
I6 -0.00111 0.00154 0.00008
I7 0.00054 0.00036 -0.00070
I8 0.00090 0.00100 0.00102
I9 0.00008 -0.00067 0.00076
I10 -0.00094 -0.00077 -0.00103
I11 0.00070 -0.00171 0.00079
I12 -0.00019 -0.00377 -0.00289
I13 -0.00396 -0.00337 -0.00124
I14 -0.00005 0.00351 0.00041
I15 -0.00009 -0.00112 0.00185
I16 -0.00335 -0.00327 -0.00112
I17 0.00016 -0.00732 -0.00117
I18 0.00241 -0.00217 -0.00263
I19 -0.00066 -0.00059 0.00004
I20 0.00046 -0.00890 -0.00079

I1 moved by 0.00251 0.00433 0.01414
Mg1 0.00771 0.01372 0.01444
Mg2 -0.01073 0.00212 0.01192
Mg3 0.00512 -0.00894 0.01178
Mg4 0.00090 -0.00110 0.00238
Mg5 0.00000 0.00027 -0.00027
Mg6 0.00001 -0.00038 0.00327
Te1 0.00004 0.00115 -0.00068
Te2 0.00034 -0.00048 -0.00215
I1 -0.00767 -0.01396 -0.05915
I2 0.00623 -0.00083 0.00814
I3 -0.00038 -0.00294 0.00012
I4 -0.00272 -0.00469 0.00374
I5 -0.00050 0.00250 0.00086
I6 -0.00088 0.00153 0.00027
I7 0.00044 0.00027 -0.00051
I8 0.00107 0.00084 0.00116
I9 -0.00018 -0.00001 0.00002
I10 -0.00056 -0.00097 -0.00065
I11 0.00010 -0.00185 0.00207
I12 0.00096 -0.00153 0.00295
I13 0.00231 0.00059 -0.00254
I14 -0.00017 0.00362 0.00022
I15 -0.00008 -0.00152 0.00251
I16 0.00241 0.00188 -0.00345
I17 0.00026 0.00364 -0.00300
I18 -0.00400 0.00491 0.00830
I19 -0.00033 0.00039 -0.00056
I20 0.00030 0.00176 -0.00119

I1 moved by -0.00251 -0.00433 -0.01414
Mg1 -0.00812 -0.01456 -0.01725
Mg2 0.01109 -0.00009 -0.01238
Mg3 -0.00532 0.00721 -0.01139
Mg4 -0.00089 0.00110 -0.00239
Mg5 -0.00001 -0.00026 0.00027
Mg6 -0.00017 0.00025 -0.00108
Te1 -0.00046 0.00072 0.00292
Te2 0.00011 -0.00135 -0.00012
I1 0.00920 0.01586 0.05940
I2 -0.00708 0.00047 -0.00547
I3 0.00054 -0.00409 -0.00053
I4 0.00159 0.00347 -0.00317
I5 -0.00005 0.00322 0.00052
I6 -0.00128 0.00177 -0.00052
I7 0.00058 0.00054 -0.00097
I8 0.00065 0.00089 0.00087
I9 -0.00011 -0.00019 0.00146
I10 -0.00116 -0.00077 -0.00137
I11 0.00202 -0.00147 -0.00176
I12 -0.00037 -0.00413 -0.00417
I13 -0.00202 -0.00035 0.00106
I14 0.00000 0.00342 0.00019
I15 -0.00093 0.00066 -0.00098
I16 -0.00169 -0.00152 0.00059
I17 0.00034 -0.00265 -0.00038
I18 0.00349 -0.00603 -0.00510
I19 -0.00052 -0.00011 0.00082
I20 0.00056 -0.00200 0.00094

I2 moved by 0.01500 0.00000 -0.00001
Mg1 0.00428 -0.00342 0.00352
Mg2 0.00925 0.00101 -0.00741
Mg3 0.00408 0.00226 0.00470
Mg4 -0.00003 -0.00009 -0.00068
Mg5 -0.00003 0.00006 -0.00003
Mg6 -0.00010 0.00003 0.00045
Te1 0.00020 0.00099 0.00099
Te2 0.00015 -0.00156 -0.00095
I1 0.00563 0.00055 0.00592
I2 -0.04787 -0.00016 0.00040
I3 -0.00025 -0.00317 0.00018
I4 0.01124 -0.00062 0.00041
I5 0.00039 0.00365 -0.00035
I6 -0.00085 0.00110 0.00068
I7 0.00046 0.00035 -0.00069
I8 0.00080 0.00085 0.00101
I9 -0.00002 -0.00006 0.00058
I10 -0.00088 -0.00087 -0.00099
I11 0.00107 -0.00165 0.00021
I12 0.00021 -0.00286 -0.00042
I13 0.00009 0.00297 -0.00393
I14 0.00013 0.00346 -0.00002
I15 -0.00045 -0.00022 0.00086
I16 0.00026 -0.00252 -0.00446
I17 0.00031 0.00074 -0.00166
I18 0.01181 -0.00050 0.00181
I19 -0.00030 0.00004 0.00002
I20 0.00043 -0.00035 -0.00012

I2 moved by -0.01500 0.00000 0.00001
Mg1 -0.00408 0.00335 -0.00556
Mg2 -0.01007 0.00099 0.00773
Mg3 -0.00411 -0.00405 -0.00412
Mg4 0.00003 0.00010 0.00066
Mg5 0.00002 -0.00006 0.00003
Mg6 -0.00006 -0.00018 0.00173
Te1 -0.00064 0.00085 0.00129
Te2 0.00029 -0.00028 -0.00130
I1 -0.00446 0.00070 -0.00644
I2 0.04786 -0.00023 0.00137
I3 0.00045 -0.00387 -0.00059
I4 -0.01239 -0.00042 0.00020
I5 -0.00093 0.00209 0.00169
I6 -0.00132 0.00221 -0.00095
I7 0.00056 0.00047 -0.00080
I8 0.00092 0.00089 0.00102
I9 -0.00026 -0.00018 0.00090
I10 -0.00085 -0.00087 -0.00105
I11 0.00109 -0.00166 0.00005
I12 0.00035 -0.00287 -0.00094
I13 0.00024 -0.00276 0.00243
I14 -0.00030 0.00358 0.00044
I15 -0.00057 -0.00059 0.00064
I16 0.00047 0.00289 0.00160
I17 0.00029 0.00026 -0.00171
I18 -0.01241 -0.00072 0.00158
I19 -0.00055 0.00027 0.00025
I20 0.00042 0.00008 -0.00014

I2 moved by 0.00491 0.01418 -0.00002
Mg1 -0.00224 0.00813 -0.00537
Mg2 0.00336 0.00493 -0.00280
Mg3 0.00509 0.00901 0.00760
Mg4 -0.00146 -0.00249 -0.00060
Mg5 0.00004 -0.00018 0.00011
Mg6 0.00131 -0.00246 0.00121
Te1 0.00059 0.00074 0.00088
Te2 0.00105 -0.00129 -0.00077
I1 0.00224 -0.00163 0.00173
I2 -0.01624 -0.04644 0.00141
I3 -0.00023 -0.00226 0.00114
I4 0.00335 0.00283 0.00098
I5 0.00004 0.00316 0.00010
I6 -0.00180 0.00208 -0.00116
I7 0.00042 0.00037 -0.00059
I8 0.00047 0.00085 0.00084
I9 -0.00012 0.00850 0.00137
I10 -0.00098 -0.00092 -0.00104
I11 0.00104 -0.00149 0.00026
I12 0.00023 -0.00308 -0.00066
I13 0.00274 0.00369 -0.00703
I14 -0.00018 0.00364 0.00012
I15 -0.00059 -0.00013 0.00075
I16 -0.00225 0.00188 0.00277
I17 0.00051 0.00122 -0.00161
I18 0.00369 0.00299 0.00115
I19 -0.00027 0.00790 -0.00061
I20 0.00020 0.00043 -0.00016

I2 moved by -0.00491 -0.01418 0.00002
Mg1 0.00267 -0.00826 0.00348
Mg2 -0.00333 -0.00286 0.00242
Mg3 -0.00472 -0.01031 -0.00648
Mg4 0.00145 0.00247 0.00058
Mg5 -0.00004 0.00017 -0.00011
Mg6 -0.00147 0.00233 0.00096
Te1 -0.00103 0.00110 0.00138
Te2 -0.00061 -0.00056 -0.00148
I1 -0.00113 0.00286 -0.00235
I2 0.01500 0.04564 0.00038
I3 0.00041 -0.00480 -0.00160
I4 -0.00436 -0.00407 -0.00039
I5 -0.00059 0.00257 0.00127
I6 -0.00037 0.00123 0.00090
I7 0.00060 0.00045 -0.00089
I8 0.00125 0.00089 0.00118
I9 -0.00017 -0.00847 0.00011
I10 -0.00074 -0.00082 -0.00098
I11 0.00112 -0.00182 -0.00001
I12 0.00032 -0.00265 -0.00071
I13 -0.00247 -0.00350 0.00563
I14 0.00001 0.00340 0.00029
I15 -0.00043 -0.00069 0.00074
I16 0.00292 -0.00153 -0.00559
I17 0.00009 -0.00021 -0.00175
I18 -0.00445 -0.00402 0.00223
I19 -0.00058 -0.00784 0.00088
I20 0.00066 -0.00070 -0.00009

I2 moved by 0.00251 0.00433 0.01414
Mg1 0.00489 -0.00701 0.01001
Mg2 -0.00972 0.00223 0.01110
Mg3 0.00708 0.01149 0.01483
Mg4 0.00010 -0.00032 0.00213
Mg5 0.00021 0.00016 -0.00018
Mg6 0.00085 -0.00133 0.00337
Te1 0.00100 0.00049 -0.00017
Te2 -0.00007 -0.00027 -0.00220
I1 0.00751 -0.00019 0.00661
I2 -0.00902 -0.01395 -0.05372
I3 -0.00060 -0.00144 0.00198
I4 0.00151 0.00006 -0.00145
I5 -0.00105 0.00182 0.00154
I6 -0.00015 0.00085 0.00158
I7 0.00040 0.00030 -0.00063
I8 0.00126 0.00089 0.00125
I9 -0.00028 0.00193 -0.00032
I10 -0.00081 -0.00098 -0.00098
I11 0.00131 -0.00153 0.00044
I12 0.00015 -0.00335 -0.00042
I13 -0.00202 -0.00404 0.00295
I14 -0.00049 0.00377 0.00053
I15 -0.00087 -0.00036 0.00143
I16 -0.00335 0.00575 0.00540
I17 0.00038 0.00082 -0.00232
I18 0.00186 0.00119 -0.00067
I19 -0.00049 0.00305 -0.00125
I20 0.00040 -0.00004 -0.00084

I2 moved by -0.00251 -0.00433 -0.01414
Mg1 -0.00460 0.00687 -0.01215
Mg2 0.00949 -0.00026 -0.01146
Mg3 -0.00661 -0.01255 -0.01379
Mg4 -0.00010 0.00032 -0.00213
Mg5 -0.00021 -0.00017 0.00018
Mg6 -0.00101 0.00120 -0.00116
Te1 -0.00148 0.00134 0.00243
Te2 0.00053 -0.00156 -0.00006
I1 -0.00621 0.00142 -0.00701
I2 0.00795 0.01294 0.05559
I3 0.00078 -0.00567 -0.00249
I4 -0.00265 -0.00135 0.00201
I5 0.00050 0.00393 -0.00019
I6 -0.00202 0.00250 -0.00190
I7 0.00061 0.00052 -0.00088
I8 0.00044 0.00087 0.00079
I9 -0.00001 -0.00217 0.00176
I10 -0.00089 -0.00077 -0.00106
I11 0.00084 -0.00180 -0.00018
I12 0.00041 -0.00237 -0.00095
I13 0.00229 0.00420 -0.00438
I14 0.00032 0.00326 -0.00011
I15 -0.00014 -0.00047 0.00007
I16 0.00395 -0.00526 -0.00805
I17 0.00022 0.00019 -0.00103
I18 -0.00248 -0.00217 0.00405
I19 -0.00036 -0.00275 0.00150
I20 0.00045 -0.00023 0.00060

I3 moved by 0.01500 0.00000 -0.00001
Mg1 0.00038 -0.00029 -0.00044
Mg2 -0.00043 0.00095 0.00025
Mg3 0.00030 -0.00034 0.00083
Mg4 -0.00025 0.00000 0.00035
Mg5 -0.00087 0.00023 -0.00013
Mg6 0.00003 -0.00013 0.00146
Te1 0.01936 -0.02146 -0.01941
Te2 0.00008 0.00008 -0.00185
I1 0.00031 0.00059 -0.00072
I2 -0.00070 -0.00041 0.00081
I3 -0.03398 0.02457 0.02473
I4 -0.00061 -0.00065 0.00022
I5 0.00385 0.00328 -0.00057
I6 -0.00081 0.00088 0.00054
I7 0.00015 0.00038 0.00008
I8 0.00126 0.00085 0.00130
I9 -0.00018 -0.00021 0.00064
I10 0.00608 -0.00452 -0.00203
I11 0.00050 0.00037 0.00198
I12 0.00237 -0.00274 -0.00513
I13 0.00038 0.00028 -0.00099
I14 0.00033 0.00247 0.00146
I15 0.00112 -0.00353 -0.00083
I16 0.00056 0.00002 -0.00183
I17 0.00034 0.00052 -0.00179
I18 0.00041 -0.00062 0.00071
I19 -0.00029 -0.00033 0.00069
I20 0.00031 -0.00021 -0.00030

I3 moved by -0.01500 0.00000 0.00001
Mg1 -0.00021 0.00043 -0.00175
Mg2 0.00050 0.00105 -0.00067
Mg3 -0.00037 -0.00165 -0.00041
Mg4 0.00025 0.00000 -0.00035
Mg5 0.00087 -0.00022 0.00016
Mg6 -0.00019 -0.00002 0.00073
Te1 -0.01970 0.02277 0.02124
Te2 0.00042 -0.00188 -0.00042
I1 0.00083 0.00066 0.00014
I2 0.00001 0.00002 0.00201
I3 0.03399 -0.03098 -0.02454
I4 -0.00054 -0.00060 0.00037
I5 -0.00438 0.00253 0.00197
I6 -0.00134 0.00243 -0.00081
I7 0.00088 0.00045 -0.00156
I8 0.00045 0.00089 0.00072
I9 -0.00011 0.00001 0.00083
I10 -0.00778 0.00259 -0.00008
I11 0.00163 -0.00368 -0.00174
I12 -0.00179 -0.00300 0.00369
I13 -0.00009 -0.00008 -0.00049
I14 -0.00051 0.00458 -0.00104
I15 -0.00214 0.00268 0.00230
I16 0.00013 0.00036 -0.00100
I17 0.00026 0.00049 -0.00157
I18 -0.00104 -0.00038 0.00268
I19 -0.00057 0.00061 -0.00043
I20 0.00054 -0.00006 0.00005

I3 moved by 0.00491 0.01418 -0.00002
Mg1 0.00090 -0.00011 -0.00208
Mg2 -0.00017 0.00060 -0.00085
Mg3 -0.00025 -0.00114 -0.00004
Mg4 -0.00009 0.00040 -0.00081
Mg5 0.00084 0.00030 0.00107
Mg6 -0.00020 0.00012 0.00071
Te1 -0.01352 0.03562 0.02548
Te2 0.00008 -0.00604 0.00181
I1 0.00048 0.00080 0.00008
I2 -0.00012 0.00090 0.00296
I3 0.01485 -0.05228 -0.02808
I4 -0.00056 -0.00063 0.00037
I5 0.00075 0.00643 -0.00199
I6 -0.00102 0.00469 0.00002
I7 -0.00014 0.00522 0.00033
I8 0.00005 0.00096 0.00061
I9 -0.00017 -0.00020 0.00083
I10 -0.00032 -0.00022 -0.00224
I11 0.00220 -0.00032 0.00265
I12 0.00083 -0.00633 -0.00190
I13 0.00014 0.00016 -0.00021
I14 -0.00095 0.00537 -0.00061
I15 -0.00291 0.00507 0.00251
I16 0.00036 0.00028 -0.00133
I17 0.00027 0.00044 -0.00149
I18 -0.00080 -0.00055 0.00256
I19 -0.00094 0.00073 -0.00064
I20 0.00042 -0.00027 0.00028

I3 moved by -0.00491 -0.01418 0.00002
Mg1 -0.00074 0.00025 -0.00011
Mg2 0.00025 0.00140 0.00042
Mg3 0.00018 -0.00087 0.00046
Mg4 0.00008 -0.00040 0.00082
Mg5 -0.00083 -0.00031 -0.00109
Mg6 0.00004 -0.00027 0.00149
Te1 0.01372 -0.03434 -0.02408
Te2 0.00032 0.00417 -0.00402
I1 0.00067 0.00045 -0.00067
I2 -0.00056 -0.00126 -0.00007
I3 -0.01533 0.04591 0.02857
I4 -0.00058 -0.00062 0.00022
I5 -0.00127 -0.00065 0.00331
I6 -0.00113 -0.00127 -0.00024
I7 0.00119 -0.00461 -0.00185
I8 0.00166 0.00079 0.00142
I9 -0.00012 0.00000 0.00065
I10 -0.00147 -0.00153 0.00023
I11 -0.00004 -0.00301 -0.00244
I12 -0.00029 0.00062 0.00055
I13 0.00014 0.00003 -0.00127
I14 0.00078 0.00166 0.00101
I15 0.00194 -0.00592 -0.00107
I16 0.00033 0.00011 -0.00150
I17 0.00034 0.00057 -0.00188
I18 0.00021 -0.00046 0.00080
I19 0.00009 -0.00045 0.00090
I20 0.00043 -0.00001 -0.00055

I3 moved by 0.00251 0.00433 0.01414
Mg1 0.00030 -0.00045 -0.00199
Mg2 -0.00001 0.00098 -0.00078
Mg3 -0.00005 -0.00082 -0.00017
Mg4 0.00030 -0.00011 -0.00078
Mg5 0.00095 -0.00039 0.00243
Mg6 -0.00059 0.00057 0.00038
Te1 -0.01870 0.03920 0.04082
Te2 -0.00019 -0.00652 0.00593
I1 0.00051 0.00071 0.00011
I2 0.00007 0.00140 0.00367
I3 0.02492 -0.05197 -0.05703
I4 -0.00058 -0.00084 0.00039
I5 -0.00091 0.00616 -0.00247
I6 -0.00144 0.00378 -0.00151
I7 0.00124 0.00242 -0.00186
I8 -0.00034 0.00135 0.00000
I9 -0.00012 -0.00014 0.00081
I10 -0.00184 -0.00111 -0.00451
I11 0.00260 0.00136 0.00387
I12 -0.00352 -0.00410 0.00455
I13 0.00004 0.00027 -0.00019
I14 0.00085 0.00281 0.00203
I15 -0.00358 0.00683 0.00245
I16 0.00015 0.00020 -0.00106
I17 0.00013 0.00031 -0.00137
I18 -0.00142 -0.00030 0.00306
I19 0.00052 -0.00160 0.00287
I20 0.00071 0.00000 0.00037

I3 moved by -0.00251 -0.00433 -0.01414
Mg1 -0.00013 0.00058 -0.00020
Mg2 0.00008 0.00102 0.00036
Mg3 -0.00002 -0.00117 0.00060
Mg4 -0.00030 0.00012 0.00078
Mg5 -0.00096 0.00038 -0.00244
Mg6 0.00042 -0.00070 0.00181
Te1 0.01958 -0.03926 -0.04007
Te2 0.00064 0.00472 -0.00817
I1 0.00063 0.00055 -0.00070
I2 -0.00074 -0.00172 -0.00075
I3 -0.02615 0.04701 0.05831
I4 -0.00057 -0.00042 0.00020
I5 0.00033 -0.00046 0.00383
I6 -0.00071 -0.00045 0.00124
I7 -0.00022 -0.00160 0.00039
I8 0.00205 0.00039 0.00202
I9 -0.00016 -0.00006 0.00067
I10 0.00012 -0.00059 0.00254
I11 -0.00047 -0.00481 -0.00378
I12 0.00417 -0.00164 -0.00603
I13 0.00025 -0.00007 -0.00129
I14 -0.00104 0.00425 -0.00168
I15 0.00263 -0.00777 -0.00103
I16 0.00055 0.00019 -0.00178
I17 0.00046 0.00069 -0.00200
I18 0.00078 -0.00070 0.00036
I19 -0.00134 0.00182 -0.00254
I20 0.00014 -0.00027 -0.00063

I5 moved by 0.01500 0.00000 -0.00001
Mg1 -0.00043 0.00007 -0.00061
Mg2 0.00034 0.00142 0.00042
Mg3 -0.00021 -0.00104 0.00057
Mg4 0.00039 -0.00073 0.00064
Mg5 -0.00088 -0.00024 -0.00013
Mg6 -0.00006 0.00008 0.00146
Te1 -0.00034 -0.00007 0.00042
Te2 0.01979 0.02139 -0.02181
I1 0.00067 0.00061 -0.00055
I2 0.00030 -0.00008 0.00046
I3 0.00421 -0.00391 -0.00147
I4 -0.00040 -0.00018 0.00083
I5 -0.03433 -0.02515 0.02576
I6 0.00590 0.00531 -0.00115
I7 0.00014 0.00044 0.00008
I8 0.00028 -0.00115 0.00286
I9 -0.00019 0.00001 0.00066
I10 -0.00059 -0.00010 -0.00035
I11 0.00147 -0.00163 0.00040
I12 0.00068 -0.00182 0.00055
I13 0.00004 0.00002 -0.00112
I14 0.00200 0.00339 -0.00423
I15 0.00113 0.00272 -0.00083
I16 0.00027 0.00017 -0.00153
I17 0.00041 0.00050 -0.00195
I18 -0.00065 -0.00027 0.00114
I19 -0.00049 0.00016 0.00000
I20 0.00054 0.00009 -0.00051

I5 moved by -0.01500 0.00000 0.00001
Mg1 0.00058 0.00007 -0.00159
Mg2 -0.00026 0.00058 -0.00084
Mg3 0.00014 -0.00096 -0.00015
Mg4 -0.00039 0.00072 -0.00064
Mg5 0.00088 0.00023 0.00015
Mg6 -0.00010 -0.00022 0.00073
Te1 -0.00003 0.00187 0.00184
Te2 -0.01927 -0.02270 0.01911
I1 0.00048 0.00064 -0.00004
I2 -0.00101 -0.00030 0.00240
I3 -0.00401 -0.00321 0.00108
I4 -0.00076 -0.00107 -0.00025
I5 0.03361 0.03025 -0.02377
I6 -0.00804 -0.00181 0.00081
I7 0.00089 0.00037 -0.00157
I8 0.00141 0.00289 -0.00085
I9 -0.00010 -0.00020 0.00081
I10 -0.00112 -0.00164 -0.00169
I11 0.00068 -0.00167 -0.00015
I12 -0.00013 -0.00392 -0.00193
I13 0.00025 0.00018 -0.00035
I14 -0.00216 0.00366 0.00458
I15 -0.00215 -0.00351 0.00230
I16 0.00042 0.00021 -0.00130
I17 0.00020 0.00051 -0.00142
I18 0.00004 -0.00072 0.00221
I19 -0.00036 0.00011 0.00026
I20 0.00032 -0.00036 0.00025

I5 moved by 0.00491 0.01418 -0.00002
Mg1 -0.00019 -0.00046 -0.00009
Mg2 -0.00042 0.00091 0.00115
Mg3 -0.00007 -0.00062 0.00117
Mg4 0.00040 -0.00050 0.00075
Mg5 -0.00141 0.00015 -0.00118
Mg6 0.00012 0.00043 0.00170
Te1 -0.00019 -0.00484 -0.00223
Te2 0.02731 0.04940 -0.04057
I1 0.00050 0.00079 -0.00078
I2 0.00060 -0.00011 -0.00010
I3 0.00174 -0.00022 0.00160
I4 0.00007 0.00023 0.00145
I5 -0.03831 -0.06536 0.04662
I6 0.00296 0.00468 0.00045
I7 0.00095 0.00548 -0.00133
I8 -0.00063 0.00087 -0.00030
I9 -0.00015 -0.00020 0.00059
I10 -0.00073 0.00252 -0.00070
I11 0.00213 -0.00156 0.00071
I12 0.00139 -0.00032 0.00092
I13 0.00025 0.00028 -0.00157
I14 0.00072 -0.00007 -0.00141
I15 0.00302 0.00718 -0.00214
I16 0.00031 -0.00003 -0.00189
I17 0.00032 0.00042 -0.00193
I18 -0.00079 0.00082 -0.00022
I19 -0.00049 0.00009 -0.00005
I20 0.00061 0.00002 -0.00062

I5 moved by -0.00491 -0.01418 0.00002
Mg1 0.00035 0.00060 -0.00211
Mg2 0.00051 0.00107 -0.00156
Mg3 -0.00002 -0.00139 -0.00073
Mg4 -0.00040 0.00052 -0.00075
Mg5 0.00141 -0.00015 0.00117
Mg6 -0.00027 -0.00055 0.00051
Te1 -0.00024 0.00663 0.00445
Te2 -0.02557 -0.04934 0.03598
I1 0.00064 0.00047 0.00018
I2 -0.00130 -0.00026 0.00294
I3 -0.00166 -0.00683 -0.00199
I4 -0.00122 -0.00149 -0.00085
I5 0.03631 0.06899 -0.04282
I6 -0.00497 -0.00130 -0.00072
I7 0.00009 -0.00445 -0.00018
I8 0.00235 0.00086 0.00234
I9 -0.00014 0.00000 0.00089
I10 -0.00098 -0.00439 -0.00131
I11 0.00002 -0.00175 -0.00046
I12 -0.00085 -0.00542 -0.00234
I13 0.00004 -0.00008 0.00010
I14 -0.00090 0.00706 0.00185
I15 -0.00394 -0.00782 0.00352
I16 0.00037 0.00042 -0.00095
I17 0.00028 0.00057 -0.00145
I18 0.00021 -0.00184 0.00362
I19 -0.00036 0.00018 0.00031
I20 0.00024 -0.00030 0.00036

I5 moved by 0.00251 0.00433 0.01414
Mg1 0.00010 -0.00003 -0.00118
Mg2 -0.00025 0.00151 -0.00033
Mg3 0.00021 -0.00077 0.00000
Mg4 0.00011 -0.00031 -0.00014
Mg5 0.00028 0.00052 0.00174
Mg6 -0.00032 -0.00067 0.00065
Te1 -0.00063 0.00323 0.00629
Te2 -0.00674 -0.01432 0.02026
I1 0.00058 0.00049 -0.00024
I2 -0.00099 -0.00041 0.00201
I3 -0.00032 -0.00476 -0.00201
I4 0.00069 0.00159 0.00356
I5 0.00928 0.01680 -0.03477
I6 -0.00102 0.00300 -0.00311
I7 0.00158 0.00141 -0.00238
I8 0.00159 -0.00175 0.00362
I9 -0.00008 -0.00010 0.00072
I10 -0.00120 -0.00101 -0.00232
I11 0.00044 -0.00208 -0.00058
I12 0.00179 -0.00084 0.00180
I13 0.00007 0.00007 -0.00057
I14 -0.00381 0.00267 0.00532
I15 -0.00181 -0.00375 0.00108
I16 0.00058 0.00006 -0.00133
I17 -0.00002 0.00068 -0.00129
I18 -0.00009 -0.00144 0.00290
I19 -0.00044 0.00032 0.00022
I20 0.00042 -0.00013 0.00005

I5 moved by -0.00251 -0.00433 -0.01414
Mg1 0.00006 0.00017 -0.00102
Mg2 0.00033 0.00050 -0.00009
Mg3 -0.00028 -0.00122 0.00042
Mg4 -0.00010 0.00030 0.00014
Mg5 -0.00028 -0.00052 -0.00174
Mg6 0.00014 0.00051 0.00154
Te1 0.00017 -0.00140 -0.00401
Te2 0.00733 0.01274 -0.02255
I1 0.00057 0.00076 -0.00035
I2 0.00028 0.00002 0.00085
I3 0.00049 -0.00227 0.00159
I4 -0.00178 -0.00275 -0.00283
I5 -0.01004 -0.01142 0.03631
I6 -0.00112 0.00029 0.00285
I7 -0.00056 -0.00059 0.00089
I8 0.00011 0.00357 -0.00167
I9 -0.00020 -0.00010 0.00076
I10 -0.00052 -0.00071 0.00030
I11 0.00170 -0.00123 0.00082
I12 -0.00130 -0.00498 -0.00334
I13 0.00021 0.00013 -0.00091
I14 0.00373 0.00441 -0.00501
I15 0.00079 0.00292 0.00040
I16 0.00012 0.00032 -0.00150
I17 0.00062 0.00032 -0.00208
I18 -0.00051 0.00040 0.00050
I19 -0.00042 -0.00004 0.00004
I20 0.00043 -0.00015 -0.00031

I6 moved by 0.01500 0.00000 -0.00001
Mg1 -0.00003 0.00041 -0.00172
Mg2 0.00000 0.00138 -0.00081
Mg3 -0.00035 -0.00098 -0.00064
Mg4 -0.00028 -0.00066 -0.00087
Mg5 -0.00027 0.00335 0.00194
Mg6 0.00034 -0.00022 0.00031
Te1 0.00062 -0.00036 0.00513
Te2 0.02286 -0.00224 0.01527
I1 0.00066 0.00063 -0.00009
I2 -0.00011 -0.00103 0.00263
I3 0.00034 -0.00354 -0.00062
I4 0.00050 -0.00060 -0.00091
I5 0.00667 0.00457 -0.00104
I6 -0.05485 -0.00447 -0.01951
I7 0.00953 0.00316 -0.00113
I8 0.01505 -0.00087 0.00170
I9 0.00038 0.00090 0.00233
I10 -0.00220 0.00058 -0.00143
I11 0.00064 -0.00204 -0.00031
I12 0.00067 -0.00188 -0.00173
I13 0.00015 -0.00021 -0.00016
I14 -0.00064 0.00489 0.00151
I15 -0.00030 -0.00139 0.00002
I16 0.00034 0.00015 -0.00115
I17 0.00054 0.00069 -0.00107
I18 -0.00026 -0.00040 0.00177
I19 -0.00040 0.00019 0.00036
I20 0.00040 0.00000 0.00023

I6 moved by -0.01500 0.00000 0.00001
Mg1 0.00019 -0.00027 -0.00047
Mg2 0.00008 0.00061 0.00040
Mg3 0.00026 -0.00101 0.00108
Mg4 0.00028 0.00066 0.00088
Mg5 0.00036 -0.00319 -0.00213
Mg6 -0.00050 0.00009 0.00190
Te1 -0.00108 0.00217 -0.00290
Te2 -0.02372 0.00018 -0.01859
I1 0.00048 0.00062 -0.00049
I2 -0.00059 0.00065 0.00021
I3 -0.00018 -0.00347 0.00021
I4 -0.00166 -0.00065 0.00153
I5 -0.00726 0.00102 0.00241
I6 0.05412 0.00782 0.02064
I7 -0.00848 -0.00217 -0.00039
I8 -0.01356 0.00266 0.00009
I9 -0.00067 -0.00109 -0.00084
I10 0.00050 -0.00239 -0.00059
I11 0.00153 -0.00127 0.00057
I12 -0.00012 -0.00384 0.00035
I13 0.00014 0.00041 -0.00131
I14 0.00050 0.00213 -0.00110
I15 -0.00071 0.00057 0.00150
I16 0.00035 0.00023 -0.00168
I17 0.00007 0.00031 -0.00229
I18 -0.00034 -0.00060 0.00160
I19 -0.00045 0.00009 -0.00010
I20 0.00046 -0.00027 -0.00048

I6 moved by 0.00491 0.01418 -0.00002
Mg1 0.00002 0.00025 -0.00136
Mg2 0.00005 0.00087 -0.00037
Mg3 -0.00028 -0.00126 0.00004
Mg4 0.00001 -0.00001 -0.00028
Mg5 0.00369 0.01129 -0.00703
Mg6 0.00003 0.00007 0.00090
Te1 0.00278 -0.00047 0.00314
Te2 0.00353 0.00390 0.00075
I1 0.00056 0.00075 -0.00037
I2 -0.00079 0.00015 0.00088
I3 -0.00056 -0.00036 0.00089
I4 -0.00003 -0.00062 -0.00034
I5 0.00527 0.00524 0.00031
I6 -0.02480 -0.03155 0.00473
I7 0.00527 0.00278 -0.00144
I8 0.00719 -0.00094 0.00138
I9 0.00044 0.00073 0.00200
I10 -0.00271 0.00829 -0.00137
I11 0.00056 -0.00180 -0.00039
I12 0.00043 -0.00245 -0.00148
I13 0.00018 -0.00007 -0.00042
I14 0.00163 0.00464 0.00315
I15 -0.00295 0.00045 -0.00249
I16 0.00035 0.00034 -0.00123
I17 0.00039 0.00051 -0.00155
I18 -0.00030 -0.00054 0.00179
I19 -0.00040 0.00003 0.00018
I20 0.00044 -0.00022 0.00000

I6 moved by -0.00491 -0.01418 0.00002
Mg1 0.00014 -0.00011 -0.00083
Mg2 0.00002 0.00113 -0.00005
Mg3 0.00020 -0.00073 0.00038
Mg4 -0.00001 0.00000 0.00028
Mg5 -0.00324 -0.01057 0.00630
Mg6 -0.00018 -0.00021 0.00130
Te1 -0.00320 0.00226 -0.00081
Te2 -0.00318 -0.00576 -0.00305
I1 0.00058 0.00049 -0.00020
I2 0.00010 -0.00052 0.00193
I3 0.00074 -0.00681 -0.00135
I4 -0.00111 -0.00062 0.00090
I5 -0.00602 0.00043 0.00102
I6 0.02239 0.03407 -0.00421
I7 -0.00413 -0.00191 -0.00006
I8 -0.00550 0.00270 0.00070
I9 -0.00071 -0.00091 -0.00051
I10 0.00097 -0.00978 -0.00067
I11 0.00158 -0.00152 0.00067
I12 0.00014 -0.00326 0.00011
I13 0.00011 0.00026 -0.00102
I14 -0.00183 0.00238 -0.00278
I15 0.00194 -0.00128 0.00398
I16 0.00034 0.00004 -0.00158
I17 0.00021 0.00050 -0.00179
I18 -0.00031 -0.00047 0.00155
I19 -0.00045 0.00025 0.00006
I20 0.00041 -0.00005 -0.00023

I6 moved by 0.00251 0.00433 0.01414
Mg1 -0.00005 0.00059 -0.00177
Mg2 -0.00012 0.00138 -0.00092
Mg3 0.00024 -0.00125 -0.00059
Mg4 0.00006 -0.00032 -0.00073
Mg5 -0.00399 -0.00547 0.01042
Mg6 -0.00013 -0.00044 0.00029
Te1 0.00014 0.00083 0.00625
Te2 0.02072 -0.00257 0.02410
I1 0.00070 0.00042 0.00014
I2 0.00032 -0.00146 0.00337
I3 0.00055 -0.00262 -0.00134
I4 -0.00217 -0.00066 0.00229
I5 0.00099 0.00461 -0.00262
I6 -0.03031 0.00211 -0.04859
I7 0.00360 0.00193 -0.00332
I8 0.00447 0.00014 0.00847
I9 0.00077 0.00142 0.00289
I10 -0.00190 0.00216 -0.00213
I11 0.00048 -0.00211 -0.00046
I12 0.00061 -0.00217 -0.00190
I13 0.00014 -0.00016 -0.00028
I14 0.00211 0.00585 0.00405
I15 0.00222 -0.00280 0.00226
I16 0.00042 0.00034 -0.00109
I17 0.00045 0.00080 -0.00114
I18 -0.00027 -0.00052 0.00180
I19 -0.00035 0.00009 0.00028
I20 0.00031 -0.00014 0.00027

I6 moved by -0.00251 -0.00433 -0.01414
Mg1 0.00021 -0.00044 -0.00042
Mg2 0.00020 0.00062 0.00049
Mg3 -0.00031 -0.00075 0.00101
Mg4 -0.00006 0.00031 0.00073
Mg5 0.00407 0.00562 -0.01043
Mg6 -0.00003 0.00029 0.00191
Te1 -0.00059 0.00100 -0.00399
Te2 -0.02139 0.00068 -0.02695
I1 0.00045 0.00083 -0.00073
I2 -0.00099 0.00103 -0.00048
I3 -0.00037 -0.00440 0.00095
I4 0.00098 -0.00060 -0.00165
I5 -0.00155 0.00111 0.00401
I6 0.02937 0.00107 0.04910
I7 -0.00257 -0.00110 0.00182
I8 -0.00285 0.00165 -0.00658
I9 -0.00102 -0.00155 -0.00131
I10 0.00019 -0.00393 0.00009
I11 0.00167 -0.00120 0.00071
I12 -0.00005 -0.00354 0.00052
I13 0.00015 0.00035 -0.00120
I14 -0.00238 0.00110 -0.00379
I15 -0.00327 0.00204 -0.00084
I16 0.00027 0.00004 -0.00175
I17 0.00015 0.00020 -0.00222
I18 -0.00033 -0.00048 0.00157
I19 -0.00050 0.00018 -0.00002
I20 0.00054 -0.00014 -0.00053

I7 moved by 0.01500 0.00000 -0.00001
Mg1 0.00018 0.00015 -0.00093
Mg2 0.00013 0.00116 0.00003
Mg3 -0.00019 -0.00101 0.00059
Mg4 0.00002 -0.00015 0.00028
Mg5 0.01182 0.00001 0.00982
Mg6 -0.00033 -0.00015 0.00156
Te1 0.00418 0.00337 -0.00564
Te2 0.00462 -0.00339 -0.00790
I1 0.00055 0.00060 -0.00036
I2 -0.00040 -0.00026 0.00134
I3 -0.00028 -0.00410 0.00081
I4 -0.00033 -0.00115 0.00086
I5 -0.00065 0.00346 0.00171
I6 0.00791 0.00343 0.00096
I7 -0.04313 0.00041 -0.00257
I8 0.00105 0.00353 0.00468
I9 0.00137 -0.00006 -0.00174
I10 0.00814 -0.00265 0.00008
I11 0.00127 -0.00431 0.00380
I12 0.00191 0.00026 -0.00332
I13 0.00014 0.00008 -0.00077
I14 0.00155 0.00038 -0.00242
I15 -0.00026 -0.00041 0.00084
I16 0.00040 0.00009 -0.00179
I17 0.00039 0.00071 -0.00203
I18 -0.00032 -0.00051 0.00168
I19 -0.00014 0.00071 0.00071
I20 0.00040 -0.00020 -0.00027

I7 moved by -0.01500 0.00000 0.00001
Mg1 -0.00002 -0.00001 -0.00126
Mg2 -0.00005 0.00083 -0.00045
Mg3 0.00011 -0.00099 -0.00017
Mg4 -0.00002 0.00015 -0.00028
Mg5 -0.01270 -0.00001 -0.01067
Mg6 0.00018 0.00001 0.00063
Te1 -0.00453 -0.00139 0.00787
Te2 -0.00411 0.00141 0.00559
I1 0.00060 0.00065 -0.00023
I2 -0.00029 -0.00012 0.00150
I3 0.00045 -0.00295 -0.00122
I4 -0.00083 -0.00011 -0.00028
I5 0.00009 0.00228 -0.00033
I6 -0.01010 -0.00029 -0.00126
I7 0.04504 0.00041 0.00212
I8 0.00065 -0.00178 -0.00267
I9 -0.00169 -0.00013 0.00329
I10 -0.00990 0.00107 -0.00215
I11 0.00087 0.00099 -0.00356
I12 -0.00136 -0.00598 0.00193
I13 0.00015 0.00012 -0.00071
I14 -0.00172 0.00665 0.00282
I15 -0.00074 -0.00041 0.00061
I16 0.00029 0.00029 -0.00105
I17 0.00021 0.00030 -0.00134
I18 -0.00028 -0.00050 0.00169
I19 -0.00072 -0.00044 -0.00045
I20 0.00045 -0.00007 0.00001

I7 moved by 0.00491 0.01418 -0.00002
Mg1 0.00012 0.00020 -0.00111
Mg2 -0.00011 0.00079 0.00002
Mg3 -0.00027 -0.00112 0.00050
Mg4 0.00026 -0.00003 -0.00004
Mg5 0.00397 0.00324 0.00330
Mg6 -0.00007 -0.00010 0.00116
Te1 0.00255 0.00522 -0.00313
Te2 0.00050 0.00148 -0.00161
I1 0.00065 0.00064 -0.00047
I2 -0.00042 -0.00023 0.00129
I3 -0.00006 0.00131 0.00064
I4 -0.00104 0.00010 -0.00079
I5 -0.00036 0.00791 0.00050
I6 0.00432 0.00372 0.00085
I7 -0.01414 -0.03766 -0.00105
I8 0.00184 0.00292 0.00481
I9 0.00035 -0.00039 -0.00014
I10 -0.00039 -0.00001 -0.00127
I11 0.00021 -0.00135 -0.00128
I12 0.00380 0.00473 -0.00748
I13 0.00012 0.00009 -0.00072
I14 -0.00246 0.00899 0.00518
I15 -0.00044 -0.00196 0.00079
I16 0.00054 0.00038 -0.00158
I17 0.00006 0.00082 -0.00180
I18 -0.00032 -0.00059 0.00173
I19 0.00034 0.00116 0.00172
I20 0.00044 -0.00025 -0.00001

I7 moved by -0.00491 -0.01418 0.00002
Mg1 0.00004 -0.00006 -0.00107
Mg2 0.00018 0.00121 -0.00043
Mg3 0.00019 -0.00088 -0.00006
Mg4 -0.00026 0.00003 0.00005
Mg5 -0.00404 -0.00318 -0.00339
Mg6 -0.00010 -0.00004 0.00105
Te1 -0.00272 -0.00289 0.00496
Te2 0.00005 -0.00357 -0.00083
I1 0.00050 0.00061 -0.00012
I2 -0.00027 -0.00015 0.00153
I3 0.00025 -0.00817 -0.00106
I4 -0.00010 -0.00135 0.00138
I5 -0.00017 -0.00238 0.00086
I6 -0.00660 -0.00044 -0.00112
I7 0.01469 0.03809 0.00047
I8 -0.00015 -0.00118 -0.00282
I9 -0.00062 0.00020 0.00159
I10 -0.00124 -0.00175 -0.00075
I11 0.00193 -0.00199 0.00156
I12 -0.00315 -0.01027 0.00594
I13 0.00016 0.00011 -0.00075
I14 0.00233 -0.00200 -0.00480
I15 -0.00059 0.00114 0.00071
I16 0.00015 0.00000 -0.00126
I17 0.00054 0.00018 -0.00158
I18 -0.00028 -0.00042 0.00163
I19 -0.00117 -0.00086 -0.00142
I20 0.00041 -0.00002 -0.00025

I7 moved by 0.00251 0.00433 0.01414
Mg1 -0.00014 -0.00020 -0.00152
Mg2 -0.00018 0.00101 -0.00063
Mg3 -0.00001 -0.00106 -0.00035
Mg4 0.00008 0.00010 -0.00055
Mg5 0.01481 0.00102 0.01522
Mg6 0.00025 0.00006 0.00037
Te1 -0.00269 -0.00720 0.01607
Te2 -0.00290 0.00907 0.01471
I1 0.00049 0.00062 -0.00010
I2 -0.00032 -0.00008 0.00145
I3 0.00080 -0.00129 -0.00141
I4 0.00017 -0.00185 0.00204
I5 0.00045 0.00364 -0.00081
I6 0.00085 0.00186 -0.00207
I7 -0.00886 -0.01101 -0.05351
I8 0.00046 0.00460 0.00492
I9 -0.00209 -0.00024 0.00333
I10 -0.00043 -0.00018 -0.00336
I11 0.00012 -0.00469 0.00249
I12 -0.00004 -0.00269 -0.00159
I13 0.00003 0.00016 -0.00061
I14 -0.00217 0.00725 0.00283
I15 -0.00035 -0.00088 0.00045
I16 0.00051 0.00021 -0.00082
I17 0.00026 0.00055 -0.00126
I18 -0.00028 -0.00058 0.00174
I19 0.00067 0.00192 0.00270
I20 0.00050 -0.00013 0.00027

I7 moved by -0.00251 -0.00433 -0.01414
Mg1 0.00029 0.00032 -0.00068
Mg2 0.00025 0.00100 0.00021
Mg3 -0.00006 -0.00093 0.00076
Mg4 -0.00008 -0.00010 0.00054
Mg5 -0.01571 -0.00096 -0.01573
Mg6 -0.00040 -0.00020 0.00182
Te1 0.00230 0.00916 -0.01373
Te2 0.00359 -0.01141 -0.01730
I1 0.00065 0.00063 -0.00049
I2 -0.00037 -0.00030 0.00139
I3 -0.00061 -0.00573 0.00097
I4 -0.00130 0.00055 -0.00140
I5 -0.00100 0.00210 0.00220
I6 -0.00299 0.00148 0.00184
I7 0.01036 0.01224 0.05283
I8 0.00123 -0.00298 -0.00305
I9 0.00174 0.00003 -0.00178
I10 -0.00121 -0.00159 0.00132
I11 0.00201 0.00144 -0.00231
I12 0.00058 -0.00307 0.00024
I13 0.00025 0.00004 -0.00086
I14 0.00203 -0.00028 -0.00246
I15 -0.00064 0.00006 0.00100
I16 0.00018 0.00017 -0.00201
I17 0.00034 0.00046 -0.00211
I18 -0.00032 -0.00042 0.00162
I19 -0.00147 -0.00155 -0.00232
I20 0.00035 -0.00015 -0.00052

I8 moved by 0.01500 0.00000 -0.00001
Mg1 0.00024 0.00036 -0.00186
Mg2 -0.00007 0.00173 -0.00098
Mg3 -0.00031 -0.00121 -0.00056
Mg4 -0.00034 -0.00047 -0.00087
Mg5 -0.00035 -0.00321 0.00212
Mg6 0.00017 -0.00036 0.00046
Te1 0.00063 0.00219 0.00515
Te2 0.02409 0.00022 0.01627
I1 0.00065 0.00055 -0.00006
I2 -0.00040 -0.00059 0.00199
I3 0.00049 -0.00450 -0.00125
I4 -0.00059 -0.00054 0.00059
I5 -0.00086 0.00148 0.00199
I6 0.01334 0.00344 0.00078
I7 0.00070 0.00139 -0.00151
I8 -0.05427 0.00700 -0.01970
I9 0.00003 0.00016 0.00131
I10 -0.00131 -0.00048 -0.00145
I11 -0.00028 -0.00316 -0.00029
I12 0.00054 -0.00282 -0.00111
I13 0.00057 -0.00093 0.00083
I14 0.00685 0.00166 -0.00151
I15 0.00849 -0.00300 0.00039
I16 0.00034 0.00006 -0.00133
I17 0.00067 0.00132 -0.00044
I18 -0.00012 -0.00048 0.00203
I19 -0.00043 0.00019 0.00035
I20 0.00151 -0.00003 -0.00137

I8 moved by -0.01500 0.00000 0.00001
Mg1 -0.00009 -0.00021 -0.00034
Mg2 0.00014 0.00027 0.00055
Mg3 0.00024 -0.00079 0.00097
Mg4 0.00035 0.00047 0.00086
Mg5 0.00026 0.00337 -0.00194
Mg6 -0.00033 0.00021 0.00172
Te1 -0.00104 -0.00038 -0.00286
Te2 -0.02236 -0.00229 -0.01749
I1 0.00050 0.00070 -0.00052
I2 -0.00029 0.00021 0.00085
I3 -0.00032 -0.00252 0.00084
I4 -0.00055 -0.00071 0.00000
I5 0.00028 0.00423 -0.00061
I6 -0.01527 -0.00008 -0.00081
I7 0.00031 -0.00057 -0.00001
I8 0.05456 -0.00522 0.02034
I9 -0.00032 -0.00036 0.00017
I10 -0.00043 -0.00126 -0.00059
I11 0.00241 -0.00021 0.00054
I12 0.00002 -0.00289 -0.00028
I13 -0.00028 0.00114 -0.00232
I14 -0.00700 0.00523 0.00194
I15 -0.00955 0.00235 0.00112
I16 0.00036 0.00032 -0.00150
I17 -0.00006 -0.00032 -0.00293
I18 -0.00048 -0.00053 0.00133
I19 -0.00042 0.00009 -0.00009
I20 -0.00064 -0.00025 0.00108

I8 moved by 0.00491 0.01418 -0.00002
Mg1 0.00012 0.00022 -0.00146
Mg2 -0.00010 0.00144 -0.00044
Mg3 -0.00010 -0.00105 0.00008
Mg4 0.00019 -0.00037 -0.00038
Mg5 -0.00381 0.00893 0.00814
Mg6 -0.00015 -0.00030 0.00083
Te1 -0.00264 0.00036 0.00174
Te2 0.01201 0.00466 0.00798
I1 0.00057 0.00047 -0.00019
I2 -0.00039 -0.00033 0.00160
I3 0.00019 -0.00374 -0.00009
I4 -0.00061 -0.00069 0.00031
I5 -0.00237 0.00308 -0.00141
I6 0.00194 0.00100 0.00002
I7 0.00308 0.00191 0.00202
I8 -0.01099 -0.02802 -0.01666
I9 -0.00009 0.00001 0.00089
I10 -0.00063 -0.00077 -0.00078
I11 0.00203 0.00652 0.00019
I12 0.00109 0.00029 -0.00206
I13 -0.00013 0.00029 -0.00094
I14 -0.00119 0.00474 -0.00057
I15 0.00073 0.00020 0.00122
I16 0.00035 0.00010 -0.00147
I17 0.00090 0.00136 -0.00035
I18 -0.00028 -0.00049 0.00175
I19 -0.00037 0.00029 0.00033
I20 0.00065 -0.00013 -0.00029

I8 moved by -0.00491 -0.01418 0.00002
Mg1 0.00004 -0.00009 -0.00073
Mg2 0.00018 0.00056 0.00002
Mg3 0.00003 -0.00095 0.00035
Mg4 -0.00019 0.00036 0.00039
Mg5 0.00354 -0.00868 -0.00782
Mg6 -0.00002 0.00016 0.00137
Te1 0.00223 0.00145 0.00048
Te2 -0.01168 -0.00662 -0.01028
I1 0.00058 0.00078 -0.00039
I2 -0.00031 -0.00005 0.00122
I3 -0.00003 -0.00328 -0.00032
I4 -0.00054 -0.00056 0.00027
I5 0.00183 0.00265 0.00280
I6 -0.00409 0.00233 -0.00031
I7 -0.00206 -0.00110 -0.00345
I8 0.01301 0.02957 0.01839
I9 -0.00020 -0.00020 0.00057
I10 -0.00108 -0.00099 -0.00126
I11 0.00011 -0.00961 0.00006
I12 -0.00054 -0.00614 0.00072
I13 0.00042 -0.00009 -0.00054
I14 0.00099 0.00227 0.00098
I15 -0.00165 -0.00101 0.00031
I16 0.00035 0.00028 -0.00136
I17 -0.00032 -0.00036 -0.00305
I18 -0.00032 -0.00052 0.00161
I19 -0.00048 -0.00001 -0.00008
I20 0.00019 -0.00015 0.00005

I8 moved by 0.00251 0.00433 0.01414
Mg1 -0.00010 0.00050 -0.00189
Mg2 -0.00004 0.00156 -0.00085
Mg3 -0.00009 -0.00132 -0.00050
Mg4 0.00039 -0.00020 -0.00087
Mg5 -0.00643 0.01194 0.01511
Mg6 -0.00013 -0.00056 0.00029
Te1 -0.00150 0.00045 0.00585
Te2 0.02432 0.00385 0.02685
I1 0.00063 0.00055 -0.00011
I2 -0.00037 -0.00043 0.00180
I3 0.00042 -0.00415 -0.00115
I4 -0.00072 -0.00058 0.00069
I5 0.00081 0.00090 0.00308
I6 0.00161 0.00167 0.00741
I7 0.00482 0.00359 0.00271
I8 -0.02577 -0.01880 -0.05511
I9 0.00002 0.00025 0.00135
I10 -0.00122 -0.00043 -0.00137
I11 0.00087 0.00047 -0.00087
I12 0.00117 -0.00178 -0.00259
I13 0.00070 -0.00103 0.00085
I14 -0.00089 0.00285 -0.00324
I15 0.00154 -0.00105 -0.00148
I16 0.00037 0.00012 -0.00138
I17 0.00133 0.00213 0.00081
I18 -0.00018 -0.00073 0.00219
I19 -0.00033 0.00025 0.00044
I20 -0.00124 -0.00003 0.00197

I8 moved by -0.00251 -0.00433 -0.01414
Mg1 0.00026 -0.00036 -0.00030
Mg2 0.00012 0.00043 0.00043
Mg3 0.00002 -0.00067 0.00092
Mg4 -0.00040 0.00020 0.00087
Mg5 0.00600 -0.01123 -0.01465
Mg6 -0.00003 0.00043 0.00191
Te1 0.00110 0.00139 -0.00357
Te2 -0.02285 -0.00586 -0.02853
I1 0.00051 0.00071 -0.00049
I2 -0.00032 0.00005 0.00104
I3 -0.00025 -0.00288 0.00073
I4 -0.00042 -0.00068 -0.00010
I5 -0.00133 0.00479 -0.00165
I6 -0.00369 0.00166 -0.00754
I7 -0.00372 -0.00268 -0.00401
I8 0.02671 0.02001 0.05595
I9 -0.00031 -0.00045 0.00013
I10 -0.00050 -0.00132 -0.00066
I11 0.00126 -0.00383 0.00110
I12 -0.00063 -0.00391 0.00122
I13 -0.00043 0.00127 -0.00238
I14 0.00068 0.00417 0.00364
I15 -0.00250 0.00021 0.00297
I16 0.00032 0.00027 -0.00145
I17 -0.00078 -0.00120 -0.00428
I18 -0.00042 -0.00027 0.00117
I19 -0.00052 0.00003 -0.00017
I20 0.00214 -0.00024 -0.00228

I9 moved by 0.01500 0.00000 -0.00001
Mg1 0.00003 0.00016 -0.00179
Mg2 0.00002 0.00094 -0.00088
Mg3 0.00445 -0.00498 0.00520
Mg4 0.00446 0.00398 0.00489
Mg5 0.00004 -0.00010 0.00005
Mg6 0.00982 -0.00015 -0.00672
Te1 -0.00031 0.00057 0.00119
Te2 -0.00035 -0.00043 -0.00111
I1 0.00057 0.00039 -0.00026
I2 -0.00022 -0.00019 0.00127
I3 0.00006 -0.00354 -0.00018
I4 0.01158 -0.00068 0.00043
I5 -0.00032 0.00288 0.00075
I6 -0.00056 0.00208 0.00059
I7 0.00205 0.00038 -0.00307
I8 0.00104 0.00087 0.00116
I9 -0.05004 -0.00006 0.00112
I10 -0.00044 -0.00131 -0.00036
I11 0.00109 -0.00162 0.00011
I12 0.00017 -0.00272 -0.00079
I13 0.00014 0.00033 -0.00071
I14 0.00015 0.00344 0.00008
I15 -0.00052 -0.00043 0.00064
I16 0.00029 0.00298 -0.00456
I17 0.00509 0.00047 0.00440
I18 -0.00016 -0.00052 0.00155
I19 0.01154 0.00033 0.00026
I20 0.00032 -0.00308 -0.00327

I9 moved by -0.01500 0.00000 0.00001
Mg1 0.00013 -0.00002 -0.00042
Mg2 0.00005 0.00107 0.00044
Mg3 -0.00449 0.00276 -0.00462
Mg4 -0.00444 -0.00376 -0.00473
Mg5 -0.00005 0.00010 -0.00005
Mg6 -0.01088 0.00001 0.00967
Te1 -0.00012 0.00127 0.00109
Te2 0.00079 -0.00141 -0.00113
I1 0.00057 0.00086 -0.00034
I2 -0.00046 -0.00016 0.00157
I3 0.00012 -0.00351 -0.00024
I4 -0.01273 -0.00079 0.00018
I5 -0.00023 0.00286 0.00062
I6 -0.00161 0.00122 -0.00086
I7 -0.00100 0.00043 0.00153
I8 0.00068 0.00087 0.00087
I9 0.05048 -0.00014 -0.00070
I10 -0.00129 -0.00043 -0.00168
I11 0.00107 -0.00169 0.00015
I12 0.00038 -0.00301 -0.00058
I13 0.00015 -0.00013 -0.00078
I14 -0.00032 0.00360 0.00034
I15 -0.00051 -0.00039 0.00086
I16 0.00044 -0.00258 0.00170
I17 -0.00446 0.00053 -0.00771
I18 -0.00043 -0.00052 0.00182
I19 -0.01239 0.00016 0.00002
I20 0.00056 0.00279 0.00298

I9 moved by 0.00491 0.01418 -0.00002
Mg1 0.00149 -0.00241 -0.00089
Mg2 -0.00137 -0.00149 -0.00079
Mg3 -0.00252 0.00700 -0.00428
Mg4 0.00571 0.01116 0.00820
Mg5 -0.00006 0.00005 -0.00004
Mg6 0.00325 0.00392 -0.00152
Te1 0.00073 0.00074 0.00156
Te2 -0.00094 -0.00044 -0.00158
I1 0.00035 0.00120 -0.00035
I2 -0.00025 0.00815 0.00083
I3 -0.00002 -0.00359 -0.00020
I4 0.00333 0.00284 -0.00025
I5 -0.00019 0.00274 0.00073
I6 0.00002 0.00228 0.00126
I7 0.00105 0.00009 -0.00155
I8 0.00116 0.00089 0.00136
I9 -0.01683 -0.04750 0.00028
I10 -0.00171 -0.00049 -0.00194
I11 0.00079 -0.00171 -0.00006
I12 0.00017 -0.00261 -0.00080
I13 0.00036 0.00082 -0.00067
I14 0.00016 0.00349 0.00031
I15 -0.00053 -0.00042 0.00078
I16 0.00302 0.00375 -0.00784
I17 0.00185 -0.00169 0.00030
I18 -0.00030 0.00775 0.00214
I19 0.00366 0.00364 0.00072
I20 -0.00237 0.00181 0.00431

I9 moved by -0.00491 -0.01418 0.00002
Mg1 -0.00134 0.00256 -0.00133
Mg2 0.00144 0.00347 0.00036
Mg3 0.00272 -0.00927 0.00500
Mg4 -0.00523 -0.01040 -0.00746
Mg5 0.00006 -0.00005 0.00004
Mg6 -0.00346 -0.00399 0.00375
Te1 -0.00116 0.00110 0.00072
Te2 0.00137 -0.00140 -0.00066
I1 0.00080 0.00005 -0.00024
I2 -0.00044 -0.00877 0.00202
I3 0.00020 -0.00345 -0.00022
I4 -0.00463 -0.00412 0.00085
I5 -0.00036 0.00300 0.00064
I6 -0.00220 0.00101 -0.00155
I7 -0.00002 0.00072 0.00005
I8 0.00056 0.00085 0.00067
I9 0.01597 0.04684 0.00012
I10 -0.00003 -0.00125 -0.00010
I11 0.00136 -0.00160 0.00032
I12 0.00039 -0.00312 -0.00057
I13 -0.00007 -0.00062 -0.00081
I14 -0.00033 0.00354 0.00011
I15 -0.00050 -0.00040 0.00072
I16 -0.00235 -0.00338 0.00507
I17 -0.00128 0.00267 -0.00371
I18 -0.00030 -0.00854 0.00123
I19 -0.00438 -0.00334 -0.00046
I20 0.00320 -0.00212 -0.00457

I9 moved by 0.00251 0.00433 0.01414
Mg1 0.00104 -0.00119 0.00131
Mg2 0.00010 0.00072 0.00191
Mg3 0.00507 -0.00862 0.01153
Mg4 0.00766 0.01376 0.01530
Mg5 -0.00002 -0.00007 -0.00020
Mg6 -0.01037 0.00120 0.01278
Te1 -0.00055 0.00172 -0.00007
Te2 -0.00106 -0.00152 -0.00270
I1 0.00054 0.00075 -0.00102
I2 -0.00045 0.00307 0.00002
I3 -0.00004 -0.00342 -0.00015
I4 0.00153 0.00092 -0.00181
I5 -0.00033 0.00270 0.00074
I6 0.00076 0.00259 0.00192
I7 -0.00156 0.00028 0.00181
I8 0.00149 0.00086 0.00164
I9 -0.00791 -0.01511 -0.05674
I10 0.00038 -0.00149 0.00030
I11 0.00152 -0.00156 0.00039
I12 -0.00012 -0.00347 -0.00029
I13 0.00024 0.00039 -0.00139
I14 -0.00023 0.00411 0.00063
I15 -0.00054 -0.00039 0.00087
I16 -0.00184 -0.00383 0.00223
I17 0.00691 -0.00020 0.00518
I18 -0.00041 0.00123 0.00061
I19 0.00168 0.00068 -0.00162
I20 -0.00348 0.00588 0.00685

I9 moved by -0.00251 -0.00433 -0.01414
Mg1 -0.00089 0.00134 -0.00349
Mg2 -0.00003 0.00127 -0.00233
Mg3 -0.00501 0.00633 -0.01106
Mg4 -0.00711 -0.01279 -0.01470
Mg5 0.00002 0.00007 0.00020
Mg6 0.00991 -0.00137 -0.01053
Te1 0.00015 0.00010 0.00235
Te2 0.00153 -0.00031 0.00045
I1 0.00061 0.00051 0.00043
I2 -0.00023 -0.00344 0.00284
I3 0.00022 -0.00361 -0.00026
I4 -0.00270 -0.00214 0.00242
I5 -0.00023 0.00302 0.00064
I6 -0.00299 0.00067 -0.00225
I7 0.00264 0.00055 -0.00336
I8 0.00021 0.00088 0.00037
I9 0.00724 0.01424 0.05731
I10 -0.00213 -0.00023 -0.00237
I11 0.00062 -0.00175 -0.00014
I12 0.00068 -0.00224 -0.00110
I13 0.00004 -0.00020 -0.00009
I14 0.00006 0.00291 -0.00023
I15 -0.00048 -0.00043 0.00062
I16 0.00251 0.00418 -0.00505
I17 -0.00616 0.00118 -0.00838
I18 -0.00019 -0.00227 0.00275
I19 -0.00253 -0.00045 0.00188
I20 0.00424 -0.00603 -0.00695

I17 moved by 0.01500 0.00000 -0.00001
Mg1 0.00004 -0.00005 -0.00178
Mg2 -0.00001 0.00109 -0.00091
Mg3 0.00406 0.00224 0.00463
Mg4 0.00402 -0.00298 0.00423
Mg5 0.00006 0.00001 -0.00005
Mg6 0.01006 -0.00005 -0.00692
Te1 -0.00018 0.00118 0.00122
Te2 -0.00025 -0.00021 -0.00104
I1 0.00071 0.00074 -0.00040
I2 -0.00034 0.00003 0.00144
I3 0.00012 -0.00357 -0.00038
I4 -0.00064 -0.00347 -0.00279
I5 -0.00017 0.00285 0.00033
I6 -0.00085 0.00167 -0.00002
I7 0.00060 0.00012 -0.00072
I8 0.00123 0.00139 0.00192
I9 0.00462 -0.00009 0.00678
I10 -0.00068 -0.00091 -0.00091
I11 0.00112 -0.00166 0.00015
I12 -0.00007 -0.00328 -0.00028
I13 0.00028 0.00003 -0.00087
I14 0.00063 0.00273 -0.00083
I15 -0.00054 -0.00043 0.00078
I16 0.01245 0.00020 -0.00131
I17 -0.04762 0.00038 -0.00107
I18 -0.00030 -0.00073 0.00172
I19 -0.00053 0.00292 -0.00289
I20 0.01217 -0.00014 -0.00004

I17 moved by -0.01500 0.00000 0.00001
Mg1 0.00012 0.00019 -0.00040
Mg2 0.00009 0.00092 0.00051
Mg3 -0.00417 -0.00445 -0.00436
Mg4 -0.00405 0.00318 -0.00438
Mg5 -0.00005 -0.00001 0.00005
Mg6 -0.00934 -0.00009 0.00838
Te1 -0.00025 0.00066 0.00103
Te2 0.00068 -0.00164 -0.00122
I1 0.00043 0.00055 -0.00020
I2 -0.00035 -0.00041 0.00140
I3 0.00005 -0.00347 -0.00005
I4 -0.00054 0.00224 0.00340
I5 -0.00038 0.00288 0.00104
I6 -0.00131 0.00164 -0.00024
I7 0.00042 0.00070 -0.00077
I8 0.00050 0.00036 0.00013
I9 -0.00493 -0.00011 -0.00537
I10 -0.00104 -0.00083 -0.00112
I11 0.00104 -0.00165 0.00011
I12 0.00061 -0.00246 -0.00110
I13 0.00000 0.00013 -0.00061
I14 -0.00082 0.00432 0.00128
I15 -0.00049 -0.00039 0.00072
I16 -0.01177 -0.00003 -0.00155
I17 0.04755 0.00062 -0.00124
I18 -0.00030 -0.00028 0.00165
I19 -0.00036 -0.00266 0.00318
I20 -0.01132 0.00008 -0.00025

I17 moved by 0.00491 0.01418 -0.00002
Mg1 -0.00135 -0.00245 -0.00168
Mg2 0.00147 -0.00143 -0.00006
Mg3 0.00479 0.00902 0.00730
Mg4 -0.00225 0.00772 -0.00437
Mg5 0.00004 -0.00003 -0.00007
Mg6 0.00298 0.00387 -0.00134
Te1 -0.00080 0.00059 0.00160
Te2 -0.00054 -0.00039 -0.00164
I1 0.00055 0.00850 0.00041
I2 -0.00011 0.00052 0.00150
I3 0.00011 -0.00360 -0.00043
I4 -0.00323 0.00106 0.00443
I5 -0.00024 0.00279 0.00078
I6 -0.00082 0.00161 0.00020
I7 0.00073 0.00057 -0.00080
I8 0.00176 0.00164 0.00267
I9 0.00140 -0.00226 0.00271
I10 -0.00077 -0.00088 -0.00121
I11 0.00118 -0.00172 0.00012
I12 0.00038 -0.00175 -0.00189
I13 0.00019 0.00834 -0.00152
I14 0.00004 0.00326 0.00008
I15 -0.00052 -0.00050 0.00070
I16 0.00434 0.00369 -0.00077
I17 -0.01510 -0.04523 -0.00148
I18 -0.00051 0.00007 0.00161
I19 0.00218 0.00370 -0.00607
I20 0.00413 0.00332 -0.00075

I17 moved by -0.00491 -0.01418 0.00002
Mg1 0.00152 0.00260 -0.00049
Mg2 -0.00139 0.00342 -0.00033
Mg3 -0.00532 -0.01175 -0.00760
Mg4 0.00200 -0.00746 0.00408
Mg5 -0.00004 0.00004 0.00007
Mg6 -0.00309 -0.00407 0.00349
Te1 0.00037 0.00126 0.00066
Te2 0.00097 -0.00145 -0.00063
I1 0.00060 -0.00747 -0.00101
I2 -0.00058 -0.00090 0.00132
I3 0.00006 -0.00344 0.00002
I4 0.00209 -0.00228 -0.00384
I5 -0.00031 0.00294 0.00060
I6 -0.00133 0.00170 -0.00044
I7 0.00028 0.00025 -0.00068
I8 -0.00002 0.00011 -0.00061
I9 -0.00165 0.00208 -0.00120
I10 -0.00094 -0.00086 -0.00081
I11 0.00097 -0.00159 0.00013
I12 0.00018 -0.00400 0.00054
I13 0.00009 -0.00792 0.00003
I14 -0.00021 0.00379 0.00033
I15 -0.00050 -0.00032 0.00079
I16 -0.00379 -0.00333 -0.00206
I17 0.01625 0.04669 -0.00083
I18 -0.00009 -0.00108 0.00175
I19 -0.00301 -0.00342 0.00625
I20 -0.00313 -0.00357 0.00049

I17 moved by 0.00251 0.00433 0.01414
Mg1 0.00017 -0.00012 0.00098
Mg2 0.00105 -0.00021 0.00215
Mg3 0.00661 0.01118 0.01473
Mg4 0.00451 -0.00660 0.01088
Mg5 0.00027 -0.00019 -0.00029
Mg6 -0.00957 0.00108 0.01248
Te1 0.00044 0.00136 0.00013
Te2 -0.00091 -0.00145 -0.00265
I1 0.00046 0.00261 -0.00123
I2 -0.00024 0.00010 0.00078
I3 -0.00001 -0.00332 -0.00002
I4 -0.00436 0.00499 0.00687
I5 -0.00052 0.00269 0.00118
I6 -0.00040 0.00156 0.00045
I7 0.00025 0.00045 -0.00027
I8 0.00236 0.00210 0.00368
I9 0.00628 -0.00072 0.00742
I10 -0.00049 -0.00091 -0.00060
I11 0.00119 -0.00158 0.00020
I12 -0.00023 -0.00431 0.00081
I13 0.00003 0.00307 -0.00220
I14 -0.00094 0.00460 0.00126
I15 -0.00053 -0.00039 0.00077
I16 0.00252 0.00071 -0.00342
I17 -0.00746 -0.01363 -0.05653
I18 -0.00033 -0.00043 0.00102
I19 -0.00261 -0.00387 0.00366
I20 0.00245 0.00123 -0.00225

I17 moved by -0.00251 -0.00433 -0.01414
Mg1 -0.00001 0.00027 -0.00318
Mg2 -0.00097 0.00220 -0.00258
Mg3 -0.00722 -0.01414 -0.01492
Mg4 -0.00464 0.00688 -0.01095
Mg5 -0.00026 0.00018 0.00029
Mg6 0.00970 -0.00120 -0.01036
Te1 -0.00084 0.00049 0.00213
Te2 0.00132 -0.00040 0.00038
I1 0.00068 -0.00132 0.00065
I2 -0.00045 -0.00048 0.00206
I3 0.00018 -0.00371 -0.00039
I4 0.00330 -0.00635 -0.00643
I5 -0.00004 0.00304 0.00020
I6 -0.00174 0.00175 -0.00069
I7 0.00076 0.00037 -0.00120
I8 -0.00059 -0.00031 -0.00155
I9 -0.00672 0.00054 -0.00611
I10 -0.00122 -0.00083 -0.00142
I11 0.00096 -0.00172 0.00005
I12 0.00077 -0.00146 -0.00215
I13 0.00025 -0.00289 0.00070
I14 0.00074 0.00246 -0.00082
I15 -0.00050 -0.00043 0.00070
I16 -0.00183 -0.00028 0.00058
I17 0.00843 0.01528 0.05412
I18 -0.00027 -0.00058 0.00235
I19 0.00178 0.00418 -0.00342
I20 -0.00158 -0.00154 0.00197

I19 moved by 0.01500 0.00000 -0.00001
Mg1 0.00454 0.00400 0.00384
Mg2 0.00000 0.00110 -0.00086
Mg3 -0.00006 -0.00114 -0.00045
Mg4 0.01068 -0.00001 -0.00828
Mg5 -0.00016 0.00014 0.00000
Mg6 0.00440 -0.00393 0.00619
Te1 0.00008 0.00055 0.00128
Te2 0.00045 -0.00107 -0.00142
I1 0.00058 0.00087 -0.00028
I2 -0.00022 -0.00009 0.00129
I3 0.00023 -0.00411 0.00093
I4 -0.00048 -0.00067 0.00016
I5 -0.00034 0.00282 0.00070
I6 -0.00106 0.00168 -0.00006
I7 0.00081 0.00111 0.00011
I8 0.00086 0.00093 0.00110
I9 0.01182 -0.00009 0.00083
I10 0.00023 -0.00101 -0.00298
I11 0.00105 -0.00162 0.00001
I12 0.00039 -0.00271 -0.00076
I13 0.00004 -0.00282 -0.00394
I14 -0.00020 0.00355 0.00052
I15 -0.00054 -0.00039 0.00083
I16 0.00035 -0.00005 -0.00137
I17 0.00023 0.00328 -0.00486
I18 0.01144 -0.00062 0.00182
I19 -0.05082 0.00036 -0.00064
I20 0.00568 -0.00004 0.00629

I19 moved by -0.01500 0.00000 0.00001
Mg1 -0.00435 -0.00364 -0.00587
Mg2 0.00007 0.00090 0.00042
Mg3 -0.00002 -0.00085 0.00085
Mg4 -0.01163 0.00001 0.00907
Mg5 0.00016 -0.00014 0.00000
Mg6 -0.00453 0.00357 -0.00384
Te1 -0.00052 0.00130 0.00100
Te2 -0.00002 -0.00076 -0.00083
I1 0.00057 0.00038 -0.00032
I2 -0.00047 -0.00033 0.00155
I3 -0.00004 -0.00293 -0.00136
I4 -0.00066 -0.00054 0.00043
I5 -0.00021 0.00291 0.00067
I6 -0.00110 0.00163 -0.00019
I7 0.00023 -0.00030 -0.00162
I8 0.00086 0.00081 0.00093
I9 -0.01211 -0.00032 0.00067
I10 -0.00193 -0.00074 0.00090
I11 0.00111 -0.00168 0.00025
I12 0.00017 -0.00302 -0.00061
I13 0.00028 0.00300 0.00243
I14 0.00003 0.00348 -0.00010
I15 -0.00048 -0.00043 0.00067
I16 0.00034 0.00044 -0.00147
I17 0.00040 -0.00226 0.00147
I18 -0.01205 -0.00017 0.00156
I19 0.05071 -0.00009 -0.00020
I20 -0.00480 -0.00023 -0.00647

I19 moved by 0.00491 0.01418 -0.00002
Mg1 0.00598 0.01157 0.00740
Mg2 0.00148 -0.00147 0.00003
Mg3 -0.00147 -0.00346 -0.00033
Mg4 0.00352 0.00394 -0.00268
Mg5 -0.00031 0.00019 -0.00016
Mg6 -0.00260 0.00837 -0.00367
Te1 -0.00067 0.00114 0.00130
Te2 0.00049 -0.00095 -0.00140
I1 0.00080 0.00135 -0.00027
I2 -0.00042 0.00786 0.00189
I3 -0.00032 -0.00297 -0.00171
I4 -0.00050 0.00787 -0.00050
I5 -0.00027 0.00280 0.00088
I6 -0.00103 0.00153 -0.00012
I7 0.00115 0.00145 0.00091
I8 0.00090 0.00102 0.00110
I9 0.00377 0.00339 0.00027
I10 -0.00040 -0.00094 -0.00156
I11 0.00119 -0.00177 0.00010
I12 0.00052 -0.00272 -0.00077
I13 -0.00268 0.00205 0.00378
I14 -0.00019 0.00342 0.00049
I15 -0.00058 -0.00050 0.00081
I16 0.00014 0.00075 -0.00147
I17 0.00290 0.00405 -0.00800
I18 0.00350 0.00291 0.00207
I19 -0.01711 -0.04851 -0.00043
I20 0.00220 -0.00239 0.00204

I19 moved by -0.00491 -0.01418 0.00002
Mg1 -0.00533 -0.01065 -0.00884
Mg2 -0.00141 0.00347 -0.00048
Mg3 0.00138 0.00145 0.00074
Mg4 -0.00356 -0.00388 0.00272
Mg5 0.00031 -0.00019 0.00016
Mg6 0.00272 -0.00878 0.00617
Te1 0.00024 0.00071 0.00097
Te2 -0.00006 -0.00089 -0.00086
I1 0.00035 -0.00010 -0.00032
I2 -0.00028 -0.00803 0.00095
I3 0.00049 -0.00407 0.00127
I4 -0.00064 -0.00935 0.00110
I5 -0.00028 0.00293 0.00050
I6 -0.00113 0.00177 -0.00013
I7 -0.00014 -0.00065 -0.00244
I8 0.00081 0.00072 0.00092
I9 -0.00421 -0.00361 0.00122
I10 -0.00132 -0.00080 -0.00047
I11 0.00096 -0.00154 0.00015
I12 0.00003 -0.00301 -0.00061
I13 0.00294 -0.00189 -0.00525
I14 0.00002 0.00362 -0.00008
I15 -0.00044 -0.00032 0.00067
I16 0.00055 -0.00036 -0.00136
I17 -0.00232 -0.00305 0.00470
I18 -0.00397 -0.00390 0.00130
I19 0.01567 0.04833 -0.00038
I20 -0.00139 0.00209 -0.00234

I19 moved by 0.00251 0.00433 0.01414
Mg1 0.00822 0.01455 0.01471
Mg2 0.00100 -0.00020 0.00224
Mg3 0.00000 -0.00136 0.00238
Mg4 -0.01122 0.00130 0.01225
Mg5 -0.00027 -0.00020 -0.00038
Mg6 0.00541 -0.00820 0.01301
Te1 -0.00020 0.00049 -0.00047
Te2 0.00058 -0.00146 -0.00246
I1 0.00067 0.00094 -0.00100
I2 -0.00046 0.00151 0.00040
I3 0.00049 -0.00432 0.00228
I4 -0.00067 0.00271 -0.00122
I5 -0.00041 0.00270 0.00090
I6 -0.00083 0.00161 -0.00001
I7 0.00125 0.00212 0.00175
I8 0.00107 0.00107 0.00128
I9 0.00198 0.00154 -0.00135
I10 -0.00178 -0.00068 0.00091
I11 0.00144 -0.00170 0.00046
I12 0.00001 -0.00317 -0.00035
I13 -0.00372 0.00602 0.00628
I14 -0.00029 0.00396 0.00070
I15 -0.00067 -0.00027 0.00115
I16 0.00030 0.00030 -0.00213
I17 -0.00178 -0.00339 0.00181
I18 0.00173 -0.00016 -0.00013
I19 -0.00929 -0.01498 -0.05977
I20 0.00743 -0.00071 0.00675

I19 moved by -0.00251 -0.00433 -0.01414
Mg1 -0.00749 -0.01343 -0.01631
Mg2 -0.00093 0.00220 -0.00265
Mg3 -0.00008 -0.00065 -0.00195
Mg4 0.01092 -0.00133 -0.01222
Mg5 0.00027 0.00021 0.00039
Mg6 -0.00544 0.00778 -0.01077
Te1 -0.00024 0.00133 0.00275
Te2 -0.00017 -0.00033 0.00019
I1 0.00047 0.00031 0.00044
I2 -0.00023 -0.00193 0.00241
I3 -0.00034 -0.00268 -0.00278
I4 -0.00047 -0.00394 0.00180
I5 -0.00016 0.00302 0.00047
I6 -0.00131 0.00172 -0.00026
I7 -0.00027 -0.00138 -0.00338
I8 0.00064 0.00068 0.00076
I9 -0.00229 -0.00171 0.00282
I10 0.00011 -0.00107 -0.00302
I11 0.00071 -0.00162 -0.00020
I12 0.00056 -0.00254 -0.00102
I13 0.00391 -0.00571 -0.00756
I14 0.00013 0.00307 -0.00029
I15 -0.00035 -0.00055 0.00036
I16 0.00039 0.00008 -0.00068
I17 0.00236 0.00437 -0.00513
I18 -0.00233 -0.00089 0.00348
I19 0.00805 0.01459 0.05916
I20 -0.00642 0.00042 -0.00682
```

### The stretched cell

Its vectors, as rows in Å, are:

```
 7.2364   0.0001  -0.0030
 3.6175  10.4561  -0.0145
 2.4382   4.2023  13.8420
```

It returned this stress in GPa, positive in tension:

```
 0.1755  -0.0007   0.0034
-0.0007   0.1745   0.0010
 0.0034   0.0010   0.1702
```

So its pressure is -0.1748 GPa from the relaxed cell's 0.0014, at a volume +1.20% from it. The largest force left on an atom is 3.5 meV/Å. Its displaced cells returned these forces in eV/Å, with the shifts in Å:

```
at rest
Mg1 0.00011 0.00001 -0.00109
Mg2 0.00000 0.00101 -0.00021
Mg3 0.00000 -0.00101 0.00021
Mg4 0.00000 0.00000 0.00000
Mg5 0.00000 0.00000 0.00000
Mg6 -0.00011 -0.00001 0.00109
Te1 -0.00022 0.00093 0.00113
Te2 0.00022 -0.00093 -0.00113
I1 0.00052 0.00062 -0.00023
I2 -0.00031 -0.00019 0.00131
I3 0.00008 -0.00350 -0.00016
I4 -0.00052 -0.00062 0.00023
I5 -0.00029 0.00283 0.00075
I6 -0.00104 0.00166 -0.00005
I7 0.00052 0.00042 -0.00067
I8 0.00089 0.00084 0.00092
I9 -0.00019 -0.00003 0.00065
I10 -0.00089 -0.00084 -0.00092
I11 0.00104 -0.00166 0.00005
I12 0.00029 -0.00283 -0.00075
I13 0.00019 0.00003 -0.00065
I14 -0.00008 0.00350 0.00016
I15 -0.00052 -0.00042 0.00067
I16 0.00031 0.00019 -0.00131
I17 0.00031 0.00049 -0.00158
I18 -0.00031 -0.00049 0.00158
I19 -0.00042 0.00014 0.00006
I20 0.00042 -0.00014 -0.00006

Mg1 moved by 0.01500 0.00000 -0.00001
Mg1 -0.04930 -0.00049 -0.00219
Mg2 0.00930 0.00108 0.00277
Mg3 -0.00227 -0.00091 -0.00275
Mg4 0.00936 -0.00002 0.00291
Mg5 0.00009 -0.00017 0.00004
Mg6 -0.00246 -0.00001 -0.00193
Te1 -0.00101 -0.00025 0.00121
Te2 0.00035 0.00007 -0.00087
I1 0.00486 0.00472 0.00576
I2 0.00376 -0.00378 0.00649
I3 0.00036 -0.00280 -0.00021
I4 -0.00058 -0.00219 0.00081
I5 -0.00076 0.00272 0.00089
I6 -0.00114 0.00163 -0.00015
I7 0.00061 0.00043 -0.00089
I8 0.00104 0.00082 0.00073
I9 -0.00024 0.00150 0.00121
I10 -0.00067 -0.00097 -0.00095
I11 0.00142 -0.00168 -0.00005
I12 0.00032 -0.00262 -0.00104
I13 0.00929 -0.00001 -0.01231
I14 0.00003 0.00332 -0.00031
I15 -0.00075 -0.00033 0.00098
I16 0.00028 0.00168 -0.00076
I17 0.00026 -0.00103 -0.00100
I18 0.00913 -0.00063 -0.01019
I19 0.00390 0.00410 0.00585
I20 0.00479 -0.00417 0.00595

Mg1 moved by -0.01500 0.00000 0.00001
Mg1 0.04954 0.00053 -0.00002
Mg2 -0.00931 0.00103 -0.00318
Mg3 0.00227 -0.00112 0.00317
Mg4 -0.00936 -0.00006 -0.00291
Mg5 -0.00009 0.00017 -0.00004
Mg6 0.00224 0.00000 0.00410
Te1 0.00058 0.00212 0.00105
Te2 0.00009 -0.00193 -0.00140
I1 -0.00379 -0.00333 -0.00610
I2 -0.00441 0.00354 -0.00398
I3 -0.00020 -0.00419 -0.00009
I4 -0.00047 0.00094 -0.00036
I5 0.00017 0.00293 0.00061
I6 -0.00093 0.00168 0.00005
I7 0.00041 0.00041 -0.00043
I8 0.00074 0.00085 0.00111
I9 -0.00013 -0.00155 0.00007
I10 -0.00111 -0.00070 -0.00088
I11 0.00065 -0.00163 0.00014
I12 0.00026 -0.00303 -0.00046
I13 -0.00985 0.00007 0.01176
I14 -0.00019 0.00367 0.00062
I15 -0.00027 -0.00051 0.00034
I16 0.00034 -0.00130 -0.00186
I17 0.00036 0.00201 -0.00214
I18 -0.00884 -0.00034 0.01263
I19 -0.00478 -0.00398 -0.00584
I20 -0.00392 0.00375 -0.00596

Mg1 moved by 0.00490 0.01418 -0.00002
Mg1 -0.01652 -0.05021 -0.00204
Mg2 0.00321 0.00002 0.00071
Mg3 -0.00083 0.00784 -0.00080
Mg4 0.00306 -0.00107 0.00090
Mg5 0.00033 -0.00009 0.00015
Mg6 -0.00087 0.00884 0.00002
Te1 0.00013 -0.00037 0.00266
Te2 -0.00057 -0.00047 -0.00236
I1 0.00543 0.01171 0.01204
I2 -0.00193 0.00754 -0.00592
I3 -0.00013 -0.00333 -0.00059
I4 -0.00064 -0.00371 0.00090
I5 -0.00046 0.00229 0.00089
I6 -0.00076 0.00171 0.00033
I7 0.00061 0.00054 -0.00102
I8 0.00121 0.00089 0.00121
I9 -0.00012 -0.00210 0.00032
I10 -0.00109 -0.00101 -0.00132
I11 0.00101 -0.00149 -0.00037
I12 0.00045 -0.00232 -0.00155
I13 0.00326 0.00417 -0.00452
I14 -0.00011 0.00368 0.00055
I15 -0.00067 -0.00040 0.00090
I16 0.00041 -0.00181 -0.00166
I17 0.00018 -0.00254 -0.00081
I18 0.00265 0.00357 -0.00223
I19 0.00399 0.01041 0.01145
I20 -0.00123 0.00770 -0.00785

Mg1 moved by -0.00490 -0.01418 0.00002
Mg1 0.01675 0.05025 -0.00015
Mg2 -0.00317 0.00198 -0.00114
Mg3 0.00082 -0.00981 0.00120
Mg4 -0.00311 0.00109 -0.00089
Mg5 -0.00033 0.00009 -0.00015
Mg6 0.00067 -0.00892 0.00216
Te1 -0.00057 0.00224 -0.00041
Te2 0.00100 -0.00140 0.00007
I1 -0.00392 -0.00970 -0.01175
I2 0.00111 -0.00767 0.00828
I3 0.00028 -0.00366 0.00029
I4 -0.00040 0.00248 -0.00044
I5 -0.00013 0.00336 0.00061
I6 -0.00130 0.00160 -0.00043
I7 0.00041 0.00030 -0.00031
I8 0.00057 0.00078 0.00063
I9 -0.00026 0.00204 0.00097
I10 -0.00069 -0.00067 -0.00051
I11 0.00107 -0.00183 0.00046
I12 0.00013 -0.00334 0.00005
I13 -0.00288 -0.00408 0.00323
I14 -0.00005 0.00332 -0.00024
I15 -0.00036 -0.00044 0.00042
I16 0.00022 0.00219 -0.00095
I17 0.00044 0.00352 -0.00234
I18 -0.00327 -0.00458 0.00539
I19 -0.00532 -0.01092 -0.01206
I20 0.00229 -0.00823 0.00800

Mg1 moved by 0.00249 0.00430 0.01415
Mg1 -0.00931 -0.01588 -0.04757
Mg2 0.00451 0.00074 -0.01128
Mg3 -0.00317 0.00178 -0.00826
Mg4 0.00455 -0.00043 -0.01106
Mg5 0.00011 0.00010 0.00084
Mg6 -0.00335 0.00258 -0.00740
Te1 -0.00002 0.00148 0.00490
Te2 0.00010 -0.00126 0.00139
I1 0.00687 0.01062 0.01673
I2 0.00344 -0.00339 0.01133
I3 0.00063 -0.00455 -0.00094
I4 -0.00121 -0.00214 0.00294
I5 0.00007 0.00347 0.00036
I6 -0.00152 0.00162 -0.00048
I7 0.00070 0.00039 -0.00121
I8 0.00031 0.00075 0.00037
I9 -0.00082 -0.00011 0.00299
I10 -0.00151 -0.00097 -0.00172
I11 0.00032 -0.00155 -0.00078
I12 0.00068 -0.00218 -0.00164
I13 -0.00540 0.00132 0.01011
I14 0.00025 0.00303 -0.00036
I15 -0.00016 -0.00050 -0.00001
I16 -0.00027 0.00003 0.00092
I17 -0.00038 -0.00090 0.00103
I18 -0.00531 0.00083 0.01206
I19 0.00529 0.00916 0.01609
I20 0.00462 -0.00402 0.01064

Mg1 moved by -0.00249 -0.00430 -0.01415
Mg1 0.00953 0.01592 0.04537
Mg2 -0.00449 0.00127 0.01084
Mg3 0.00317 -0.00380 0.00865
Mg4 -0.00457 0.00045 0.01108
Mg5 -0.00011 -0.00010 -0.00084
Mg6 0.00313 -0.00261 0.00959
Te1 -0.00041 0.00039 -0.00263
Te2 0.00034 -0.00061 -0.00367
I1 -0.00532 -0.00849 -0.01655
I2 -0.00413 0.00317 -0.00876
I3 -0.00047 -0.00244 0.00064
I4 0.00017 0.00090 -0.00246
I5 -0.00065 0.00218 0.00115
I6 -0.00055 0.00169 0.00039
I7 0.00032 0.00045 -0.00011
I8 0.00147 0.00093 0.00146
I9 0.00045 0.00005 -0.00170
I10 -0.00027 -0.00071 -0.00011
I11 0.00174 -0.00176 0.00087
I12 -0.00010 -0.00347 0.00014
I13 0.00558 -0.00128 -0.01137
I14 -0.00041 0.00396 0.00067
I15 -0.00086 -0.00034 0.00133
I16 0.00089 0.00035 -0.00355
I17 0.00100 0.00188 -0.00419
I18 0.00488 -0.00179 -0.00895
I19 -0.00664 -0.00977 -0.01657
I20 -0.00369 0.00357 -0.01073

Mg2 moved by 0.01500 0.00000 -0.00001
Mg1 0.00941 0.00013 0.00200
Mg2 -0.04968 0.00203 -0.00003
Mg3 0.00933 -0.00119 0.00325
Mg4 -0.00224 -0.00004 -0.00290
Mg5 0.00004 0.00047 0.00002
Mg6 -0.00238 -0.00011 -0.00184
Te1 0.00042 0.00081 0.00076
Te2 -0.00002 0.00000 -0.00089
I1 0.01035 0.00067 -0.01281
I2 0.00914 -0.00002 -0.01055
I3 -0.00036 -0.00355 -0.00009
I4 0.00376 -0.00453 0.00594
I5 -0.00002 0.00229 0.00058
I6 -0.00107 0.00168 -0.00019
I7 0.00059 0.00024 -0.00083
I8 0.00081 0.00073 0.00089
I9 -0.00021 -0.00152 0.00117
I10 -0.00114 -0.00082 -0.00093
I11 0.00078 -0.00180 0.00039
I12 0.00012 -0.00282 -0.00049
I13 0.00455 -0.00397 0.00500
I14 0.00024 0.00318 0.00018
I15 -0.00064 -0.00060 0.00077
I16 0.00432 0.00365 0.00383
I17 0.00025 0.00203 -0.00096
I18 0.00370 0.00300 0.00665
I19 -0.00047 0.00169 0.00062
I20 0.00040 -0.00164 0.00046

Mg2 moved by -0.01500 0.00000 0.00001
Mg1 -0.00919 -0.00019 -0.00417
Mg2 0.04973 0.00000 -0.00045
Mg3 -0.00932 -0.00075 -0.00284
Mg4 0.00224 0.00005 0.00290
Mg5 -0.00004 -0.00047 -0.00002
Mg6 0.00216 0.00006 0.00401
Te1 -0.00086 0.00105 0.00150
Te2 0.00045 -0.00188 -0.00139
I1 -0.01027 0.00056 0.01312
I2 -0.00885 -0.00036 0.01245
I3 0.00051 -0.00344 -0.00021
I4 -0.00483 0.00344 -0.00560
I5 -0.00057 0.00336 0.00092
I6 -0.00099 0.00164 0.00010
I7 0.00043 0.00061 -0.00049
I8 0.00098 0.00095 0.00095
I9 -0.00016 0.00146 0.00011
I10 -0.00064 -0.00086 -0.00090
I11 0.00130 -0.00152 -0.00029
I12 0.00046 -0.00283 -0.00102
I13 -0.00415 0.00388 -0.00617
I14 -0.00040 0.00382 0.00013
I15 -0.00038 -0.00024 0.00056
I16 -0.00367 -0.00313 -0.00633
I17 0.00037 -0.00106 -0.00218
I18 -0.00435 -0.00411 -0.00360
I19 -0.00038 -0.00141 -0.00050
I20 0.00045 0.00138 -0.00058

Mg2 moved by 0.00490 0.01418 -0.00002
Mg1 0.00315 -0.00091 -0.00003
Mg2 -0.01528 -0.04739 0.00122
Mg3 0.00287 -0.00221 0.00136
Mg4 -0.00071 0.00873 -0.00093
Mg5 -0.00048 0.00041 -0.00033
Mg6 -0.00076 0.00877 0.00024
Te1 0.00054 0.00091 0.00151
Te2 -0.00152 0.00009 -0.00190
I1 0.00391 0.00479 -0.00458
I2 0.00265 0.00390 -0.00241
I3 -0.00010 -0.00388 -0.00007
I4 -0.00252 0.00767 -0.00801
I5 0.00015 0.00243 0.00116
I6 -0.00069 0.00143 0.00029
I7 0.00069 0.00012 -0.00067
I8 0.00152 0.00099 0.00127
I9 -0.00026 -0.00302 0.00131
I10 -0.00116 -0.00082 -0.00119
I11 0.00097 -0.00195 0.00000
I12 0.00021 -0.00245 -0.00059
I13 -0.00158 0.00754 -0.00798
I14 0.00058 0.00308 0.00032
I15 -0.00057 -0.00060 0.00070
I16 0.00446 0.00980 0.00912
I17 0.00038 -0.00152 -0.00185
I18 0.00360 0.00910 0.01172
I19 -0.00034 -0.00191 -0.00020
I20 0.00028 -0.00309 0.00052

Mg2 moved by -0.00490 -0.01418 0.00002
Mg1 -0.00298 0.00096 -0.00213
Mg2 0.01530 0.04941 -0.00160
Mg3 -0.00281 0.00016 -0.00095
Mg4 0.00073 -0.00878 0.00095
Mg5 0.00048 -0.00041 0.00034
Mg6 0.00052 -0.00875 0.00192
Te1 -0.00098 0.00095 0.00073
Te2 0.00195 -0.00196 -0.00040
I1 -0.00287 -0.00351 0.00412
I2 -0.00326 -0.00431 0.00504
I3 0.00025 -0.00310 -0.00024
I4 0.00126 -0.00864 0.00819
I5 -0.00074 0.00321 0.00034
I6 -0.00137 0.00189 -0.00039
I7 0.00033 0.00072 -0.00066
I8 0.00028 0.00069 0.00057
I9 -0.00011 0.00296 -0.00001
I10 -0.00062 -0.00086 -0.00065
I11 0.00111 -0.00137 0.00010
I12 0.00037 -0.00320 -0.00091
I13 0.00215 -0.00774 0.00696
I14 -0.00074 0.00392 -0.00002
I15 -0.00046 -0.00024 0.00063
I16 -0.00341 -0.00871 -0.01105
I17 0.00024 0.00249 -0.00130
I18 -0.00465 -0.01080 -0.00927
I19 -0.00051 0.00219 0.00034
I20 0.00057 0.00282 -0.00065

Mg2 moved by 0.00249 0.00430 0.01415
Mg1 0.00445 -0.00031 -0.01209
Mg2 -0.00780 -0.01229 -0.04542
Mg3 0.00438 -0.00125 -0.01077
Mg4 -0.00308 0.00258 -0.00843
Mg5 -0.00029 -0.00020 0.00060
Mg6 -0.00326 0.00260 -0.00733
Te1 0.00053 0.00101 0.00431
Te2 -0.00041 -0.00145 0.00162
I1 -0.00540 0.00176 0.01091
I2 -0.00529 0.00097 0.01175
I3 0.00041 -0.00438 -0.00055
I4 0.00340 -0.00442 0.01063
I5 0.00043 0.00378 0.00028
I6 -0.00148 0.00164 -0.00056
I7 0.00078 0.00046 -0.00117
I8 0.00039 0.00089 0.00050
I9 -0.00083 -0.00140 0.00326
I10 -0.00167 -0.00073 -0.00161
I11 0.00021 -0.00165 -0.00062
I12 0.00059 -0.00190 -0.00122
I13 0.00426 -0.00369 0.00959
I14 0.00069 0.00290 -0.00015
I15 -0.00019 -0.00033 0.00001
I16 0.00585 0.00868 0.01397
I17 -0.00034 0.00035 0.00078
I18 0.00491 0.00776 0.01674
I19 -0.00101 0.00009 0.00245
I20 -0.00023 -0.00146 0.00254

Mg2 moved by -0.00249 -0.00430 -0.01415
Mg1 -0.00426 0.00036 0.00994
Mg2 0.00781 0.01434 0.04502
Mg3 -0.00434 -0.00079 0.01116
Mg4 0.00310 -0.00258 0.00845
Mg5 0.00029 0.00020 -0.00060
Mg6 0.00302 -0.00263 0.00948
Te1 -0.00096 0.00085 -0.00204
Te2 0.00085 -0.00042 -0.00390
I1 0.00625 -0.00054 -0.01134
I2 0.00485 -0.00133 -0.00917
I3 -0.00026 -0.00261 0.00025
I4 -0.00452 0.00335 -0.01020
I5 -0.00102 0.00187 0.00124
I6 -0.00059 0.00168 0.00047
I7 0.00024 0.00038 -0.00015
I8 0.00140 0.00078 0.00133
I9 0.00046 0.00134 -0.00195
I10 -0.00011 -0.00095 -0.00023
I11 0.00185 -0.00167 0.00072
I12 0.00000 -0.00374 -0.00029
I13 -0.00381 0.00358 -0.01084
I14 -0.00085 0.00409 0.00045
I15 -0.00084 -0.00051 0.00131
I16 -0.00476 -0.00747 -0.01597
I17 0.00096 0.00062 -0.00394
I18 -0.00600 -0.00959 -0.01421
I19 0.00016 0.00019 -0.00232
I20 0.00108 0.00119 -0.00268

Mg4 moved by 0.01500 0.00000 -0.00001
Mg1 0.00947 0.00009 0.00209
Mg2 -0.00225 0.00102 -0.00309
Mg3 -0.00224 -0.00099 -0.00267
Mg4 -0.05088 -0.00103 0.00168
Mg5 -0.00018 -0.00059 -0.00015
Mg6 0.00925 -0.00003 0.00426
Te1 0.00003 0.00030 0.00091
Te2 0.00046 -0.00157 -0.00135
I1 0.00050 0.00212 0.00028
I2 -0.00035 -0.00173 0.00189
I3 -0.00016 -0.00348 0.00019
I4 -0.00055 0.00089 0.00073
I5 0.00007 0.00309 0.00072
I6 -0.00128 0.00176 0.00002
I7 0.00053 0.00068 -0.00066
I8 0.00059 0.00114 0.00125
I9 0.00414 0.00377 0.00605
I10 -0.00119 -0.00054 -0.00058
I11 0.00079 -0.00156 0.00012
I12 0.00065 -0.00256 -0.00079
I13 0.00454 0.00398 0.00488
I14 -0.00031 0.00352 0.00049
I15 -0.00049 -0.00016 0.00067
I16 0.00027 -0.00134 -0.00072
I17 0.00426 -0.00285 0.00345
I18 0.00362 -0.00369 0.00650
I19 0.01041 0.00001 -0.01339
I20 0.01028 -0.00025 -0.01276

Mg4 moved by 0.00490 0.01418 -0.00002
Mg1 0.00321 -0.00108 -0.00015
Mg2 -0.00078 0.00981 -0.00122
Mg3 -0.00076 0.00774 -0.00079
Mg4 -0.01761 -0.04822 -0.00074
Mg5 0.00034 -0.00060 0.00037
Mg6 0.00294 -0.00108 0.00203
Te1 0.00119 0.00078 0.00115
Te2 0.00163 -0.00109 -0.00112
I1 0.00063 -0.00136 -0.00046
I2 -0.00042 -0.00319 0.00195
I3 -0.00001 -0.00311 -0.00024
I4 -0.00041 -0.00259 -0.00001
I5 -0.00080 0.00266 0.00065
I6 -0.00169 0.00189 -0.00027
I7 0.00038 0.00053 -0.00057
I8 0.00038 0.00075 0.00097
I9 0.00428 0.00990 0.01137
I10 -0.00139 -0.00093 -0.00087
I11 0.00038 -0.00143 -0.00018
I12 -0.00022 -0.00299 -0.00086
I13 0.00512 0.01072 0.01080
I14 -0.00016 0.00388 0.00007
I15 -0.00064 -0.00031 0.00075
I16 0.00020 -0.00281 -0.00067
I17 -0.00088 0.00740 -0.00826
I18 -0.00169 0.00667 -0.00536
I19 0.00295 0.00415 -0.00411
I20 0.00380 0.00392 -0.00425

Mg4 moved by 0.00249 0.00430 0.01415
Mg1 0.00443 -0.00040 -0.01213
Mg2 -0.00313 0.00367 -0.00868
Mg3 -0.00311 0.00164 -0.00824
Mg4 -0.00721 -0.01602 -0.04584
Mg5 0.00004 0.00025 0.00089
Mg6 0.00418 -0.00041 -0.00994
Te1 0.00070 0.00119 0.00414
Te2 0.00114 -0.00069 0.00187
I1 -0.00008 0.00046 0.00215
I2 -0.00098 -0.00157 0.00393
I3 0.00036 -0.00428 -0.00071
I4 -0.00112 -0.00077 0.00261
I5 0.00014 0.00332 0.00030
I6 -0.00204 0.00173 -0.00069
I7 0.00073 0.00033 -0.00118
I8 -0.00006 0.00073 0.00027
I9 0.00551 0.00864 0.01609
I10 -0.00184 -0.00095 -0.00157
I11 0.00003 -0.00158 -0.00060
I12 0.00072 -0.00233 -0.00121
I13 0.00638 0.00957 0.01541
I14 0.00021 0.00272 -0.00041
I15 -0.00029 -0.00051 0.00013
I16 -0.00036 -0.00119 0.00130
I17 0.00398 -0.00273 0.00834
I18 0.00328 -0.00354 0.01144
I19 -0.00613 0.00150 0.01121
I20 -0.00547 0.00121 0.01112

Mg5 moved by 0.01500 0.00000 -0.00001
Mg1 0.00020 0.00033 -0.00108
Mg2 0.00004 0.00048 -0.00036
Mg3 0.00005 -0.00154 0.00006
Mg4 -0.00018 0.00042 -0.00005
Mg5 -0.05182 0.00001 -0.00811
Mg6 -0.00002 0.00030 0.00109
Te1 0.01659 0.00100 0.00033
Te2 0.01702 -0.00099 -0.00194
I1 0.00051 0.00087 -0.00029
I2 -0.00034 -0.00013 0.00150
I3 -0.00082 -0.00230 0.00066
I4 -0.00053 -0.00036 0.00017
I5 -0.00119 0.00163 0.00158
I6 -0.00145 0.00510 -0.00520
I7 0.01267 0.00043 0.01331
I8 0.00052 -0.00275 -0.00432
I9 -0.00013 -0.00011 0.00064
I10 -0.00129 -0.00430 -0.00607
I11 0.00066 0.00191 -0.00519
I12 -0.00060 -0.00403 0.00009
I13 0.00024 -0.00005 -0.00065
I14 -0.00097 0.00470 0.00098
I15 0.01075 -0.00041 0.01382
I16 0.00028 0.00025 -0.00112
I17 0.00035 0.00050 -0.00134
I18 -0.00026 -0.00048 0.00182
I19 -0.00057 -0.00012 -0.00009
I20 0.00028 -0.00039 -0.00022

Mg5 moved by 0.00490 0.01418 -0.00002
Mg1 -0.00002 0.00008 -0.00095
Mg2 0.00045 0.00109 -0.00062
Mg3 0.00046 -0.00093 -0.00020
Mg4 -0.00062 -0.00027 0.00045
Mg5 -0.01692 -0.04456 -0.00260
Mg6 -0.00024 0.00006 0.00122
Te1 0.00534 0.00051 0.00089
Te2 0.00568 -0.00135 -0.00140
I1 0.00044 0.00064 0.00005
I2 -0.00026 -0.00035 0.00158
I3 0.00000 -0.00288 -0.00036
I4 -0.00059 -0.00060 0.00050
I5 -0.00082 0.00265 0.00149
I6 0.00147 0.01190 -0.01007
I7 0.00432 0.00377 0.00376
I8 -0.00197 0.00904 0.00774
I9 -0.00026 0.00003 0.00056
I10 -0.00399 0.00760 0.00618
I11 0.00396 0.00930 -0.01069
I12 -0.00022 -0.00299 -0.00001
I13 0.00011 0.00009 -0.00072
I14 -0.00014 0.00410 -0.00005
I15 0.00333 0.00298 0.00510
I16 0.00036 0.00003 -0.00103
I17 0.00033 0.00046 -0.00166
I18 -0.00029 -0.00051 0.00148
I19 -0.00037 0.00019 -0.00025
I20 0.00048 -0.00008 -0.00038

Mg5 moved by 0.00249 0.00430 0.01415
Mg1 0.00012 0.00019 -0.00025
Mg2 0.00016 0.00066 0.00036
Mg3 0.00016 -0.00137 0.00078
Mg4 -0.00035 0.00037 0.00092
Mg5 -0.01627 -0.01353 -0.04734
Mg6 -0.00011 0.00017 0.00192
Te1 -0.00688 0.00079 -0.01841
Te2 -0.00641 -0.00109 -0.02063
I1 0.00054 0.00078 -0.00047
I2 -0.00032 -0.00012 0.00119
I3 -0.00012 -0.00208 0.00196
I4 -0.00050 -0.00046 -0.00001
I5 -0.00062 0.00155 0.00315
I6 0.00191 -0.00178 0.00851
I7 0.01205 0.00144 0.01536
I8 0.00227 0.00972 0.01454
I9 -0.00016 -0.00007 0.00038
I10 0.00017 0.00862 0.01311
I11 0.00401 -0.00506 0.00865
I12 -0.00003 -0.00410 0.00165
I13 0.00021 -0.00001 -0.00091
I14 -0.00027 0.00491 0.00227
I15 0.01022 0.00064 0.01616
I16 0.00030 0.00026 -0.00143
I17 0.00027 0.00043 -0.00186
I18 -0.00034 -0.00054 0.00130
I19 -0.00042 -0.00001 -0.00038
I20 0.00043 -0.00029 -0.00051

Te1 moved by 0.01500 0.00000 -0.00001
Mg1 -0.00068 0.00066 -0.00094
Mg2 0.00064 0.00160 0.00029
Mg3 -0.00023 -0.00276 0.00011
Mg4 0.00024 0.00141 0.00050
Mg5 0.01680 -0.00008 -0.01000
Mg6 0.00002 -0.00089 0.00120
Te1 -0.10642 0.00078 0.01147
Te2 -0.00501 -0.00094 0.00301
I1 0.00096 0.00065 -0.00008
I2 0.00005 0.00041 0.00219
I3 0.01951 -0.02397 -0.01684
I4 -0.00065 -0.00060 0.00034
I5 -0.00040 0.00292 0.00027
I6 -0.00015 0.00451 -0.00064
I7 0.00472 0.00122 -0.00410
I8 0.00176 -0.00199 0.00032
I9 -0.00025 0.00089 0.00005
I10 0.02254 0.00369 0.01859
I11 0.02306 -0.00628 0.01858
I12 0.01982 0.01818 -0.01809
I13 -0.00032 -0.00088 -0.00149
I14 -0.00018 0.00339 -0.00032
I15 0.00384 -0.00143 -0.00291
I16 0.00025 0.00101 -0.00182
I17 0.00031 -0.00004 -0.00083
I18 -0.00074 -0.00106 0.00077
I19 -0.00013 -0.00042 0.00018
I20 0.00063 0.00002 0.00018

Te1 moved by -0.01500 0.00000 0.00001
Mg1 0.00091 -0.00063 -0.00123
Mg2 -0.00064 0.00043 -0.00071
Mg3 0.00023 0.00074 0.00031
Mg4 -0.00025 -0.00141 -0.00050
Mg5 -0.01680 -0.00009 0.01000
Mg6 -0.00024 0.00086 0.00098
Te1 0.10599 0.00078 -0.00920
Te2 0.00544 -0.00089 -0.00528
I1 0.00007 0.00060 -0.00037
I2 -0.00067 -0.00080 0.00042
I3 -0.01945 0.01752 0.01706
I4 -0.00039 -0.00064 0.00012
I5 -0.00020 0.00271 0.00125
I6 -0.00192 -0.00117 0.00055
I7 -0.00383 -0.00058 0.00290
I8 0.00002 0.00369 0.00152
I9 -0.00013 -0.00094 0.00123
I10 -0.02286 -0.00550 -0.01940
I11 -0.02246 0.00283 -0.01951
I12 -0.01914 -0.02328 0.01606
I13 0.00070 0.00095 0.00020
I14 0.00005 0.00358 0.00061
I15 -0.00473 0.00038 0.00410
I16 0.00037 -0.00063 -0.00080
I17 0.00031 0.00101 -0.00232
I18 0.00012 0.00008 0.00238
I19 -0.00071 0.00069 -0.00006
I20 0.00022 -0.00029 -0.00030

Te1 moved by 0.00490 0.01418 -0.00002
Mg1 -0.00127 -0.00069 -0.00003
Mg2 0.00010 0.00122 0.00004
Mg3 0.00081 -0.00087 -0.00072
Mg4 -0.00051 0.00052 0.00050
Mg5 0.00544 -0.00040 -0.00328
Mg6 0.00087 -0.00016 0.00059
Te1 -0.03505 -0.11072 0.00529
Te2 -0.00149 0.02205 0.00014
I1 0.00061 0.00092 -0.00002
I2 -0.00012 -0.00018 0.00125
I3 -0.01432 0.03210 0.02452
I4 -0.00048 -0.00091 0.00075
I5 -0.00132 -0.00255 0.00470
I6 -0.00189 0.00164 0.00020
I7 0.00365 0.00337 -0.01061
I8 0.00233 -0.00104 0.00030
I9 -0.00046 0.00019 0.00127
I10 0.00776 0.00604 0.00836
I11 0.00716 0.00228 0.00314
I12 0.02775 0.04695 -0.03738
I13 0.00040 0.00002 -0.00165
I14 0.00089 -0.00195 -0.00411
I15 -0.00096 0.00211 0.00847
I16 -0.00020 0.00029 -0.00072
I17 0.00054 -0.00007 -0.00083
I18 0.00010 -0.00040 0.00064
I19 -0.00066 0.00028 -0.00034
I20 0.00035 -0.00005 -0.00048

Te1 moved by -0.00490 -0.01418 0.00002
Mg1 0.00149 0.00072 -0.00215
Mg2 -0.00010 0.00079 -0.00046
Mg3 -0.00081 -0.00115 0.00113
Mg4 0.00052 -0.00051 -0.00050
Mg5 -0.00555 0.00045 0.00325
Mg6 -0.00110 0.00013 0.00159
Te1 0.03442 0.11108 -0.00186
Te2 0.00198 -0.02399 -0.00250
I1 0.00044 0.00033 -0.00041
I2 -0.00049 -0.00020 0.00137
I3 0.01380 -0.03845 -0.02394
I4 -0.00056 -0.00032 -0.00030
I5 0.00069 0.00816 -0.00319
I6 -0.00016 0.00169 -0.00029
I7 -0.00299 -0.00313 0.00983
I8 -0.00056 0.00274 0.00155
I9 0.00010 -0.00025 0.00001
I10 -0.00947 -0.00784 -0.01017
I11 -0.00533 -0.00562 -0.00314
I12 -0.02584 -0.05064 0.03362
I13 -0.00003 0.00004 0.00037
I14 -0.00101 0.00893 0.00442
I15 0.00007 -0.00330 -0.00738
I16 0.00082 0.00009 -0.00188
I17 0.00007 0.00104 -0.00231
I18 -0.00071 -0.00057 0.00252
I19 -0.00018 -0.00001 0.00046
I20 0.00049 -0.00022 0.00036

Te1 moved by 0.00249 0.00430 0.01415
Mg1 -0.00029 0.00136 0.00254
Mg2 -0.00027 0.00164 0.00298
Mg3 0.00047 -0.00190 0.00288
Mg4 -0.00035 0.00034 0.00320
Mg5 0.00204 -0.00017 -0.02103
Mg6 0.00045 -0.00142 0.00382
Te1 -0.00765 -0.03342 -0.12185
Te2 0.00325 0.00602 -0.02806
I1 0.00063 0.00040 -0.00183
I2 -0.00040 -0.00034 0.00012
I3 -0.02232 0.03802 0.04118
I4 -0.00056 -0.00030 -0.00072
I5 -0.00138 -0.00194 0.00811
I6 0.00252 0.00256 0.00420
I7 -0.00432 -0.00005 0.01228
I8 0.00511 -0.00062 0.00491
I9 -0.00023 0.00048 -0.00052
I10 0.01920 0.00523 0.02702
I11 0.01938 -0.00447 0.02557
I12 -0.00906 -0.01770 0.02183
I13 0.00023 -0.00049 -0.00242
I14 -0.00055 0.00496 0.00500
I15 -0.00631 0.00156 0.01887
I16 0.00030 0.00057 -0.00240
I17 0.00045 0.00072 -0.00247
I18 -0.00013 -0.00101 -0.00014
I19 -0.00035 0.00025 -0.00171
I20 0.00016 -0.00026 -0.00137

Te1 moved by -0.00249 -0.00430 -0.01415
Mg1 0.00051 -0.00133 -0.00471
Mg2 0.00028 0.00038 -0.00340
Mg3 -0.00047 -0.00012 -0.00247
Mg4 0.00034 -0.00034 -0.00319
Mg5 -0.00201 0.00011 0.02107
Mg6 -0.00066 0.00137 -0.00164
Te1 0.00820 0.03379 0.12312
Te2 -0.00281 -0.00781 0.02581
I1 0.00041 0.00084 0.00140
I2 -0.00022 -0.00004 0.00251
I3 0.02116 -0.04298 -0.03994
I4 -0.00048 -0.00094 0.00118
I5 0.00076 0.00750 -0.00658
I6 -0.00457 0.00077 -0.00431
I7 0.00526 0.00075 -0.01358
I8 -0.00337 0.00233 -0.00308
I9 -0.00014 -0.00054 0.00182
I10 -0.01997 -0.00704 -0.02832
I11 -0.01843 0.00112 -0.02613
I12 0.00987 0.01243 -0.02345
I13 0.00014 0.00054 0.00113
I14 0.00042 0.00197 -0.00470
I15 0.00559 -0.00294 -0.01797
I16 0.00032 -0.00019 -0.00022
I17 0.00017 0.00025 -0.00069
I18 -0.00048 0.00004 0.00329
I19 -0.00049 0.00003 0.00181
I20 0.00068 -0.00001 0.00125

I1 moved by 0.01500 0.00000 -0.00001
Mg1 0.00442 0.00336 0.00347
Mg2 0.01077 0.00103 -0.00859
Mg3 0.00428 -0.00438 0.00462
Mg4 -0.00002 0.00013 -0.00066
Mg5 -0.00001 -0.00008 0.00004
Mg6 -0.00016 -0.00013 0.00041
Te1 0.00023 0.00088 0.00118
Te2 0.00009 -0.00085 -0.00119
I1 -0.04824 0.00044 0.00047
I2 0.00476 -0.00015 0.00764
I3 -0.00016 -0.00351 -0.00016
I4 -0.00069 0.00237 -0.00294
I5 -0.00020 0.00272 0.00077
I6 -0.00095 0.00163 0.00006
I7 0.00049 0.00049 -0.00076
I8 0.00096 0.00081 0.00098
I9 -0.00018 -0.00027 0.00068
I10 -0.00092 -0.00086 -0.00104
I11 0.00183 -0.00149 -0.00144
I12 0.00043 -0.00235 0.00013
I13 0.01190 -0.00012 -0.00056
I14 -0.00011 0.00352 0.00015
I15 -0.00031 -0.00086 0.00136
I16 0.01169 0.00029 -0.00119
I17 0.00043 0.00038 -0.00169
I18 -0.00040 -0.00332 -0.00161
I19 -0.00041 0.00038 0.00010
I20 0.00050 -0.00006 -0.00019

I1 moved by -0.01500 0.00000 0.00001
Mg1 -0.00423 -0.00354 -0.00580
Mg2 -0.00985 0.00100 0.00741
Mg3 -0.00430 0.00257 -0.00436
Mg4 0.00003 -0.00012 0.00068
Mg5 0.00000 0.00008 -0.00004
Mg6 -0.00005 0.00009 0.00178
Te1 -0.00066 0.00100 0.00107
Te2 0.00035 -0.00102 -0.00110
I1 0.04856 0.00080 0.00015
I2 -0.00540 -0.00023 -0.00510
I3 0.00031 -0.00348 -0.00014
I4 -0.00039 -0.00362 0.00341
I5 -0.00038 0.00292 0.00074
I6 -0.00111 0.00169 -0.00016
I7 0.00053 0.00035 -0.00057
I8 0.00083 0.00087 0.00086
I9 -0.00019 0.00021 0.00060
I10 -0.00086 -0.00081 -0.00079
I11 0.00023 -0.00183 0.00157
I12 0.00015 -0.00331 -0.00163
I13 -0.01154 -0.00003 -0.00074
I14 -0.00005 0.00348 0.00016
I15 -0.00072 0.00001 -0.00002
I16 -0.01108 0.00029 -0.00143
I17 0.00018 0.00055 -0.00145
I18 -0.00025 0.00236 0.00478
I19 -0.00043 -0.00011 0.00003
I20 0.00034 -0.00017 0.00007

I1 moved by 0.00490 0.01418 -0.00002
Mg1 0.00510 0.01015 0.00609
Mg2 0.00346 0.00511 -0.00298
Mg3 -0.00251 0.00746 -0.00459
Mg4 0.00142 -0.00243 0.00013
Mg5 0.00024 -0.00009 0.00015
Mg6 -0.00161 -0.00263 0.00039
Te1 -0.00005 0.00120 0.00083
Te2 0.00019 -0.00121 -0.00075
I1 -0.01519 -0.04592 0.00044
I2 0.00130 -0.00246 0.00330
I3 -0.00003 -0.00332 -0.00012
I4 0.00228 0.00334 -0.00636
I5 -0.00029 0.00294 0.00059
I6 -0.00102 0.00176 -0.00024
I7 0.00048 0.00046 -0.00070
I8 0.00084 0.00071 0.00091
I9 -0.00041 0.00057 0.00062
I10 -0.00082 -0.00093 -0.00090
I11 0.00132 -0.00158 -0.00047
I12 0.00064 -0.00214 0.00110
I13 0.00401 0.00332 -0.00014
I14 -0.00011 0.00350 -0.00003
I15 -0.00081 0.00014 -0.00017
I16 0.00397 0.00353 -0.00163
I17 0.00044 0.00827 -0.00211
I18 -0.00304 0.00122 0.00590
I19 -0.00019 0.00089 0.00015
I20 0.00038 0.00811 0.00058

I1 moved by -0.00490 -0.01418 0.00002
Mg1 -0.00534 -0.01087 -0.00899
Mg2 -0.00341 -0.00316 0.00252
Mg3 0.00224 -0.00920 0.00470
Mg4 -0.00141 0.00242 -0.00011
Mg5 -0.00024 0.00009 -0.00016
Mg6 0.00139 0.00261 0.00180
Te1 -0.00039 0.00067 0.00141
Te2 0.00024 -0.00066 -0.00154
I1 0.01681 0.04761 0.00018
I2 -0.00188 0.00209 -0.00065
I3 0.00018 -0.00367 -0.00018
I4 -0.00329 -0.00457 0.00674
I5 -0.00030 0.00271 0.00091
I6 -0.00105 0.00155 0.00014
I7 0.00054 0.00038 -0.00062
I8 0.00095 0.00096 0.00093
I9 0.00004 -0.00063 0.00067
I10 -0.00095 -0.00075 -0.00093
I11 0.00075 -0.00173 0.00057
I12 -0.00005 -0.00350 -0.00256
I13 -0.00378 -0.00328 -0.00114
I14 -0.00005 0.00350 0.00034
I15 -0.00021 -0.00098 0.00150
I16 -0.00321 -0.00313 -0.00099
I17 0.00017 -0.00709 -0.00105
I18 0.00244 -0.00216 -0.00276
I19 -0.00066 -0.00062 -0.00002
I20 0.00048 -0.00861 -0.00070

I1 moved by 0.00249 0.00430 0.01415
Mg1 0.00731 0.01292 0.01386
Mg2 -0.01035 0.00218 0.01172
Mg3 0.00497 -0.00855 0.01157
Mg4 0.00091 -0.00113 0.00240
Mg5 0.00001 0.00026 -0.00028
Mg6 -0.00002 -0.00033 0.00328
Te1 0.00000 0.00116 -0.00064
Te2 0.00031 -0.00051 -0.00213
I1 -0.00727 -0.01323 -0.05657
I2 0.00629 -0.00085 0.00794
I3 -0.00034 -0.00297 0.00017
I4 -0.00267 -0.00470 0.00360
I5 -0.00051 0.00247 0.00092
I6 -0.00084 0.00155 0.00031
I7 0.00044 0.00029 -0.00044
I8 0.00109 0.00081 0.00107
I9 -0.00022 0.00007 -0.00009
I10 -0.00061 -0.00093 -0.00057
I11 0.00035 -0.00182 0.00163
I12 0.00077 -0.00188 0.00232
I13 0.00227 0.00046 -0.00243
I14 -0.00015 0.00359 0.00019
I15 -0.00021 -0.00125 0.00207
I16 0.00228 0.00182 -0.00334
I17 0.00026 0.00353 -0.00290
I18 -0.00402 0.00496 0.00812
I19 -0.00033 0.00040 -0.00065
I20 0.00029 0.00168 -0.00111

I1 moved by -0.00249 -0.00430 -0.01415
Mg1 -0.00764 -0.01384 -0.01661
Mg2 0.01063 -0.00013 -0.01217
Mg3 -0.00508 0.00680 -0.01118
Mg4 -0.00090 0.00112 -0.00241
Mg5 -0.00002 -0.00025 0.00027
Mg6 -0.00020 0.00031 -0.00111
Te1 -0.00043 0.00073 0.00289
Te2 0.00013 -0.00134 -0.00014
I1 0.00868 0.01511 0.05695
I2 -0.00706 0.00048 -0.00549
I3 0.00049 -0.00402 -0.00046
I4 0.00165 0.00350 -0.00316
I5 -0.00008 0.00318 0.00058
I6 -0.00123 0.00176 -0.00041
I7 0.00058 0.00054 -0.00088
I8 0.00069 0.00086 0.00077
I9 -0.00015 -0.00013 0.00138
I10 -0.00117 -0.00075 -0.00126
I11 0.00168 -0.00150 -0.00148
I12 -0.00015 -0.00371 -0.00369
I13 -0.00190 -0.00036 0.00114
I14 0.00000 0.00340 0.00012
I15 -0.00080 0.00038 -0.00070
I16 -0.00164 -0.00147 0.00070
I17 0.00035 -0.00257 -0.00027
I18 0.00349 -0.00605 -0.00513
I19 -0.00052 -0.00012 0.00077
I20 0.00056 -0.00192 0.00099

I2 moved by 0.01500 0.00000 -0.00001
Mg1 0.00422 -0.00310 0.00319
Mg2 0.00855 0.00102 -0.00682
Mg3 0.00402 0.00187 0.00435
Mg4 -0.00004 -0.00010 -0.00068
Mg5 -0.00003 0.00006 -0.00002
Mg6 -0.00014 0.00009 0.00043
Te1 0.00014 0.00101 0.00096
Te2 0.00016 -0.00146 -0.00098
I1 0.00561 0.00055 0.00601
I2 -0.04579 -0.00014 0.00044
I3 -0.00021 -0.00325 0.00009
I4 0.01086 -0.00066 0.00035
I5 0.00018 0.00348 0.00002
I6 -0.00084 0.00125 0.00054
I7 0.00047 0.00036 -0.00062
I8 0.00084 0.00082 0.00091
I9 -0.00008 0.00003 0.00049
I10 -0.00090 -0.00083 -0.00089
I11 0.00103 -0.00166 0.00012
I12 0.00022 -0.00284 -0.00051
I13 0.00011 0.00293 -0.00382
I14 0.00011 0.00344 -0.00004
I15 -0.00046 -0.00027 0.00075
I16 0.00020 -0.00255 -0.00434
I17 0.00032 0.00073 -0.00154
I18 0.01134 -0.00045 0.00171
I19 -0.00031 0.00003 -0.00005
I20 0.00043 -0.00036 -0.00005

I2 moved by -0.01500 0.00000 0.00001
Mg1 -0.00395 0.00293 -0.00522
Mg2 -0.00943 0.00100 0.00712
Mg3 -0.00397 -0.00368 -0.00379
Mg4 0.00004 0.00010 0.00066
Mg5 0.00003 -0.00006 0.00003
Mg6 -0.00009 -0.00013 0.00172
Te1 -0.00058 0.00087 0.00131
Te2 0.00028 -0.00042 -0.00130
I1 -0.00455 0.00069 -0.00638
I2 0.04584 -0.00024 0.00112
I3 0.00037 -0.00374 -0.00039
I4 -0.01191 -0.00038 0.00013
I5 -0.00075 0.00218 0.00146
I6 -0.00123 0.00207 -0.00065
I7 0.00055 0.00048 -0.00070
I8 0.00095 0.00086 0.00093
I9 -0.00029 -0.00013 0.00079
I10 -0.00088 -0.00084 -0.00095
I11 0.00104 -0.00166 -0.00002
I12 0.00037 -0.00281 -0.00099
I13 0.00030 -0.00286 0.00252
I14 -0.00027 0.00356 0.00035
I15 -0.00056 -0.00057 0.00057
I16 0.00046 0.00292 0.00171
I17 0.00030 0.00024 -0.00160
I18 -0.01196 -0.00073 0.00146
I19 -0.00053 0.00028 0.00018
I20 0.00042 0.00009 -0.00007

I2 moved by 0.00490 0.01418 -0.00002
Mg1 -0.00189 0.00770 -0.00493
Mg2 0.00309 0.00509 -0.00258
Mg3 0.00473 0.00838 0.00691
Mg4 -0.00147 -0.00254 -0.00060
Mg5 0.00005 -0.00016 0.00010
Mg6 0.00129 -0.00246 0.00121
Te1 0.00047 0.00077 0.00087
Te2 0.00097 -0.00128 -0.00079
I1 0.00219 -0.00170 0.00179
I2 -0.01550 -0.04432 0.00135
I3 -0.00025 -0.00249 0.00082
I4 0.00327 0.00268 0.00090
I5 -0.00005 0.00312 0.00030
I6 -0.00161 0.00198 -0.00082
I7 0.00043 0.00039 -0.00053
I8 0.00054 0.00082 0.00076
I9 -0.00018 0.00828 0.00127
I10 -0.00099 -0.00088 -0.00094
I11 0.00100 -0.00151 0.00017
I12 0.00025 -0.00303 -0.00072
I13 0.00281 0.00364 -0.00696
I14 -0.00017 0.00360 0.00008
I15 -0.00058 -0.00017 0.00066
I16 -0.00232 0.00189 0.00290
I17 0.00052 0.00123 -0.00151
I18 0.00349 0.00286 0.00105
I19 -0.00026 0.00765 -0.00068
I20 0.00019 0.00046 -0.00010

I2 moved by -0.00490 -0.01418 0.00002
Mg1 0.00237 -0.00794 0.00304
Mg2 -0.00314 -0.00301 0.00221
Mg3 -0.00429 -0.00971 -0.00582
Mg4 0.00146 0.00252 0.00058
Mg5 -0.00005 0.00016 -0.00010
Mg6 -0.00151 0.00244 0.00094
Te1 -0.00091 0.00109 0.00137
Te2 -0.00054 -0.00060 -0.00149
I1 -0.00119 0.00292 -0.00228
I2 0.01435 0.04353 0.00025
I3 0.00040 -0.00451 -0.00116
I4 -0.00418 -0.00390 -0.00044
I5 -0.00053 0.00254 0.00120
I6 -0.00047 0.00133 0.00072
I7 0.00059 0.00045 -0.00080
I8 0.00125 0.00086 0.00108
I9 -0.00019 -0.00812 0.00003
I10 -0.00079 -0.00080 -0.00090
I11 0.00108 -0.00180 -0.00007
I12 0.00033 -0.00263 -0.00078
I13 -0.00246 -0.00359 0.00574
I14 0.00001 0.00340 0.00023
I15 -0.00045 -0.00067 0.00067
I16 0.00292 -0.00154 -0.00551
I17 0.00009 -0.00026 -0.00164
I18 -0.00425 -0.00386 0.00211
I19 -0.00057 -0.00758 0.00082
I20 0.00066 -0.00073 -0.00002

I2 moved by 0.00249 0.00430 0.01415
Mg1 0.00475 -0.00674 0.00986
Mg2 -0.00945 0.00227 0.01099
Mg3 0.00670 0.01079 0.01428
Mg4 0.00010 -0.00033 0.00216
Mg5 0.00019 0.00016 -0.00019
Mg6 0.00083 -0.00128 0.00340
Te1 0.00084 0.00055 -0.00019
Te2 -0.00003 -0.00034 -0.00224
I1 0.00746 -0.00020 0.00658
I2 -0.00844 -0.01320 -0.05156
I3 -0.00064 -0.00185 0.00150
I4 0.00149 -0.00001 -0.00149
I5 -0.00084 0.00189 0.00138
I6 -0.00028 0.00109 0.00129
I7 0.00041 0.00032 -0.00053
I8 0.00127 0.00084 0.00114
I9 -0.00032 0.00190 -0.00039
I10 -0.00082 -0.00093 -0.00085
I11 0.00127 -0.00155 0.00034
I12 0.00016 -0.00330 -0.00048
I13 -0.00199 -0.00412 0.00295
I14 -0.00045 0.00374 0.00045
I15 -0.00084 -0.00037 0.00127
I16 -0.00339 0.00578 0.00542
I17 0.00039 0.00081 -0.00225
I18 0.00174 0.00114 -0.00072
I19 -0.00049 0.00296 -0.00131
I20 0.00039 -0.00004 -0.00080

I2 moved by -0.00249 -0.00430 -0.01415
Mg1 -0.00440 0.00650 -0.01198
Mg2 0.00915 -0.00028 -0.01134
Mg3 -0.00617 -0.01191 -0.01327
Mg4 -0.00011 0.00032 -0.00216
Mg5 -0.00020 -0.00017 0.00019
Mg6 -0.00106 0.00126 -0.00121
Te1 -0.00131 0.00134 0.00247
Te2 0.00049 -0.00154 -0.00001
I1 -0.00627 0.00142 -0.00688
I2 0.00746 0.01222 0.05324
I3 0.00081 -0.00521 -0.00187
I4 -0.00252 -0.00127 0.00195
I5 0.00027 0.00379 0.00010
I6 -0.00181 0.00224 -0.00142
I7 0.00061 0.00052 -0.00079
I8 0.00050 0.00083 0.00069
I9 -0.00005 -0.00200 0.00167
I10 -0.00096 -0.00074 -0.00098
I11 0.00080 -0.00177 -0.00026
I12 0.00043 -0.00235 -0.00103
I13 0.00234 0.00415 -0.00422
I14 0.00030 0.00325 -0.00015
I15 -0.00016 -0.00047 0.00003
I16 0.00393 -0.00529 -0.00788
I17 0.00022 0.00016 -0.00091
I18 -0.00238 -0.00209 0.00391
I19 -0.00036 -0.00267 0.00145
I20 0.00045 -0.00023 0.00067

I3 moved by 0.01500 0.00000 -0.00001
Mg1 0.00039 -0.00030 -0.00046
Mg2 -0.00044 0.00097 0.00023
Mg3 0.00032 -0.00041 0.00079
Mg4 -0.00023 -0.00001 0.00034
Mg5 -0.00089 0.00024 -0.00011
Mg6 0.00000 -0.00009 0.00144
Te1 0.01930 -0.02098 -0.01900
Te2 0.00013 0.00013 -0.00196
I1 0.00028 0.00059 -0.00062
I2 -0.00060 -0.00044 0.00066
I3 -0.03281 0.02406 0.02449
I4 -0.00055 -0.00064 0.00016
I5 0.00322 0.00314 -0.00034
I6 -0.00076 0.00091 0.00060
I7 0.00013 0.00043 0.00016
I8 0.00127 0.00082 0.00119
I9 -0.00021 -0.00013 0.00055
I10 0.00579 -0.00465 -0.00203
I11 0.00044 0.00039 0.00188
I12 0.00235 -0.00275 -0.00519
I13 0.00039 0.00019 -0.00089
I14 0.00031 0.00252 0.00128
I15 0.00112 -0.00352 -0.00090
I16 0.00050 0.00003 -0.00169
I17 0.00034 0.00051 -0.00169
I18 0.00021 -0.00059 0.00088
I19 -0.00032 -0.00020 0.00045
I20 0.00032 -0.00020 -0.00023

I3 moved by -0.01500 0.00000 0.00001
Mg1 -0.00016 0.00033 -0.00171
Mg2 0.00043 0.00105 -0.00065
Mg3 -0.00031 -0.00161 -0.00037
Mg4 0.00023 0.00001 -0.00035
Mg5 0.00089 -0.00023 0.00013
Mg6 -0.00022 0.00006 0.00073
Te1 -0.01966 0.02233 0.02082
Te2 0.00036 -0.00195 -0.00033
I1 0.00076 0.00065 0.00016
I2 -0.00002 0.00005 0.00195
I3 0.03280 -0.03043 -0.02420
I4 -0.00049 -0.00060 0.00030
I5 -0.00378 0.00258 0.00186
I6 -0.00131 0.00241 -0.00072
I7 0.00090 0.00042 -0.00149
I8 0.00051 0.00085 0.00064
I9 -0.00016 0.00007 0.00074
I10 -0.00754 0.00279 0.00011
I11 0.00161 -0.00370 -0.00180
I12 -0.00175 -0.00292 0.00362
I13 -0.00002 -0.00013 -0.00040
I14 -0.00047 0.00448 -0.00097
I15 -0.00214 0.00266 0.00222
I16 0.00012 0.00035 -0.00093
I17 0.00027 0.00047 -0.00146
I18 -0.00084 -0.00038 0.00230
I19 -0.00053 0.00048 -0.00032
I20 0.00053 -0.00007 0.00010

I3 moved by 0.00490 0.01418 -0.00002
Mg1 0.00086 -0.00015 -0.00203
Mg2 -0.00019 0.00063 -0.00083
Mg3 -0.00020 -0.00114 -0.00005
Mg4 -0.00006 0.00038 -0.00078
Mg5 0.00085 0.00029 0.00109
Mg6 -0.00024 0.00019 0.00070
Te1 -0.01311 0.03563 0.02538
Te2 0.00008 -0.00601 0.00178
I1 0.00043 0.00079 0.00012
I2 -0.00017 0.00067 0.00248
I3 0.01473 -0.05095 -0.02782
I4 -0.00051 -0.00063 0.00030
I5 0.00061 0.00622 -0.00186
I6 -0.00100 0.00421 0.00005
I7 -0.00013 0.00519 0.00040
I8 0.00010 0.00094 0.00052
I9 -0.00021 -0.00013 0.00074
I10 -0.00065 -0.00031 -0.00218
I11 0.00213 -0.00038 0.00251
I12 0.00087 -0.00632 -0.00200
I13 0.00019 0.00009 -0.00015
I14 -0.00088 0.00529 -0.00052
I15 -0.00296 0.00501 0.00246
I16 0.00031 0.00026 -0.00121
I17 0.00027 0.00042 -0.00138
I18 -0.00076 -0.00049 0.00242
I19 -0.00081 0.00057 -0.00046
I20 0.00043 -0.00026 0.00034

I3 moved by -0.00490 -0.01418 0.00002
Mg1 -0.00063 0.00019 -0.00014
Mg2 0.00019 0.00140 0.00041
Mg3 0.00020 -0.00089 0.00046
Mg4 0.00006 -0.00037 0.00079
Mg5 -0.00084 -0.00031 -0.00112
Mg6 0.00002 -0.00023 0.00148
Te1 0.01330 -0.03433 -0.02397
Te2 0.00032 0.00411 -0.00399
I1 0.00061 0.00045 -0.00058
I2 -0.00044 -0.00103 0.00018
I3 -0.01523 0.04463 0.02844
I4 -0.00053 -0.00061 0.00016
I5 -0.00117 -0.00051 0.00331
I6 -0.00106 -0.00080 -0.00012
I7 0.00118 -0.00456 -0.00177
I8 0.00167 0.00074 0.00132
I9 -0.00016 0.00008 0.00055
I10 -0.00120 -0.00137 0.00036
I11 -0.00006 -0.00296 -0.00246
I12 -0.00030 0.00070 0.00052
I13 0.00018 -0.00003 -0.00114
I14 0.00072 0.00170 0.00081
I15 0.00199 -0.00588 -0.00118
I16 0.00030 0.00012 -0.00140
I17 0.00035 0.00055 -0.00177
I18 0.00015 -0.00049 0.00072
I19 -0.00003 -0.00030 0.00059
I20 0.00042 -0.00001 -0.00046

I3 moved by 0.00249 0.00430 0.01415
Mg1 0.00030 -0.00048 -0.00198
Mg2 -0.00004 0.00096 -0.00080
Mg3 -0.00001 -0.00085 -0.00018
Mg4 0.00029 -0.00008 -0.00078
Mg5 0.00096 -0.00037 0.00244
Mg6 -0.00059 0.00059 0.00039
Te1 -0.01826 0.03892 0.04087
Te2 -0.00026 -0.00648 0.00586
I1 0.00046 0.00070 0.00016
I2 -0.00006 0.00098 0.00301
I3 0.02469 -0.05123 -0.05537
I4 -0.00053 -0.00081 0.00034
I5 -0.00085 0.00605 -0.00234
I6 -0.00141 0.00355 -0.00139
I7 0.00125 0.00239 -0.00180
I8 -0.00030 0.00132 -0.00010
I9 -0.00016 -0.00007 0.00073
I10 -0.00199 -0.00117 -0.00445
I11 0.00255 0.00129 0.00370
I12 -0.00350 -0.00403 0.00451
I13 0.00010 0.00019 -0.00012
I14 0.00076 0.00295 0.00164
I15 -0.00363 0.00679 0.00240
I16 0.00014 0.00019 -0.00098
I17 0.00015 0.00030 -0.00126
I18 -0.00112 -0.00029 0.00266
I19 0.00036 -0.00130 0.00243
I20 0.00068 -0.00002 0.00041

I3 moved by -0.00249 -0.00430 -0.01415
Mg1 -0.00007 0.00050 -0.00019
Mg2 0.00003 0.00106 0.00038
Mg3 0.00002 -0.00117 0.00060
Mg4 -0.00029 0.00009 0.00077
Mg5 -0.00098 0.00036 -0.00246
Mg6 0.00036 -0.00061 0.00178
Te1 0.01913 -0.03896 -0.04012
Te2 0.00071 0.00465 -0.00811
I1 0.00057 0.00054 -0.00061
I2 -0.00055 -0.00132 -0.00033
I3 -0.02593 0.04632 0.05679
I4 -0.00051 -0.00043 0.00012
I5 0.00024 -0.00042 0.00384
I6 -0.00065 -0.00021 0.00128
I7 -0.00023 -0.00154 0.00049
I8 0.00208 0.00036 0.00192
I9 -0.00020 0.00001 0.00056
I10 0.00020 -0.00047 0.00266
I11 -0.00051 -0.00474 -0.00377
I12 0.00418 -0.00163 -0.00612
I13 0.00027 -0.00013 -0.00117
I14 -0.00093 0.00406 -0.00139
I15 0.00268 -0.00774 -0.00114
I16 0.00048 0.00019 -0.00164
I17 0.00046 0.00067 -0.00189
I18 0.00047 -0.00068 0.00053
I19 -0.00118 0.00152 -0.00225
I20 0.00016 -0.00025 -0.00053

I5 moved by 0.01500 0.00000 -0.00001
Mg1 -0.00036 0.00000 -0.00062
Mg2 0.00028 0.00139 0.00039
Mg3 -0.00017 -0.00103 0.00056
Mg4 0.00036 -0.00066 0.00059
Mg5 -0.00089 -0.00024 -0.00010
Mg6 -0.00008 0.00014 0.00144
Te1 -0.00029 -0.00012 0.00032
Te2 0.01974 0.02092 -0.02138
I1 0.00061 0.00060 -0.00047
I2 0.00015 -0.00010 0.00062
I3 0.00359 -0.00380 -0.00125
I4 -0.00038 -0.00031 0.00059
I5 -0.03317 -0.02467 0.02552
I6 0.00568 0.00548 -0.00117
I7 0.00013 0.00041 0.00016
I8 0.00030 -0.00120 0.00275
I9 -0.00023 0.00007 0.00057
I10 -0.00062 -0.00009 -0.00027
I11 0.00141 -0.00163 0.00031
I12 0.00067 -0.00186 0.00037
I13 0.00008 -0.00004 -0.00099
I14 0.00198 0.00341 -0.00428
I15 0.00112 0.00269 -0.00091
I16 0.00023 0.00017 -0.00143
I17 0.00041 0.00047 -0.00182
I18 -0.00059 -0.00022 0.00097
I19 -0.00048 0.00015 -0.00006
I20 0.00053 0.00007 -0.00042

I5 moved by -0.01500 0.00000 0.00001
Mg1 0.00058 0.00003 -0.00156
Mg2 -0.00028 0.00064 -0.00081
Mg3 0.00017 -0.00099 -0.00014
Mg4 -0.00036 0.00066 -0.00059
Mg5 0.00090 0.00024 0.00013
Mg6 -0.00015 -0.00017 0.00073
Te1 -0.00009 0.00194 0.00195
Te2 -0.01922 -0.02226 0.01869
I1 0.00043 0.00064 0.00001
I2 -0.00078 -0.00028 0.00202
I3 -0.00341 -0.00326 0.00097
I4 -0.00066 -0.00093 -0.00014
I5 0.03242 0.02970 -0.02342
I6 -0.00772 -0.00197 0.00098
I7 0.00091 0.00042 -0.00149
I8 0.00146 0.00287 -0.00092
I9 -0.00015 -0.00013 0.00072
I10 -0.00117 -0.00158 -0.00158
I11 0.00065 -0.00168 -0.00021
I12 -0.00009 -0.00380 -0.00186
I13 0.00029 0.00010 -0.00030
I14 -0.00211 0.00360 0.00452
I15 -0.00215 -0.00351 0.00222
I16 0.00038 0.00021 -0.00119
I17 0.00021 0.00050 -0.00133
I18 -0.00003 -0.00074 0.00216
I19 -0.00037 0.00012 0.00018
I20 0.00032 -0.00034 0.00029

I5 moved by 0.00490 0.01418 -0.00002
Mg1 -0.00014 -0.00049 -0.00011
Mg2 -0.00041 0.00091 0.00110
Mg3 -0.00005 -0.00065 0.00114
Mg4 0.00037 -0.00046 0.00072
Mg5 -0.00143 0.00014 -0.00119
Mg6 0.00010 0.00049 0.00168
Te1 -0.00015 -0.00483 -0.00226
Te2 0.02684 0.04908 -0.04018
I1 0.00046 0.00076 -0.00069
I2 0.00045 -0.00008 0.00000
I3 0.00145 -0.00032 0.00170
I4 -0.00003 0.00000 0.00103
I5 -0.03743 -0.06375 0.04628
I6 0.00312 0.00466 0.00050
I7 0.00093 0.00542 -0.00125
I8 -0.00058 0.00078 -0.00035
I9 -0.00019 -0.00014 0.00049
I10 -0.00074 0.00208 -0.00057
I11 0.00205 -0.00155 0.00063
I12 0.00133 -0.00039 0.00063
I13 0.00027 0.00021 -0.00141
I14 0.00067 -0.00010 -0.00143
I15 0.00308 0.00711 -0.00224
I16 0.00026 -0.00001 -0.00177
I17 0.00034 0.00040 -0.00182
I18 -0.00067 0.00062 0.00001
I19 -0.00048 0.00008 -0.00011
I20 0.00059 0.00001 -0.00052

I5 moved by -0.00490 -0.01418 0.00002
Mg1 0.00037 0.00052 -0.00206
Mg2 0.00042 0.00109 -0.00151
Mg3 0.00004 -0.00138 -0.00071
Mg4 -0.00037 0.00048 -0.00072
Mg5 0.00142 -0.00014 0.00118
Mg6 -0.00031 -0.00050 0.00050
Te1 -0.00028 0.00665 0.00450
Te2 -0.02512 -0.04907 0.03560
I1 0.00059 0.00048 0.00023
I2 -0.00108 -0.00029 0.00263
I3 -0.00138 -0.00669 -0.00198
I4 -0.00102 -0.00124 -0.00057
I5 0.03543 0.06731 -0.04236
I6 -0.00505 -0.00127 -0.00062
I7 0.00011 -0.00438 -0.00011
I8 0.00237 0.00088 0.00220
I9 -0.00019 0.00007 0.00080
I10 -0.00104 -0.00386 -0.00125
I11 0.00000 -0.00177 -0.00053
I12 -0.00075 -0.00527 -0.00217
I13 0.00010 -0.00015 0.00013
I14 -0.00084 0.00704 0.00175
I15 -0.00400 -0.00777 0.00346
I16 0.00035 0.00040 -0.00085
I17 0.00028 0.00057 -0.00133
I18 0.00007 -0.00161 0.00317
I19 -0.00036 0.00018 0.00023
I20 0.00025 -0.00028 0.00040

I5 moved by 0.00249 0.00430 0.01415
Mg1 0.00014 -0.00005 -0.00120
Mg2 -0.00027 0.00148 -0.00037
Mg3 0.00023 -0.00082 -0.00002
Mg4 0.00010 -0.00028 -0.00016
Mg5 0.00030 0.00049 0.00176
Mg6 -0.00033 -0.00057 0.00065
Te1 -0.00068 0.00323 0.00624
Te2 -0.00662 -0.01430 0.02056
I1 0.00052 0.00049 -0.00017
I2 -0.00073 -0.00037 0.00170
I3 -0.00030 -0.00476 -0.00190
I4 0.00049 0.00117 0.00294
I5 0.00944 0.01716 -0.03342
I6 -0.00097 0.00305 -0.00305
I7 0.00158 0.00141 -0.00232
I8 0.00163 -0.00175 0.00347
I9 -0.00013 -0.00002 0.00064
I10 -0.00123 -0.00105 -0.00217
I11 0.00039 -0.00208 -0.00066
I12 0.00166 -0.00102 0.00130
I13 0.00012 0.00000 -0.00049
I14 -0.00382 0.00262 0.00532
I15 -0.00185 -0.00379 0.00103
I16 0.00052 0.00008 -0.00121
I17 0.00003 0.00066 -0.00121
I18 -0.00020 -0.00114 0.00245
I19 -0.00043 0.00029 0.00016
I20 0.00042 -0.00013 0.00012

I5 moved by -0.00249 -0.00430 -0.01415
Mg1 0.00009 0.00008 -0.00097
Mg2 0.00026 0.00055 -0.00005
Mg3 -0.00022 -0.00119 0.00043
Mg4 -0.00010 0.00028 0.00016
Mg5 -0.00029 -0.00049 -0.00176
Mg6 0.00009 0.00052 0.00151
Te1 0.00022 -0.00137 -0.00395
Te2 0.00722 0.01271 -0.02287
I1 0.00052 0.00075 -0.00029
I2 0.00010 -0.00001 0.00094
I3 0.00046 -0.00222 0.00159
I4 -0.00149 -0.00233 -0.00236
I5 -0.01024 -0.01187 0.03512
I6 -0.00108 0.00025 0.00295
I7 -0.00055 -0.00057 0.00099
I8 0.00014 0.00350 -0.00171
I9 -0.00024 -0.00003 0.00065
I10 -0.00055 -0.00061 0.00033
I11 0.00167 -0.00124 0.00075
I12 -0.00113 -0.00471 -0.00294
I13 0.00025 0.00006 -0.00080
I14 0.00376 0.00442 -0.00512
I15 0.00083 0.00294 0.00029
I16 0.00011 0.00030 -0.00140
I17 0.00058 0.00032 -0.00194
I18 -0.00042 0.00015 0.00072
I19 -0.00042 -0.00002 -0.00003
I20 0.00042 -0.00015 -0.00024

I6 moved by 0.01500 0.00000 -0.00001
Mg1 0.00001 0.00033 -0.00167
Mg2 -0.00004 0.00138 -0.00078
Mg3 -0.00026 -0.00100 -0.00061
Mg4 -0.00025 -0.00061 -0.00083
Mg5 -0.00035 0.00309 0.00219
Mg6 0.00028 -0.00018 0.00032
Te1 0.00066 -0.00029 0.00511
Te2 0.02233 -0.00229 0.01477
I1 0.00060 0.00061 -0.00003
I2 -0.00011 -0.00086 0.00228
I3 0.00035 -0.00355 -0.00057
I4 0.00027 -0.00059 -0.00062
I5 0.00638 0.00477 -0.00098
I6 -0.05319 -0.00423 -0.01908
I7 0.00923 0.00301 -0.00106
I8 0.01510 -0.00090 0.00174
I9 0.00026 0.00078 0.00197
I10 -0.00227 0.00063 -0.00136
I11 0.00057 -0.00205 -0.00039
I12 0.00067 -0.00186 -0.00179
I13 0.00018 -0.00024 -0.00013
I14 -0.00064 0.00485 0.00145
I15 -0.00031 -0.00138 -0.00009
I16 0.00030 0.00015 -0.00105
I17 0.00052 0.00066 -0.00101
I18 -0.00027 -0.00041 0.00167
I19 -0.00041 0.00019 0.00029
I20 0.00039 0.00000 0.00027

I6 moved by -0.01500 0.00000 0.00001
Mg1 0.00021 -0.00031 -0.00049
Mg2 0.00004 0.00063 0.00037
Mg3 0.00026 -0.00102 0.00104
Mg4 0.00025 0.00060 0.00084
Mg5 0.00044 -0.00293 -0.00238
Mg6 -0.00050 0.00016 0.00186
Te1 -0.00112 0.00214 -0.00285
Te2 -0.02318 0.00020 -0.01804
I1 0.00044 0.00063 -0.00043
I2 -0.00050 0.00048 0.00033
I3 -0.00020 -0.00342 0.00029
I4 -0.00132 -0.00065 0.00109
I5 -0.00701 0.00075 0.00248
I6 0.05254 0.00759 0.02037
I7 -0.00818 -0.00200 -0.00028
I8 -0.01355 0.00263 -0.00013
I9 -0.00063 -0.00083 -0.00068
I10 0.00050 -0.00237 -0.00046
I11 0.00150 -0.00127 0.00050
I12 -0.00008 -0.00377 0.00028
I13 0.00019 0.00030 -0.00116
I14 0.00052 0.00212 -0.00115
I15 -0.00070 0.00054 0.00145
I16 0.00032 0.00023 -0.00157
I17 0.00010 0.00031 -0.00215
I18 -0.00035 -0.00056 0.00147
I19 -0.00044 0.00008 -0.00017
I20 0.00046 -0.00026 -0.00040

I6 moved by 0.00490 0.01418 -0.00002
Mg1 0.00006 0.00018 -0.00133
Mg2 0.00000 0.00089 -0.00035
Mg3 -0.00021 -0.00125 0.00005
Mg4 0.00001 0.00000 -0.00027
Mg5 0.00341 0.01079 -0.00651
Mg6 -0.00001 0.00011 0.00089
Te1 0.00276 -0.00043 0.00318
Te2 0.00328 0.00407 0.00050
I1 0.00051 0.00073 -0.00030
I2 -0.00063 0.00006 0.00098
I3 -0.00054 -0.00083 0.00087
I4 -0.00009 -0.00059 -0.00025
I5 0.00532 0.00520 0.00042
I6 -0.02399 -0.03017 0.00457
I7 0.00514 0.00260 -0.00133
I8 0.00723 -0.00098 0.00133
I9 0.00027 0.00060 0.00161
I10 -0.00278 0.00822 -0.00129
I11 0.00051 -0.00180 -0.00048
I12 0.00044 -0.00240 -0.00155
I13 0.00021 -0.00011 -0.00038
I14 0.00165 0.00456 0.00303
I15 -0.00298 0.00042 -0.00264
I16 0.00030 0.00032 -0.00116
I17 0.00039 0.00049 -0.00146
I18 -0.00031 -0.00052 0.00170
I19 -0.00040 0.00004 0.00012
I20 0.00044 -0.00021 0.00004

I6 moved by -0.00490 -0.01418 0.00002
Mg1 0.00017 -0.00016 -0.00084
Mg2 -0.00001 0.00113 -0.00007
Mg3 0.00022 -0.00077 0.00037
Mg4 -0.00002 0.00000 0.00027
Mg5 -0.00297 -0.01009 0.00580
Mg6 -0.00021 -0.00014 0.00128
Te1 -0.00319 0.00228 -0.00083
Te2 -0.00293 -0.00599 -0.00279
I1 0.00052 0.00051 -0.00016
I2 0.00002 -0.00043 0.00164
I3 0.00070 -0.00629 -0.00120
I4 -0.00094 -0.00065 0.00070
I5 -0.00610 0.00040 0.00105
I6 0.02169 0.03271 -0.00390
I7 -0.00400 -0.00171 0.00002
I8 -0.00547 0.00266 0.00053
I9 -0.00063 -0.00064 -0.00029
I10 0.00096 -0.00964 -0.00055
I11 0.00155 -0.00151 0.00057
I12 0.00015 -0.00323 0.00003
I13 0.00016 0.00017 -0.00091
I14 -0.00183 0.00242 -0.00279
I15 0.00197 -0.00128 0.00393
I16 0.00031 0.00006 -0.00146
I17 0.00023 0.00048 -0.00169
I18 -0.00031 -0.00045 0.00146
I19 -0.00045 0.00024 0.00001
I20 0.00041 -0.00006 -0.00017

I6 moved by 0.00249 0.00430 0.01415
Mg1 -0.00001 0.00050 -0.00174
Mg2 -0.00014 0.00139 -0.00090
Mg3 0.00024 -0.00124 -0.00058
Mg4 0.00005 -0.00029 -0.00071
Mg5 -0.00392 -0.00521 0.01036
Mg6 -0.00014 -0.00038 0.00029
Te1 0.00018 0.00088 0.00622
Te2 0.02013 -0.00257 0.02379
I1 0.00063 0.00042 0.00018
I2 0.00018 -0.00114 0.00285
I3 0.00053 -0.00280 -0.00126
I4 -0.00178 -0.00064 0.00186
I5 0.00087 0.00460 -0.00255
I6 -0.02954 0.00228 -0.04661
I7 0.00351 0.00182 -0.00322
I8 0.00461 0.00010 0.00820
I9 0.00051 0.00113 0.00232
I10 -0.00197 0.00216 -0.00206
I11 0.00043 -0.00211 -0.00054
I12 0.00061 -0.00214 -0.00197
I13 0.00017 -0.00020 -0.00021
I14 0.00210 0.00576 0.00390
I15 0.00225 -0.00284 0.00221
I16 0.00037 0.00032 -0.00099
I17 0.00044 0.00076 -0.00106
I18 -0.00028 -0.00051 0.00171
I19 -0.00035 0.00009 0.00022
I20 0.00033 -0.00013 0.00032

I6 moved by -0.00249 -0.00430 -0.01415
Mg1 0.00022 -0.00046 -0.00043
Mg2 0.00014 0.00064 0.00048
Mg3 -0.00023 -0.00078 0.00099
Mg4 -0.00005 0.00029 0.00072
Mg5 0.00400 0.00537 -0.01037
Mg6 -0.00008 0.00034 0.00188
Te1 -0.00062 0.00097 -0.00396
Te2 -0.02078 0.00065 -0.02663
I1 0.00041 0.00081 -0.00063
I2 -0.00078 0.00073 -0.00018
I3 -0.00038 -0.00418 0.00098
I4 0.00070 -0.00061 -0.00136
I5 -0.00145 0.00105 0.00407
I6 0.02868 0.00091 0.04729
I7 -0.00248 -0.00097 0.00188
I8 -0.00293 0.00163 -0.00649
I9 -0.00085 -0.00114 -0.00095
I10 0.00019 -0.00386 0.00021
I11 0.00164 -0.00121 0.00064
I12 -0.00002 -0.00349 0.00045
I13 0.00019 0.00026 -0.00108
I14 -0.00235 0.00115 -0.00375
I15 -0.00330 0.00206 -0.00095
I16 0.00024 0.00006 -0.00163
I17 0.00018 0.00021 -0.00209
I18 -0.00034 -0.00046 0.00144
I19 -0.00049 0.00018 -0.00010
I20 0.00052 -0.00014 -0.00044

I7 moved by 0.01500 0.00000 -0.00001
Mg1 0.00021 0.00009 -0.00092
Mg2 0.00008 0.00117 0.00002
Mg3 -0.00013 -0.00102 0.00058
Mg4 0.00002 -0.00014 0.00027
Mg5 0.01127 0.00001 0.00931
Mg6 -0.00035 -0.00010 0.00153
Te1 0.00410 0.00303 -0.00533
Te2 0.00455 -0.00305 -0.00759
I1 0.00050 0.00059 -0.00029
I2 -0.00035 -0.00026 0.00123
I3 -0.00031 -0.00406 0.00087
I4 -0.00032 -0.00100 0.00062
I5 -0.00068 0.00340 0.00178
I6 0.00765 0.00340 0.00101
I7 -0.04135 0.00042 -0.00269
I8 0.00107 0.00352 0.00462
I9 0.00099 0.00000 -0.00135
I10 0.00780 -0.00259 0.00015
I11 0.00121 -0.00434 0.00376
I12 0.00193 0.00036 -0.00343
I13 0.00018 0.00001 -0.00067
I14 0.00155 0.00030 -0.00252
I15 -0.00028 -0.00042 0.00080
I16 0.00036 0.00010 -0.00165
I17 0.00038 0.00067 -0.00190
I18 -0.00032 -0.00049 0.00156
I19 -0.00018 0.00057 0.00046
I20 0.00040 -0.00019 -0.00020

I7 moved by -0.01500 0.00000 0.00001
Mg1 0.00001 -0.00006 -0.00124
Mg2 -0.00009 0.00085 -0.00043
Mg3 0.00013 -0.00100 -0.00016
Mg4 -0.00003 0.00014 -0.00027
Mg5 -0.01214 -0.00001 -0.01015
Mg6 0.00013 0.00007 0.00064
Te1 -0.00445 -0.00102 0.00756
Te2 -0.00403 0.00104 0.00528
I1 0.00054 0.00065 -0.00017
I2 -0.00027 -0.00012 0.00139
I3 0.00045 -0.00294 -0.00117
I4 -0.00073 -0.00023 -0.00016
I5 0.00009 0.00226 -0.00027
I6 -0.00976 -0.00024 -0.00116
I7 0.04322 0.00042 0.00240
I8 0.00069 -0.00184 -0.00280
I9 -0.00139 -0.00006 0.00269
I10 -0.00963 0.00106 -0.00203
I11 0.00083 0.00101 -0.00367
I12 -0.00134 -0.00600 0.00191
I13 0.00019 0.00005 -0.00062
I14 -0.00171 0.00668 0.00281
I15 -0.00071 -0.00042 0.00050
I16 0.00026 0.00028 -0.00097
I17 0.00023 0.00031 -0.00125
I18 -0.00030 -0.00048 0.00159
I19 -0.00067 -0.00030 -0.00034
I20 0.00045 -0.00008 0.00007

I7 moved by 0.00490 0.01418 -0.00002
Mg1 0.00016 0.00016 -0.00110
Mg2 -0.00015 0.00083 0.00001
Mg3 -0.00021 -0.00114 0.00049
Mg4 0.00026 -0.00002 -0.00005
Mg5 0.00379 0.00341 0.00313
Mg6 -0.00011 -0.00005 0.00114
Te1 0.00217 0.00480 -0.00266
Te2 0.00083 0.00127 -0.00186
I1 0.00058 0.00063 -0.00040
I2 -0.00038 -0.00022 0.00119
I3 -0.00004 0.00128 0.00067
I4 -0.00086 -0.00005 -0.00060
I5 -0.00041 0.00781 0.00059
I6 0.00413 0.00358 0.00087
I7 -0.01354 -0.03628 -0.00104
I8 0.00185 0.00288 0.00475
I9 0.00019 -0.00024 -0.00006
I10 -0.00038 -0.00010 -0.00114
I11 0.00019 -0.00138 -0.00137
I12 0.00380 0.00473 -0.00754
I13 0.00017 0.00002 -0.00064
I14 -0.00244 0.00889 0.00509
I15 -0.00044 -0.00202 0.00072
I16 0.00047 0.00036 -0.00146
I17 0.00010 0.00077 -0.00168
I18 -0.00033 -0.00057 0.00161
I19 0.00017 0.00091 0.00126
I20 0.00044 -0.00024 0.00005

I7 moved by -0.00490 -0.01418 0.00002
Mg1 0.00007 -0.00013 -0.00106
Mg2 0.00015 0.00119 -0.00042
Mg3 0.00022 -0.00089 -0.00006
Mg4 -0.00025 0.00002 0.00006
Mg5 -0.00386 -0.00334 -0.00322
Mg6 -0.00012 0.00002 0.00104
Te1 -0.00234 -0.00246 0.00451
Te2 -0.00028 -0.00338 -0.00058
I1 0.00046 0.00061 -0.00006
I2 -0.00024 -0.00016 0.00142
I3 0.00020 -0.00810 -0.00098
I4 -0.00017 -0.00119 0.00106
I5 -0.00015 -0.00235 0.00090
I6 -0.00631 -0.00029 -0.00099
I7 0.01411 0.03675 0.00059
I8 -0.00009 -0.00120 -0.00295
I9 -0.00055 0.00019 0.00132
I10 -0.00133 -0.00159 -0.00070
I11 0.00187 -0.00197 0.00149
I12 -0.00312 -0.01020 0.00587
I13 0.00020 0.00005 -0.00065
I14 0.00233 -0.00194 -0.00482
I15 -0.00058 0.00118 0.00062
I16 0.00015 0.00002 -0.00116
I17 0.00052 0.00021 -0.00148
I18 -0.00029 -0.00041 0.00153
I19 -0.00100 -0.00062 -0.00110
I20 0.00041 -0.00003 -0.00017

I7 moved by 0.00249 0.00430 0.01415
Mg1 -0.00009 -0.00022 -0.00151
Mg2 -0.00020 0.00102 -0.00063
Mg3 0.00003 -0.00105 -0.00035
Mg4 0.00008 0.00007 -0.00056
Mg5 0.01431 0.00106 0.01487
Mg6 0.00018 0.00011 0.00036
Te1 -0.00252 -0.00681 0.01591
Te2 -0.00251 0.00848 0.01433
I1 0.00044 0.00061 -0.00004
I2 -0.00029 -0.00009 0.00136
I3 0.00079 -0.00129 -0.00137
I4 0.00005 -0.00155 0.00162
I5 0.00042 0.00356 -0.00075
I6 0.00077 0.00184 -0.00201
I7 -0.00869 -0.01050 -0.05116
I8 0.00046 0.00461 0.00487
I9 -0.00171 -0.00014 0.00277
I10 -0.00049 -0.00021 -0.00325
I11 0.00005 -0.00475 0.00245
I12 -0.00003 -0.00270 -0.00161
I13 0.00009 0.00009 -0.00051
I14 -0.00214 0.00722 0.00277
I15 -0.00032 -0.00091 0.00034
I16 0.00045 0.00020 -0.00076
I17 0.00027 0.00052 -0.00117
I18 -0.00029 -0.00055 0.00165
I19 0.00041 0.00148 0.00206
I20 0.00049 -0.00012 0.00031

I7 moved by -0.00249 -0.00430 -0.01415
Mg1 0.00031 0.00024 -0.00067
Mg2 0.00019 0.00101 0.00020
Mg3 -0.00002 -0.00096 0.00076
Mg4 -0.00008 -0.00008 0.00055
Mg5 -0.01519 -0.00101 -0.01537
Mg6 -0.00040 -0.00013 0.00180
Te1 0.00214 0.00880 -0.01357
Te2 0.00320 -0.01083 -0.01691
I1 0.00059 0.00062 -0.00041
I2 -0.00033 -0.00029 0.00126
I3 -0.00063 -0.00569 0.00105
I4 -0.00107 0.00027 -0.00112
I5 -0.00100 0.00209 0.00227
I6 -0.00282 0.00151 0.00193
I7 0.01019 0.01175 0.05067
I8 0.00130 -0.00306 -0.00319
I9 0.00129 0.00007 -0.00142
I10 -0.00122 -0.00150 0.00140
I11 0.00199 0.00149 -0.00243
I12 0.00060 -0.00299 0.00014
I13 0.00028 -0.00002 -0.00078
I14 0.00202 -0.00028 -0.00252
I15 -0.00068 0.00006 0.00095
I16 0.00017 0.00017 -0.00185
I17 0.00034 0.00045 -0.00198
I18 -0.00032 -0.00042 0.00150
I19 -0.00121 -0.00114 -0.00184
I20 0.00036 -0.00015 -0.00043

I8 moved by 0.01500 0.00000 -0.00001
Mg1 0.00026 0.00030 -0.00182
Mg2 -0.00009 0.00169 -0.00094
Mg3 -0.00025 -0.00121 -0.00052
Mg4 -0.00030 -0.00043 -0.00083
Mg5 -0.00043 -0.00294 0.00238
Mg6 0.00011 -0.00031 0.00047
Te1 0.00067 0.00215 0.00510
Te2 0.02356 0.00024 0.01573
I1 0.00059 0.00054 0.00001
I2 -0.00036 -0.00054 0.00183
I3 0.00046 -0.00445 -0.00119
I4 -0.00055 -0.00054 0.00051
I5 -0.00089 0.00145 0.00206
I6 0.01341 0.00345 0.00100
I7 0.00069 0.00138 -0.00145
I8 -0.05261 0.00673 -0.01945
I9 -0.00003 0.00021 0.00117
I10 -0.00135 -0.00044 -0.00136
I11 -0.00036 -0.00319 -0.00040
I12 0.00057 -0.00276 -0.00119
I13 0.00054 -0.00081 0.00067
I14 0.00660 0.00142 -0.00157
I15 0.00819 -0.00285 0.00029
I16 0.00030 0.00009 -0.00120
I17 0.00062 0.00114 -0.00057
I18 -0.00014 -0.00048 0.00191
I19 -0.00043 0.00019 0.00028
I20 0.00122 -0.00003 -0.00093

I8 moved by -0.01500 0.00000 0.00001
Mg1 -0.00005 -0.00026 -0.00037
Mg2 0.00009 0.00033 0.00051
Mg3 0.00025 -0.00082 0.00093
Mg4 0.00030 0.00043 0.00082
Mg5 0.00034 0.00311 -0.00218
Mg6 -0.00034 0.00027 0.00168
Te1 -0.00108 -0.00031 -0.00283
Te2 -0.02184 -0.00232 -0.01700
I1 0.00046 0.00070 -0.00046
I2 -0.00025 0.00016 0.00079
I3 -0.00031 -0.00252 0.00089
I4 -0.00049 -0.00070 -0.00005
I5 0.00027 0.00417 -0.00054
I6 -0.01524 -0.00008 -0.00087
I7 0.00031 -0.00054 0.00009
I8 0.05299 -0.00501 0.01991
I9 -0.00034 -0.00026 0.00013
I10 -0.00044 -0.00123 -0.00048
I11 0.00241 -0.00019 0.00049
I12 0.00003 -0.00288 -0.00033
I13 -0.00017 0.00087 -0.00197
I14 -0.00672 0.00544 0.00188
I15 -0.00925 0.00218 0.00106
I16 0.00032 0.00030 -0.00141
I17 0.00000 -0.00016 -0.00258
I18 -0.00048 -0.00050 0.00124
I19 -0.00042 0.00008 -0.00015
I20 -0.00037 -0.00024 0.00079

I8 moved by 0.00490 0.01418 -0.00002
Mg1 0.00015 0.00017 -0.00143
Mg2 -0.00013 0.00142 -0.00042
Mg3 -0.00006 -0.00106 0.00008
Mg4 0.00019 -0.00033 -0.00037
Mg5 -0.00358 0.00860 0.00777
Mg6 -0.00017 -0.00023 0.00082
Te1 -0.00261 0.00037 0.00169
Te2 0.01192 0.00486 0.00789
I1 0.00051 0.00048 -0.00014
I2 -0.00035 -0.00032 0.00149
I3 0.00018 -0.00370 -0.00003
I4 -0.00055 -0.00068 0.00026
I5 -0.00240 0.00299 -0.00129
I6 0.00198 0.00100 0.00013
I7 0.00311 0.00190 0.00215
I8 -0.01066 -0.02685 -0.01629
I9 -0.00014 0.00007 0.00081
I10 -0.00067 -0.00073 -0.00068
I11 0.00199 0.00641 0.00010
I12 0.00108 -0.00014 -0.00205
I13 -0.00001 0.00015 -0.00072
I14 -0.00142 0.00457 -0.00067
I15 0.00066 0.00011 0.00109
I16 0.00031 0.00011 -0.00136
I17 0.00076 0.00113 -0.00060
I18 -0.00028 -0.00048 0.00166
I19 -0.00037 0.00027 0.00026
I20 0.00057 -0.00010 -0.00014

I8 moved by -0.00490 -0.01418 0.00002
Mg1 0.00007 -0.00014 -0.00074
Mg2 0.00013 0.00060 0.00001
Mg3 0.00007 -0.00096 0.00035
Mg4 -0.00018 0.00033 0.00038
Mg5 0.00332 -0.00836 -0.00747
Mg6 -0.00006 0.00020 0.00136
Te1 0.00220 0.00149 0.00054
Te2 -0.01157 -0.00686 -0.01019
I1 0.00053 0.00076 -0.00032
I2 -0.00027 -0.00006 0.00113
I3 -0.00003 -0.00328 -0.00026
I4 -0.00049 -0.00056 0.00020
I5 0.00183 0.00266 0.00282
I6 -0.00405 0.00233 -0.00026
I7 -0.00208 -0.00106 -0.00341
I8 0.01273 0.02832 0.01782
I9 -0.00023 -0.00013 0.00048
I10 -0.00111 -0.00095 -0.00116
I11 0.00006 -0.00950 -0.00002
I12 -0.00051 -0.00563 0.00058
I13 0.00038 -0.00009 -0.00057
I14 0.00125 0.00240 0.00097
I15 -0.00159 -0.00093 0.00025
I16 0.00031 0.00027 -0.00126
I17 -0.00015 -0.00017 -0.00258
I18 -0.00033 -0.00049 0.00149
I19 -0.00047 0.00000 -0.00014
I20 0.00027 -0.00017 0.00002

I8 moved by 0.00249 0.00430 0.01415
Mg1 -0.00005 0.00043 -0.00186
Mg2 -0.00007 0.00153 -0.00084
Mg3 -0.00005 -0.00130 -0.00049
Mg4 0.00035 -0.00019 -0.00085
Mg5 -0.00619 0.01138 0.01475
Mg6 -0.00014 -0.00049 0.00029
Te1 -0.00144 0.00043 0.00580
Te2 0.02375 0.00393 0.02657
I1 0.00058 0.00054 -0.00004
I2 -0.00033 -0.00040 0.00167
I3 0.00040 -0.00412 -0.00109
I4 -0.00065 -0.00058 0.00060
I5 0.00077 0.00089 0.00310
I6 0.00176 0.00169 0.00729
I7 0.00486 0.00362 0.00283
I8 -0.02518 -0.01806 -0.05305
I9 -0.00005 0.00029 0.00122
I10 -0.00127 -0.00040 -0.00129
I11 0.00080 0.00041 -0.00097
I12 0.00116 -0.00185 -0.00257
I13 0.00060 -0.00084 0.00063
I14 -0.00107 0.00276 -0.00331
I15 0.00147 -0.00102 -0.00156
I16 0.00034 0.00013 -0.00125
I17 0.00108 0.00171 0.00034
I18 -0.00020 -0.00070 0.00205
I19 -0.00034 0.00024 0.00036
I20 -0.00089 -0.00003 0.00166

I8 moved by -0.00249 -0.00430 -0.01415
Mg1 0.00027 -0.00041 -0.00031
Mg2 0.00007 0.00048 0.00042
Mg3 0.00005 -0.00071 0.00091
Mg4 -0.00036 0.00019 0.00086
Mg5 0.00576 -0.01069 -0.01430
Mg6 -0.00008 0.00047 0.00189
Te1 0.00104 0.00144 -0.00352
Te2 -0.02229 -0.00596 -0.02827
I1 0.00046 0.00070 -0.00042
I2 -0.00028 0.00003 0.00094
I3 -0.00024 -0.00287 0.00079
I4 -0.00039 -0.00067 -0.00015
I5 -0.00133 0.00471 -0.00154
I6 -0.00376 0.00164 -0.00727
I7 -0.00375 -0.00268 -0.00398
I8 0.02618 0.01922 0.05370
I9 -0.00033 -0.00035 0.00007
I10 -0.00052 -0.00128 -0.00055
I11 0.00125 -0.00377 0.00105
I12 -0.00059 -0.00377 0.00108
I13 -0.00025 0.00093 -0.00196
I14 0.00087 0.00422 0.00361
I15 -0.00244 0.00016 0.00289
I16 0.00028 0.00025 -0.00137
I17 -0.00050 -0.00079 -0.00358
I18 -0.00041 -0.00027 0.00110
I19 -0.00051 0.00004 -0.00024
I20 0.00178 -0.00024 -0.00183

I9 moved by 0.01500 0.00000 -0.00001
Mg1 0.00005 0.00010 -0.00179
Mg2 -0.00003 0.00094 -0.00088
Mg3 0.00437 -0.00459 0.00484
Mg4 0.00435 0.00358 0.00455
Mg5 0.00005 -0.00009 0.00005
Mg6 0.00902 -0.00008 -0.00605
Te1 -0.00028 0.00066 0.00118
Te2 -0.00029 -0.00053 -0.00113
I1 0.00052 0.00038 -0.00019
I2 -0.00020 -0.00020 0.00116
I3 0.00005 -0.00351 -0.00012
I4 0.01120 -0.00065 0.00036
I5 -0.00033 0.00284 0.00081
I6 -0.00059 0.00197 0.00049
I7 0.00171 0.00040 -0.00248
I8 0.00105 0.00083 0.00104
I9 -0.04775 0.00001 0.00087
I10 -0.00054 -0.00116 -0.00044
I11 0.00103 -0.00163 0.00003
I12 0.00019 -0.00270 -0.00084
I13 0.00018 0.00026 -0.00061
I14 0.00012 0.00344 0.00004
I15 -0.00051 -0.00044 0.00057
I16 0.00023 0.00301 -0.00444
I17 0.00514 0.00046 0.00454
I18 -0.00018 -0.00049 0.00144
I19 0.01112 0.00031 0.00019
I20 0.00031 -0.00311 -0.00320

I9 moved by -0.01500 0.00000 0.00001
Mg1 0.00017 -0.00008 -0.00040
Mg2 0.00002 0.00108 0.00044
Mg3 -0.00433 0.00235 -0.00427
Mg4 -0.00432 -0.00337 -0.00440
Mg5 -0.00005 0.00009 -0.00004
Mg6 -0.01012 0.00006 0.00895
Te1 -0.00015 0.00121 0.00108
Te2 0.00073 -0.00134 -0.00115
I1 0.00052 0.00086 -0.00026
I2 -0.00041 -0.00014 0.00146
I3 0.00011 -0.00348 -0.00019
I4 -0.01224 -0.00079 0.00011
I5 -0.00025 0.00281 0.00069
I6 -0.00148 0.00134 -0.00060
I7 -0.00067 0.00044 0.00112
I8 0.00074 0.00084 0.00080
I9 0.04808 -0.00007 -0.00062
I10 -0.00125 -0.00051 -0.00141
I11 0.00104 -0.00169 0.00007
I12 0.00040 -0.00295 -0.00066
I13 0.00019 -0.00020 -0.00067
I14 -0.00028 0.00356 0.00026
I15 -0.00051 -0.00041 0.00076
I16 0.00042 -0.00262 0.00182
I17 -0.00450 0.00052 -0.00761
I18 -0.00042 -0.00053 0.00171
I19 -0.01196 0.00017 -0.00004
I20 0.00058 0.00283 0.00306

I9 moved by 0.00490 0.01418 -0.00002
Mg1 0.00153 -0.00251 -0.00089
Mg2 -0.00142 -0.00153 -0.00080
Mg3 -0.00217 0.00665 -0.00386
Mg4 0.00531 0.01055 0.00753
Mg5 -0.00005 0.00005 -0.00004
Mg6 0.00297 0.00413 -0.00131
Te1 0.00063 0.00076 0.00153
Te2 -0.00081 -0.00052 -0.00158
I1 0.00029 0.00122 -0.00028
I2 -0.00020 0.00786 0.00072
I3 -0.00003 -0.00357 -0.00015
I4 0.00319 0.00270 -0.00031
I5 -0.00021 0.00269 0.00080
I6 -0.00013 0.00212 0.00101
I7 0.00093 0.00018 -0.00129
I8 0.00117 0.00086 0.00123
I9 -0.01610 -0.04541 0.00016
I10 -0.00158 -0.00056 -0.00163
I11 0.00078 -0.00171 -0.00013
I12 0.00019 -0.00259 -0.00086
I13 0.00040 0.00078 -0.00057
I14 0.00014 0.00348 0.00024
I15 -0.00053 -0.00044 0.00069
I16 0.00300 0.00377 -0.00773
I17 0.00187 -0.00177 0.00042
I18 -0.00033 0.00750 0.00203
I19 0.00357 0.00348 0.00065
I20 -0.00241 0.00180 0.00439

I9 moved by -0.00490 -0.01418 0.00002
Mg1 -0.00131 0.00255 -0.00131
Mg2 0.00141 0.00353 0.00036
Mg3 0.00243 -0.00894 0.00457
Mg4 -0.00484 -0.00980 -0.00682
Mg5 0.00006 -0.00005 0.00004
Mg6 -0.00324 -0.00410 0.00352
Te1 -0.00106 0.00111 0.00073
Te2 0.00125 -0.00135 -0.00070
I1 0.00075 0.00002 -0.00017
I2 -0.00041 -0.00846 0.00190
I3 0.00018 -0.00342 -0.00016
I4 -0.00438 -0.00397 0.00077
I5 -0.00037 0.00296 0.00070
I6 -0.00194 0.00119 -0.00113
I7 0.00008 0.00065 -0.00003
I8 0.00062 0.00082 0.00060
I9 0.01516 0.04491 0.00007
I10 -0.00021 -0.00112 -0.00022
I11 0.00129 -0.00161 0.00022
I12 0.00039 -0.00307 -0.00064
I13 -0.00004 -0.00072 -0.00071
I14 -0.00029 0.00351 0.00006
I15 -0.00050 -0.00041 0.00063
I16 -0.00241 -0.00340 0.00519
I17 -0.00129 0.00273 -0.00360
I18 -0.00029 -0.00826 0.00112
I19 -0.00428 -0.00319 -0.00052
I20 0.00324 -0.00210 -0.00450

I9 moved by 0.00249 0.00430 0.01415
Mg1 0.00108 -0.00125 0.00134
Mg2 0.00007 0.00072 0.00194
Mg3 0.00494 -0.00829 0.01137
Mg4 0.00726 0.01309 0.01479
Mg5 -0.00002 -0.00007 -0.00025
Mg6 -0.01003 0.00129 0.01260
Te1 -0.00051 0.00168 -0.00004
Te2 -0.00091 -0.00151 -0.00266
I1 0.00049 0.00075 -0.00097
I2 -0.00041 0.00296 -0.00008
I3 -0.00004 -0.00339 -0.00009
I4 0.00149 0.00088 -0.00186
I5 -0.00034 0.00266 0.00082
I6 0.00050 0.00232 0.00154
I7 -0.00116 0.00032 0.00143
I8 0.00147 0.00084 0.00151
I9 -0.00765 -0.01430 -0.05451
I10 0.00015 -0.00127 0.00011
I11 0.00144 -0.00158 0.00031
I12 -0.00007 -0.00339 -0.00038
I13 0.00028 0.00033 -0.00132
I14 -0.00022 0.00406 0.00056
I15 -0.00054 -0.00041 0.00079
I16 -0.00188 -0.00385 0.00225
I17 0.00693 -0.00023 0.00519
I18 -0.00043 0.00116 0.00051
I19 0.00162 0.00062 -0.00168
I20 -0.00350 0.00587 0.00681

I9 moved by -0.00249 -0.00430 -0.01415
Mg1 -0.00086 0.00129 -0.00350
Mg2 -0.00007 0.00129 -0.00236
Mg3 -0.00480 0.00599 -0.01090
Mg4 -0.00673 -0.01215 -0.01421
Mg5 0.00002 0.00007 0.00024
Mg6 0.00951 -0.00134 -0.01037
Te1 0.00010 0.00017 0.00234
Te2 0.00138 -0.00034 0.00042
I1 0.00055 0.00049 0.00052
I2 -0.00020 -0.00332 0.00272
I3 0.00020 -0.00360 -0.00022
I4 -0.00255 -0.00209 0.00234
I5 -0.00024 0.00299 0.00069
I6 -0.00263 0.00096 -0.00170
I7 0.00223 0.00053 -0.00281
I8 0.00030 0.00084 0.00032
I9 0.00691 0.01360 0.05489
I10 -0.00197 -0.00039 -0.00198
I11 0.00061 -0.00174 -0.00022
I12 0.00066 -0.00224 -0.00114
I13 0.00009 -0.00027 0.00003
I14 0.00007 0.00292 -0.00027
I15 -0.00048 -0.00043 0.00053
I16 0.00247 0.00420 -0.00485
I17 -0.00617 0.00118 -0.00818
I18 -0.00019 -0.00217 0.00264
I19 -0.00247 -0.00039 0.00181
I20 0.00425 -0.00603 -0.00678

I17 moved by 0.01500 0.00000 -0.00001
Mg1 0.00007 -0.00011 -0.00177
Mg2 -0.00006 0.00111 -0.00091
Mg3 0.00401 0.00186 0.00429
Mg4 0.00392 -0.00261 0.00390
Mg5 0.00005 0.00001 -0.00005
Mg6 0.00931 0.00000 -0.00627
Te1 -0.00022 0.00119 0.00120
Te2 -0.00022 -0.00036 -0.00106
I1 0.00064 0.00074 -0.00033
I2 -0.00030 0.00003 0.00133
I3 0.00011 -0.00355 -0.00031
I4 -0.00061 -0.00350 -0.00286
I5 -0.00020 0.00282 0.00044
I6 -0.00082 0.00167 0.00005
I7 0.00058 0.00017 -0.00064
I8 0.00120 0.00122 0.00159
I9 0.00463 -0.00002 0.00669
I10 -0.00072 -0.00087 -0.00083
I11 0.00107 -0.00167 0.00008
I12 0.00001 -0.00312 -0.00050
I13 0.00030 -0.00006 -0.00077
I14 0.00044 0.00284 -0.00057
I15 -0.00052 -0.00044 0.00069
I16 0.01196 0.00015 -0.00120
I17 -0.04552 0.00036 -0.00089
I18 -0.00031 -0.00072 0.00161
I19 -0.00055 0.00295 -0.00296
I20 0.01174 -0.00009 0.00004

I17 moved by -0.01500 0.00000 0.00001
Mg1 0.00016 0.00013 -0.00039
Mg2 0.00006 0.00092 0.00051
Mg3 -0.00404 -0.00408 -0.00403
Mg4 -0.00396 0.00281 -0.00405
Mg5 -0.00004 -0.00001 0.00005
Mg6 -0.00866 -0.00003 0.00773
Te1 -0.00022 0.00069 0.00105
Te2 0.00064 -0.00152 -0.00123
I1 0.00039 0.00053 -0.00012
I2 -0.00032 -0.00041 0.00129
I3 0.00004 -0.00344 0.00000
I4 -0.00046 0.00227 0.00333
I5 -0.00039 0.00282 0.00106
I6 -0.00124 0.00165 -0.00014
I7 0.00043 0.00067 -0.00069
I8 0.00058 0.00047 0.00026
I9 -0.00502 -0.00004 -0.00548
I10 -0.00106 -0.00081 -0.00101
I11 0.00100 -0.00165 0.00002
I12 0.00056 -0.00253 -0.00101
I13 0.00006 0.00008 -0.00051
I14 -0.00061 0.00417 0.00090
I15 -0.00050 -0.00040 0.00064
I16 -0.01135 0.00003 -0.00143
I17 0.04547 0.00061 -0.00121
I18 -0.00031 -0.00026 0.00154
I19 -0.00033 -0.00269 0.00311
I20 -0.01090 0.00002 -0.00018

I17 moved by 0.00490 0.01418 -0.00002
Mg1 -0.00133 -0.00255 -0.00168
Mg2 0.00144 -0.00147 -0.00006
Mg3 0.00446 0.00839 0.00663
Mg4 -0.00194 0.00735 -0.00391
Mg5 0.00002 -0.00003 -0.00007
Mg6 0.00272 0.00408 -0.00115
Te1 -0.00071 0.00064 0.00161
Te2 -0.00046 -0.00048 -0.00161
I1 0.00048 0.00826 0.00046
I2 -0.00007 0.00055 0.00139
I3 0.00011 -0.00359 -0.00036
I4 -0.00321 0.00107 0.00438
I5 -0.00027 0.00274 0.00085
I6 -0.00080 0.00161 0.00025
I7 0.00071 0.00056 -0.00071
I8 0.00161 0.00141 0.00216
I9 0.00137 -0.00226 0.00261
I10 -0.00083 -0.00085 -0.00110
I11 0.00111 -0.00172 0.00004
I12 0.00045 -0.00190 -0.00166
I13 0.00024 0.00798 -0.00142
I14 0.00000 0.00331 0.00011
I15 -0.00052 -0.00050 0.00063
I16 0.00418 0.00352 -0.00068
I17 -0.01442 -0.04315 -0.00137
I18 -0.00053 0.00011 0.00149
I19 0.00221 0.00372 -0.00617
I20 0.00398 0.00319 -0.00068

I17 moved by -0.00490 -0.01418 0.00002
Mg1 0.00157 0.00260 -0.00048
Mg2 -0.00144 0.00348 -0.00033
Mg3 -0.00489 -0.01112 -0.00691
Mg4 0.00169 -0.00710 0.00363
Mg5 -0.00003 0.00003 0.00007
Mg6 -0.00290 -0.00417 0.00328
Te1 0.00028 0.00124 0.00066
Te2 0.00090 -0.00140 -0.00066
I1 0.00056 -0.00722 -0.00093
I2 -0.00054 -0.00093 0.00122
I3 0.00004 -0.00341 0.00006
I4 0.00219 -0.00228 -0.00394
I5 -0.00031 0.00291 0.00066
I6 -0.00126 0.00171 -0.00034
I7 0.00031 0.00028 -0.00061
I8 0.00018 0.00028 -0.00029
I9 -0.00171 0.00221 -0.00130
I10 -0.00095 -0.00083 -0.00074
I11 0.00095 -0.00160 0.00006
I12 0.00014 -0.00377 0.00018
I13 0.00012 -0.00771 0.00011
I14 -0.00015 0.00369 0.00019
I15 -0.00050 -0.00034 0.00070
I16 -0.00370 -0.00315 -0.00194
I17 0.01557 0.04456 -0.00076
I18 -0.00009 -0.00109 0.00164
I19 -0.00303 -0.00344 0.00621
I20 -0.00299 -0.00344 0.00054

I17 moved by 0.00249 0.00430 0.01415
Mg1 0.00021 -0.00019 0.00102
Mg2 0.00101 -0.00021 0.00218
Mg3 0.00627 0.01050 0.01419
Mg4 0.00435 -0.00626 0.01071
Mg5 0.00024 -0.00018 -0.00029
Mg6 -0.00927 0.00118 0.01234
Te1 0.00035 0.00136 0.00012
Te2 -0.00079 -0.00144 -0.00265
I1 0.00040 0.00250 -0.00117
I2 -0.00020 0.00011 0.00065
I3 -0.00002 -0.00330 0.00004
I4 -0.00431 0.00501 0.00674
I5 -0.00051 0.00264 0.00122
I6 -0.00040 0.00157 0.00049
I7 0.00026 0.00045 -0.00021
I8 0.00210 0.00172 0.00297
I9 0.00627 -0.00067 0.00724
I10 -0.00055 -0.00087 -0.00054
I11 0.00116 -0.00159 0.00014
I12 -0.00025 -0.00396 0.00039
I13 0.00008 0.00289 -0.00209
I14 -0.00069 0.00449 0.00096
I15 -0.00053 -0.00040 0.00071
I16 0.00240 0.00066 -0.00327
I17 -0.00699 -0.01293 -0.05411
I18 -0.00034 -0.00040 0.00089
I19 -0.00261 -0.00390 0.00353
I20 0.00237 0.00120 -0.00217

I17 moved by -0.00249 -0.00430 -0.01415
Mg1 0.00002 0.00023 -0.00320
Mg2 -0.00101 0.00223 -0.00261
Mg3 -0.00679 -0.01345 -0.01437
Mg4 -0.00448 0.00654 -0.01078
Mg5 -0.00023 0.00017 0.00029
Mg6 0.00934 -0.00119 -0.01023
Te1 -0.00076 0.00052 0.00216
Te2 0.00120 -0.00044 0.00038
I1 0.00064 -0.00123 0.00072
I2 -0.00041 -0.00048 0.00198
I3 0.00018 -0.00370 -0.00034
I4 0.00336 -0.00637 -0.00643
I5 -0.00007 0.00301 0.00029
I6 -0.00165 0.00174 -0.00058
I7 0.00075 0.00039 -0.00110
I8 -0.00028 0.00000 -0.00105
I9 -0.00679 0.00063 -0.00611
I10 -0.00124 -0.00081 -0.00129
I11 0.00090 -0.00172 -0.00005
I12 0.00082 -0.00172 -0.00187
I13 0.00029 -0.00285 0.00078
I14 0.00052 0.00252 -0.00063
I15 -0.00049 -0.00044 0.00060
I16 -0.00178 -0.00023 0.00065
I17 0.00796 0.01452 0.05191
I18 -0.00027 -0.00057 0.00227
I19 0.00179 0.00420 -0.00342
I20 -0.00151 -0.00151 0.00203

I19 moved by 0.01500 0.00000 -0.00001
Mg1 0.00446 0.00354 0.00350
Mg2 -0.00005 0.00111 -0.00086
Mg3 -0.00002 -0.00115 -0.00045
Mg4 0.00988 -0.00001 -0.00760
Mg5 -0.00015 0.00011 0.00000
Mg6 0.00426 -0.00348 0.00581
Te1 0.00007 0.00058 0.00126
Te2 0.00042 -0.00108 -0.00141
I1 0.00053 0.00087 -0.00020
I2 -0.00020 -0.00008 0.00118
I3 0.00019 -0.00394 0.00078
I4 -0.00044 -0.00068 0.00009
I5 -0.00035 0.00278 0.00077
I6 -0.00101 0.00168 0.00001
I7 0.00075 0.00096 -0.00002
I8 0.00089 0.00089 0.00100
I9 0.01136 0.00003 0.00074
I10 -0.00009 -0.00095 -0.00246
I11 0.00100 -0.00163 -0.00005
I12 0.00039 -0.00268 -0.00082
I13 0.00007 -0.00293 -0.00384
I14 -0.00018 0.00354 0.00043
I15 -0.00054 -0.00040 0.00073
I16 0.00031 -0.00006 -0.00126
I17 0.00022 0.00330 -0.00474
I18 0.01101 -0.00061 0.00171
I19 -0.04851 0.00033 -0.00067
I20 0.00571 -0.00004 0.00637

I19 moved by -0.01500 0.00000 0.00001
Mg1 -0.00421 -0.00330 -0.00551
Mg2 0.00004 0.00090 0.00043
Mg3 0.00002 -0.00086 0.00085
Mg4 -0.01081 0.00002 0.00835
Mg5 0.00015 -0.00011 0.00001
Mg6 -0.00445 0.00324 -0.00349
Te1 -0.00051 0.00129 0.00100
Te2 0.00001 -0.00079 -0.00087
I1 0.00051 0.00037 -0.00025
I2 -0.00041 -0.00034 0.00144
I3 -0.00003 -0.00305 -0.00109
I4 -0.00060 -0.00052 0.00036
I5 -0.00024 0.00287 0.00073
I6 -0.00105 0.00164 -0.00011
I7 0.00027 -0.00012 -0.00132
I8 0.00090 0.00079 0.00084
I9 -0.01173 -0.00029 0.00057
I10 -0.00167 -0.00073 0.00059
I11 0.00107 -0.00169 0.00015
I12 0.00019 -0.00297 -0.00069
I13 0.00034 0.00297 0.00254
I14 0.00003 0.00346 -0.00013
I15 -0.00049 -0.00044 0.00059
I16 0.00030 0.00044 -0.00134
I17 0.00043 -0.00231 0.00159
I18 -0.01163 -0.00016 0.00145
I19 0.04840 -0.00007 -0.00029
I20 -0.00484 -0.00023 -0.00640

I19 moved by 0.00490 0.01418 -0.00002
Mg1 0.00558 0.01086 0.00670
Mg2 0.00144 -0.00150 0.00003
Mg3 -0.00144 -0.00353 -0.00034
Mg4 0.00326 0.00410 -0.00246
Mg5 -0.00029 0.00017 -0.00015
Mg6 -0.00231 0.00802 -0.00321
Te1 -0.00064 0.00115 0.00128
Te2 0.00043 -0.00095 -0.00138
I1 0.00075 0.00138 -0.00020
I2 -0.00039 0.00762 0.00178
I3 -0.00021 -0.00310 -0.00138
I4 -0.00043 0.00758 -0.00055
I5 -0.00029 0.00276 0.00093
I6 -0.00098 0.00155 -0.00004
I7 0.00100 0.00121 0.00058
I8 0.00094 0.00097 0.00100
I9 0.00358 0.00333 0.00017
I10 -0.00053 -0.00087 -0.00133
I11 0.00114 -0.00177 0.00003
I12 0.00052 -0.00270 -0.00082
I13 -0.00267 0.00197 0.00388
I14 -0.00017 0.00340 0.00040
I15 -0.00057 -0.00050 0.00073
I16 0.00010 0.00077 -0.00136
I17 0.00293 0.00406 -0.00791
I18 0.00341 0.00278 0.00198
I19 -0.01636 -0.04630 -0.00046
I20 0.00221 -0.00245 0.00211

I19 moved by -0.00490 -0.01418 0.00002
Mg1 -0.00488 -0.01006 -0.00815
Mg2 -0.00145 0.00353 -0.00047
Mg3 0.00144 0.00149 0.00074
Mg4 -0.00331 -0.00403 0.00250
Mg5 0.00029 -0.00017 0.00015
Mg6 0.00235 -0.00831 0.00568
Te1 0.00021 0.00073 0.00099
Te2 0.00000 -0.00092 -0.00088
I1 0.00029 -0.00014 -0.00025
I2 -0.00023 -0.00779 0.00084
I3 0.00036 -0.00390 0.00105
I4 -0.00060 -0.00904 0.00102
I5 -0.00029 0.00289 0.00058
I6 -0.00109 0.00177 -0.00006
I7 0.00001 -0.00039 -0.00194
I8 0.00085 0.00070 0.00083
I9 -0.00410 -0.00341 0.00113
I10 -0.00125 -0.00081 -0.00051
I11 0.00092 -0.00155 0.00006
I12 0.00006 -0.00295 -0.00068
I13 0.00302 -0.00194 -0.00515
I14 0.00002 0.00359 -0.00010
I15 -0.00045 -0.00034 0.00059
I16 0.00052 -0.00039 -0.00125
I17 -0.00233 -0.00310 0.00483
I18 -0.00389 -0.00374 0.00118
I19 0.01494 0.04612 -0.00047
I20 -0.00140 0.00216 -0.00226

I19 moved by 0.00249 0.00430 0.01415
Mg1 0.00779 0.01373 0.01413
Mg2 0.00096 -0.00020 0.00226
Mg3 0.00005 -0.00137 0.00240
Mg4 -0.01079 0.00133 0.01204
Mg5 -0.00024 -0.00020 -0.00038
Mg6 0.00516 -0.00775 0.01276
Te1 -0.00021 0.00054 -0.00044
Te2 0.00052 -0.00144 -0.00242
I1 0.00062 0.00094 -0.00096
I2 -0.00043 0.00142 0.00030
I3 0.00036 -0.00404 0.00198
I4 -0.00061 0.00259 -0.00125
I5 -0.00041 0.00267 0.00096
I6 -0.00079 0.00161 0.00008
I7 0.00104 0.00172 0.00128
I8 0.00111 0.00101 0.00117
I9 0.00185 0.00156 -0.00141
I10 -0.00153 -0.00066 0.00066
I11 0.00138 -0.00169 0.00036
I12 0.00004 -0.00311 -0.00044
I13 -0.00369 0.00596 0.00625
I14 -0.00027 0.00392 0.00060
I15 -0.00066 -0.00029 0.00103
I16 0.00026 0.00031 -0.00205
I17 -0.00177 -0.00344 0.00185
I18 0.00166 -0.00018 -0.00021
I19 -0.00882 -0.01418 -0.05727
I20 0.00743 -0.00073 0.00672

I19 moved by -0.00249 -0.00430 -0.01415
Mg1 -0.00702 -0.01276 -0.01573
Mg2 -0.00097 0.00223 -0.00267
Mg3 -0.00005 -0.00066 -0.00198
Mg4 0.01050 -0.00136 -0.01200
Mg5 0.00024 0.00021 0.00038
Mg6 -0.00526 0.00744 -0.01054
Te1 -0.00022 0.00134 0.00275
Te2 -0.00009 -0.00040 0.00017
I1 0.00041 0.00030 0.00050
I2 -0.00019 -0.00184 0.00231
I3 -0.00021 -0.00293 -0.00235
I4 -0.00042 -0.00381 0.00173
I5 -0.00018 0.00298 0.00054
I6 -0.00127 0.00171 -0.00018
I7 -0.00004 -0.00094 -0.00271
I8 0.00067 0.00066 0.00066
I9 -0.00224 -0.00160 0.00273
I10 -0.00023 -0.00102 -0.00255
I11 0.00068 -0.00162 -0.00027
I12 0.00055 -0.00253 -0.00108
I13 0.00397 -0.00578 -0.00737
I14 0.00012 0.00306 -0.00031
I15 -0.00036 -0.00056 0.00028
I16 0.00036 0.00008 -0.00057
I17 0.00237 0.00438 -0.00497
I18 -0.00228 -0.00083 0.00337
I19 0.00760 0.01381 0.05655
I20 -0.00643 0.00045 -0.00668
```

### The modes' shifts

Each relaxed mode's eigenvector was applied to the two cells' dynamical matrices, which gives its frequency in each to first order and keeps the modes paired. The bulk modulus from the two cells is 0.3625/0.02400 = 15.1 GPa. For the highest mode the slope is (275.54 − 272.28)/0.3625 = 9.01 cm⁻¹ per GPa, and its Grüneisen parameter, the modulus times the slope over the frequency, is 15.1 × 9.01/273.9 = 0.50. An error bar is half the difference between the slopes from squeezing and from stretching, so it holds both the noise and the curvature.

| cm⁻¹ | Symmetry | Squeezed | Stretched | Slope (cm⁻¹ per GPa) | Grüneisen parameter | Kinetic energy and motion |
| --- | --- | --- | --- | --- | --- | --- |
| 16.77 | Au | 17.90 | 15.69 | 6.10 ± 0.06 | 5.50 | I 87% |
| 17.58 | Au | 18.75 | 16.47 | 6.32 ± 0.08 | 5.43 | I 87% |
| 30.74 | Ag | 31.88 | 29.66 | 6.11 ± 0.06 | 3.01 | I 92% |
| 35.85 | Au | 37.48 | 34.28 | 8.83 ± 0.14 | 3.72 | I 95% |
| 36.42 | Au | 38.37 | 34.60 | 10.41 ± 0.05 | 4.32 | I 90% |
| 36.99 | Ag | 37.88 | 36.14 | 4.78 ± 0.05 | 1.95 | I 87% |
| 40.21 | Au | 40.93 | 39.54 | 3.84 ± 0.04 | 1.44 | I 99% |
| 42.59 | Ag | 43.14 | 42.07 | 2.97 ± 0.03 | 1.05 | I 99% |
| 43.20 | Ag | 44.29 | 42.16 | 5.89 ± 0.07 | 2.06 | I 92% |
| 44.30 | Au | 44.89 | 43.75 | 3.16 ± 0.01 | 1.08 | I 95% |
| 45.97 | Ag | 46.63 | 45.35 | 3.54 ± 0.02 | 1.16 | I 89% |
| 46.69 | Au | 47.42 | 46.01 | 3.87 ± 0.04 | 1.25 | I 91% |
| 50.96 | Ag | 51.74 | 50.20 | 4.26 ± 0.07 | 1.26 | I 85% |
| 53.10 | Au | 54.07 | 52.19 | 5.20 ± 0.05 | 1.48 | I 97% |
| 53.90 | Ag | 54.94 | 52.91 | 5.60 ± 0.08 | 1.57 | I 81%, Te 18% |
| 53.93 | Au | 54.55 | 53.35 | 3.33 ± 0.02 | 0.93 | I 88% |
| 60.92 | Ag | 61.48 | 60.40 | 2.96 ± 0.03 | 0.73 | I 95% |
| 62.30 | Ag | 63.00 | 61.61 | 3.84 ± 0.09 | 0.93 | I 96% |
| 63.17 | Au | 63.86 | 62.51 | 3.72 ± 0.07 | 0.89 | I 94% |
| 63.31 | Au | 63.81 | 62.84 | 2.67 ± 0.03 | 0.64 | I 93% |
| 63.65 | Ag | 64.11 | 63.22 | 2.46 ± 0.01 | 0.58 | I 87% |
| 63.91 | Au | 64.40 | 63.47 | 2.57 ± 0.01 | 0.61 | I 91% |
| 64.79 | Ag | 65.55 | 64.05 | 4.14 ± 0.09 | 0.96 | I 99% |
| 65.09 | Ag | 65.83 | 64.38 | 3.98 ± 0.09 | 0.92 | I 99% |
| 65.68 | Ag | 66.18 | 65.21 | 2.69 ± 0.01 | 0.62 | I 81%, Te 18% |
| 67.50 | Ag | 68.29 | 66.76 | 4.22 ± 0.03 | 0.94 | I 96% |
| 68.27 | Au | 68.49 | 68.07 | 1.16 ± 0.01 | 0.26 | I 84% |
| 69.52 | Ag | 70.09 | 68.95 | 3.15 ± 0.09 | 0.69 | I 97% |
| 72.21 | Ag | 73.03 | 71.41 | 4.45 ± 0.10 | 0.93 | I 99% |
| 73.99 | Au | 74.87 | 73.14 | 4.79 ± 0.12 | 0.98 | I 95% |
| 74.27 | Au | 75.42 | 73.16 | 6.23 ± 0.15 | 1.27 | I 96% |
| 74.50 | Ag | 75.68 | 73.37 | 6.35 ± 0.11 | 1.29 | I 95% |
| 75.07 | Ag | 76.36 | 73.82 | 7.01 ± 0.16 | 1.41 | I 98% |
| 75.10 | Au | 75.62 | 74.60 | 2.81 ± 0.02 | 0.57 | I 85% |
| 76.75 | Au | 77.85 | 75.70 | 5.94 ± 0.07 | 1.17 | I 96% |
| 77.34 | Ag | 78.50 | 76.22 | 6.29 ± 0.10 | 1.23 | I 97% |
| 78.87 | Au | 79.43 | 78.33 | 3.04 ± 0.06 | 0.58 | I 94% |
| 79.33 | Ag | 80.13 | 78.55 | 4.34 ± 0.12 | 0.83 | I 90% |
| 79.81 | Au | 80.45 | 79.20 | 3.42 ± 0.05 | 0.65 | I 97% |
| 80.31 | Ag | 80.89 | 79.74 | 3.17 ± 0.06 | 0.60 | I 95% |
| 80.91 | Au | 81.56 | 80.31 | 3.45 ± 0.01 | 0.64 | I 93% |
| 81.22 | Ag | 82.02 | 80.45 | 4.33 ± 0.08 | 0.80 | I 96% |
| 87.89 | Au | 88.63 | 87.17 | 4.04 ± 0.11 | 0.69 | I 78%, Te 22%; stretches Te–I |
| 89.01 | Ag | 89.81 | 88.25 | 4.31 ± 0.06 | 0.73 | I 94% |
| 89.41 | Au | 90.23 | 88.62 | 4.46 ± 0.08 | 0.75 | I 94% |
| 92.42 | Ag | 92.94 | 91.92 | 2.83 ± 0.05 | 0.46 | I 94% |
| 92.71 | Au | 93.28 | 92.16 | 3.09 ± 0.04 | 0.50 | I 93% |
| 95.65 | Ag | 96.60 | 94.73 | 5.14 ± 0.09 | 0.81 | I 89% |
| 95.68 | Au | 96.59 | 94.80 | 4.93 ± 0.11 | 0.78 | I 85%; stretches Te–I |
| 98.54 | Ag | 99.28 | 97.85 | 3.94 ± 0.03 | 0.60 | I 100% |
| 103.22 | Ag | 104.09 | 102.38 | 4.71 ± 0.09 | 0.69 | I 100% |
| 103.41 | Au | 104.30 | 102.56 | 4.78 ± 0.09 | 0.70 | I 100% |
| 104.13 | Au | 105.07 | 103.22 | 5.09 ± 0.12 | 0.74 | I 99% |
| 104.20 | Ag | 105.14 | 103.29 | 5.11 ± 0.12 | 0.74 | I 99% |
| 108.13 | Au | 108.85 | 107.43 | 3.91 ± 0.09 | 0.55 | I 98%; stretches Te–I |
| 108.64 | Ag | 109.59 | 107.73 | 5.12 ± 0.08 | 0.71 | I 100% |
| 112.83 | Ag | 113.72 | 111.95 | 4.88 ± 0.12 | 0.65 | I 98%; stretches Te–I |
| 120.81 | Au | 122.25 | 119.37 | 7.95 ± 0.27 | 0.99 | Te 42%, I 39%, Mg 20%; stretches Te–I |
| 138.99 | Ag | 139.67 | 138.31 | 3.74 ± 0.11 | 0.41 | Te 65%, I 35%; stretches Te–I |
| 160.12 | Au | 160.67 | 159.59 | 2.97 ± 0.08 | 0.28 | I 59%, Te 40%; stretches Te–I |
| 162.96 | Ag | 163.60 | 162.33 | 3.51 ± 0.11 | 0.33 | Te 50%, I 48%; stretches Te–I |
| 166.73 | Au | 169.50 | 163.97 | 15.24 ± 0.52 | 1.38 | Mg 86%; stretches Mg–I |
| 167.38 | Ag | 170.20 | 164.57 | 15.54 ± 0.52 | 1.40 | Mg 86%; stretches Mg–I |
| 168.72 | Au | 171.34 | 166.10 | 14.46 ± 0.52 | 1.29 | Mg 89%; stretches Mg–I |
| 173.13 | Ag | 175.78 | 170.48 | 14.61 ± 0.53 | 1.27 | Mg 87%; stretches Mg–I |
| 173.94 | Au | 176.25 | 171.62 | 12.76 ± 0.47 | 1.11 | Mg 90%; stretches Mg–I |
| 174.31 | Au | 175.12 | 173.51 | 4.44 ± 0.15 | 0.39 | Te 48%, I 35%, Mg 17%; stretches Te–I |
| 175.44 | Au | 177.90 | 172.97 | 13.60 ± 0.50 | 1.17 | Mg 90%; stretches Mg–I |
| 179.72 | Ag | 180.31 | 179.14 | 3.22 ± 0.10 | 0.27 | Te 53%, I 44%; stretches Te–I |
| 191.30 | Au | 193.58 | 189.01 | 12.63 ± 0.47 | 1.00 | Mg 91%; stretches Mg–I |
| 191.69 | Ag | 194.02 | 189.36 | 12.84 ± 0.48 | 1.01 | Mg 91%; stretches Mg–I |
| 195.59 | Au | 197.45 | 193.74 | 10.23 ± 0.36 | 0.79 | Mg 92%; stretches Mg–I |
| 199.05 | Ag | 201.11 | 197.01 | 11.32 ± 0.36 | 0.86 | Mg 88%; stretches Mg–I |
| 202.55 | Au | 204.61 | 200.51 | 11.31 ± 0.37 | 0.84 | Mg 91%; stretches Mg–I |
| 204.29 | Au | 205.57 | 203.01 | 7.07 ± 0.27 | 0.52 | Mg 72%, Te 18%; stretches Mg–I |
| 226.38 | Au | 227.73 | 225.04 | 7.44 ± 0.25 | 0.50 | Mg 76%; stretches Mg–I |
| 230.11 | Ag | 231.87 | 228.35 | 9.69 ± 0.36 | 0.64 | Mg 95%; stretches Mg–I |
| 230.94 | Au | 232.70 | 229.19 | 9.67 ± 0.35 | 0.63 | Mg 93%; stretches Mg–I |
| 232.84 | Au | 234.58 | 231.09 | 9.63 ± 0.35 | 0.62 | Mg 94%; stretches Mg–I |
| 234.99 | Ag | 236.77 | 233.21 | 9.82 ± 0.35 | 0.63 | Mg 94%; stretches Mg–I |
| 273.91 | Au | 275.54 | 272.28 | 9.01 ± 0.31 | 0.50 | Mg 90%; stretches Mg–I |

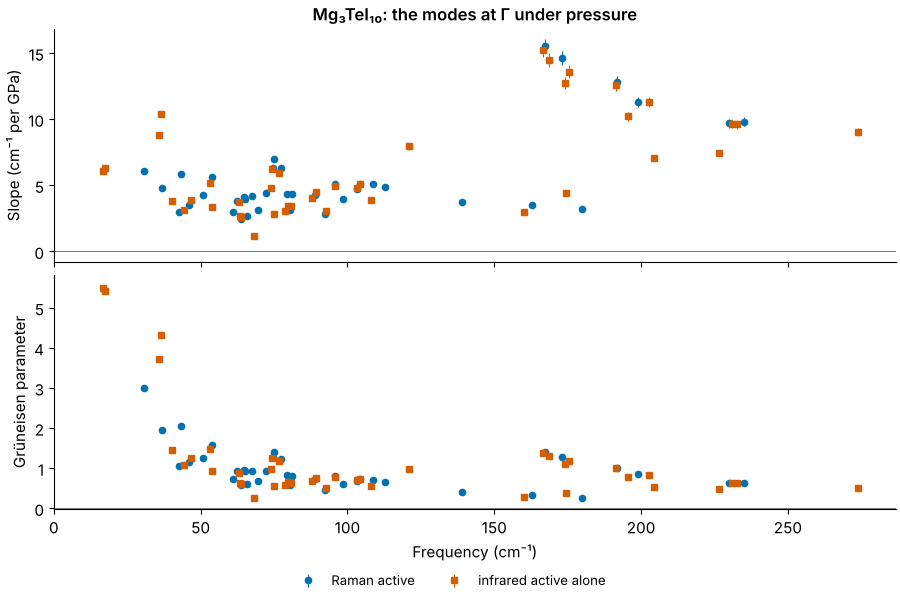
The slope with pressure (top) and the Grüneisen parameter (bottom) of each mode at Γ of polymorph S1 of Mg3TeI10. An error bar is half the difference between the slopes from squeezing and from stretching.

The error bars are numerical, and rounded up. They leave out the functional's own error, which is usually the larger, and all effects of temperature.

```
Our DFT code, r²SCAN+rVV10, the forces in the squeezed cell: 28 atoms (P-1 at rest), 4×3×2 k-points, 500 eV, 5 s (median of 85 runs) on one NVIDIA GB200 GPU
Our DFT code, r²SCAN+rVV10, the forces in the stretched cell: 28 atoms (P-1 at rest), 4×3×2 k-points, 500 eV, 5 s (median of 85 runs) on one NVIDIA GB200 GPU
```

## Optical properties of Mg3TeI10 in polymorph S1

It is one ordered structure, in space group P-1.

#### Set-up

The cell has 28 atoms, and these vectors in Å, which fix the axes x, y and z and all fractional coordinates: a₁ = (7.2246, -0.0003, -0.0144); a₂ = (-3.6127, 10.4397, -0.0060); a₃ = (-2.4124, -4.1951, 13.8016). The ground state is that of r²SCAN+rVV10 in VASP, at 600 eV on a 4×3×2 mesh, with 164 valence electrons.

```
       N       E                     dE             d eps       ncg     rms          rms(c)
DAV:   1    -0.584862030388E+03   -0.58486E+03   -0.58898E+00  3405   0.731E+00    0.543E+00
DAV:   2    -0.584675060673E+03    0.18697E+00   -0.57234E-01  3780   0.198E+00    0.644E+00
DAV:   3    -0.584673879969E+03    0.11807E-02   -0.70008E-02  4395   0.544E-01    0.508E+00
DAV:   4    -0.584652321928E+03    0.21558E-01   -0.49029E-02  3795   0.563E-01    0.119E+00
DAV:   5    -0.584653580795E+03   -0.12589E-02   -0.15706E-02  4050   0.255E-01    0.483E-01
DAV:   6    -0.584653443950E+03    0.13684E-03   -0.48950E-04  4140   0.557E-02    0.398E-01
DAV:   7    -0.584653291989E+03    0.15196E-03   -0.39594E-04  4245   0.522E-02    0.123E-01
DAV:   8    -0.584653307139E+03   -0.15150E-04   -0.33998E-04  4035   0.400E-02    0.106E-01
DAV:   9    -0.584653300973E+03    0.61659E-05   -0.37044E-05  3780   0.163E-02
   1 F= -.58465330E+03 E0= -.58465330E+03  d E =-.200574E-15
```

Its density was then held while many empty bands were found on other meshes. ε₂ is the sum of the squared dipoles of all the vertical transitions at each energy, integrated by tetrahedra, and ε₁ follows from it by the Kramers–Kronig relation. This treats electrons and holes as independent, so it has no excitons, no local fields and no transitions that need a phonon. These are the optical run's main settings.

```
ENCUT = 600
NBANDS = 372
ISMEAR = -5
SIGMA = 0.03
METAGGA = R2SCAN
LUSE_VDW = True
BPARAM = 11.95
CPARAM = 0.0093
ICHARG = 11
LOPTICS = True
OMEGAMAX = 120
NEDOS = 12001
CSHIFT = 1e-06
```

#### Convergence

On the 3×2×2 mesh VASP's real part begins with the static tensor:

```
  frequency dependent      REAL DIELECTRIC FUNCTION (independent particle, no local field effects) density-density
     E(ev)        X           Y           Z          XY          YZ          ZX
    0.000000    6.453649    5.990614    5.908342   -0.013472    0.007599   -0.153898
```

On the 4×3×2 mesh VASP's real part begins with the static tensor:

```
  frequency dependent      REAL DIELECTRIC FUNCTION (independent particle, no local field effects) density-density
     E(ev)        X           Y           Z          XY          YZ          ZX
    0.000000    6.465492    5.972934    5.901148   -0.003761    0.006035   -0.162580
```

| Mesh | Distinct points | Bands | Complete to (eV) | Least direct gap (eV) | ε₁(0) along x | Along y | Along z | Mean |
| --- | --- | --- | --- | --- | --- | --- | --- | --- |
| 3×2×2 | 8 | 420 | 25.29 | 2.178 | 6.454 | 5.991 | 5.908 | 6.118 |
| 4×3×2 | 14 | 420 | 25.36 | 2.142 | 6.465 | 5.973 | 5.901 | 6.113 |

A run is complete up to its top band's lowest level, measured from the valence top. VASP rounds the number of bands up to suit its processors, so two meshes can have unlike numbers. The finer mesh is the one used from here on. As a check, the static limit was also summed directly from the dipoles at the mesh's points, as ε = 1 + (8π e²/V) Σ w r²/ΔE, where r² is the squared dipole as a mean over x, y and z, with e² = 14.400 eV Å, V = 1040.19 Å³ and w each point's weight with its spins. That gives 6.115, against 6.113 from VASP. Up to 23 eV, where both runs are complete, this sum is 6.113 on the coarser mesh and 6.107 on the finer. The table shows how this sum and the oscillator strengths build up with the transitions' energy.

| Up to (eV) | ε₁(0) so far | Electrons' worth of strength |
| --- | --- | --- |
| 3 | 2.325 | 6.75 |
| 4 | 3.246 | 14.73 |
| 5 | 3.418 | 17.27 |
| 6 | 3.706 | 24.11 |
| 7 | 4.275 | 42.48 |
| 8 | 4.953 | 71.24 |
| 9 | 5.406 | 95.59 |
| 10 | 5.634 | 111.04 |
| 12 | 5.891 | 133.91 |
| 14 | 5.990 | 146.33 |
| 16 | 6.045 | 155.50 |
| 18 | 6.075 | 162.10 |
| 20 | 6.093 | 166.87 |
| 22 | 6.103 | 170.34 |
| 24 | 6.110 | 172.76 |
| 26 | 6.113 | 174.46 |
| 28 | 6.114 | 175.04 |
| 30 | 6.114 | 175.15 |
| all | 6.115 | 175.23 |

A complete set of bands would give about the cell's 164 electrons, so 0 are missing, all in transitions above 25.36 eV. One electron's strength at the energy ΔE adds (4π e² ħ²/mV)/ΔE² = 1.33 eV²/ΔE² to the static permittivity. So the permittivity here is too low, by at most 0 × 1.33/25.36² = 0.00, and by less as far as those transitions lie higher.

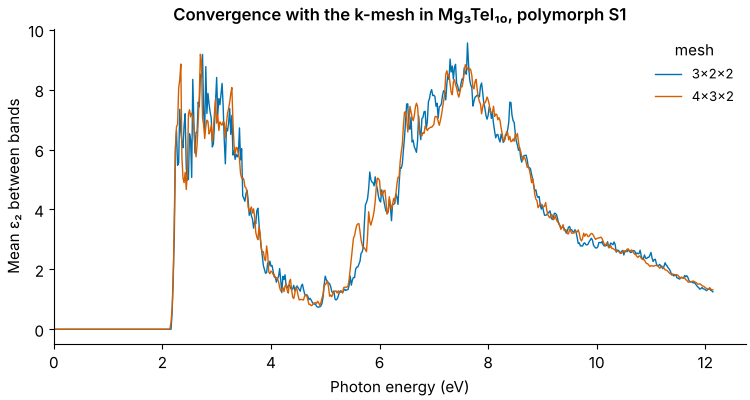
The mean ε₂ of transitions between bands on each k-mesh, as calculated, with no shift and no further smoothing.

#### The gap

The band edges were sought on the finer mesh and in a further run at the held density, at Γ and at the band edges' own points. These are VASP's levels in eV round the gap, where the edges and the least direct gap lie.

```
 k-point     2 :       0.0000    0.0000    0.0000
  band No.  band energies     occupation
     81       2.0577      2.00000
     82       2.1219      2.00000
     83       4.3003      0.00000
     84       4.3245      0.00000
 k-point     3 :       0.2500   -0.2500   -0.2500
  band No.  band energies     occupation
     81       2.0230      2.00000
     82       2.0668      2.00000
     83       4.2090      0.00000
     84       4.3030      0.00000
 k-point     1 :       0.2500    0.0000    0.0000
  band No.  band energies     occupation
     81       2.0238      2.00000
     82       2.0771      2.00000
     83       4.2190      0.00000
     84       4.3007      0.00000
```

So r²SCAN+rVV10 has the valence top at Γ and the conduction bottom at (0.25, -0.25, -0.25), and its gap is 4.2090 − 2.1219 = 2.087 eV. The least direct gap is 2.142 eV, at (0.25, 0, 0).

A semilocal functional tends to make gaps too narrow, so the levels were calculated again in the hybrid HSE06. A gap needs fewer k-points than a spectrum does. It was run at 500 eV on a 3×2×2 mesh, with the band edges' own points added at no weight where the mesh lacks them. r²SCAN was run first with the same settings and no rVV10, to give the starting orbitals and a gap to compare with.

```
 k-point     1 :       0.0000    0.0000    0.0000
  band No.  band energies     occupation
     81       2.0585      2.00000
     82       2.1221      2.00000
     83       4.3072      0.00000
     84       4.3307      0.00000
 k-point     9 :       0.2500   -0.2500   -0.2500
  band No.  band energies     occupation
     81       2.0242      2.00000
     82       2.0675      2.00000
     83       4.2175      0.00000
     84       4.3101      0.00000
```

Its gap is 4.2175 − 2.1221 = 2.095 eV, and its least direct gap among these few points 2.150 eV. The hybrid then took these settings and cycles.

```
ENCUT = 500
NBANDS = 100
GGA = PE
LHFCALC = True
HFSCREEN = 0.20787
PRECFOCK = Fast
```

```
       N       E                     dE             d eps       ncg     rms          rms(c)
DAV:   1    -0.795872580210E+02   -0.79587E+02   -0.32227E+00  1980   0.683E+00    0.847E-01
DAV:   2    -0.796157831189E+02   -0.28525E-01   -0.17860E-01  2660   0.112E+00    0.760E-01
DAV:   3    -0.796110633333E+02    0.47198E-02   -0.89817E-03  2620   0.287E-01    0.586E-01
DAV:   4    -0.796085893878E+02    0.24739E-02   -0.38998E-03  2280   0.155E-01    0.434E-01
DAV:   5    -0.796075888805E+02    0.10005E-02   -0.15609E-03  1880   0.976E-02    0.326E-01
DAV:   6    -0.796070973982E+02    0.49148E-03   -0.53031E-04  1320   0.640E-02    0.246E-01
DAV:   7    -0.796068468260E+02    0.25057E-03   -0.30586E-04  1340   0.502E-02
   1 F= -.79606847E+02 E0= -.79606847E+02  d E =-.868898E-18
```

These are its levels at every point that was run.

```
 k-point     1 :       0.0000    0.0000    0.0000
  band No.  band energies     occupation
     81       1.6472      2.00000
     82       1.8056      2.00000
     83       4.4586      0.00000
     84       4.4709      0.00000
 k-point     2 :       0.3333    0.0000    0.0000
  band No.  band energies     occupation
     81       1.6468      2.00000
     82       1.7167      2.00000
     83       4.3767      0.00000
     84       4.4594      0.00000
 k-point     3 :       0.0000    0.5000    0.0000
  band No.  band energies     occupation
     81       1.5923      2.00000
     82       1.7401      2.00000
     83       4.4171      0.00000
     84       4.4194      0.00000
 k-point     4 :       0.3333    0.5000    0.0000
  band No.  band energies     occupation
     81       1.6360      2.00000
     82       1.6485      2.00000
     83       4.4264      0.00000
     84       4.5129      0.00000
 k-point     5 :       0.0000    0.0000    0.5000
  band No.  band energies     occupation
     81       1.6428      2.00000
     82       1.7797      2.00000
     83       4.4431      0.00000
     84       4.4641      0.00000
 k-point     6 :       0.3333    0.0000    0.5000
  band No.  band energies     occupation
     81       1.6333      2.00000
     82       1.7245      2.00000
     83       4.3689      0.00000
     84       4.4523      0.00000
 k-point     7 :       0.0000    0.5000    0.5000
  band No.  band energies     occupation
     81       1.5489      2.00000
     82       1.7019      2.00000
     83       4.4273      0.00000
     84       4.4330      0.00000
 k-point     8 :       0.3333    0.5000    0.5000
  band No.  band energies     occupation
     81       1.5850      2.00000
     82       1.6255      2.00000
     83       4.4178      0.00000
     84       4.5072      0.00000
 k-point     9 :       0.2500   -0.2500   -0.2500
  band No.  band energies     occupation
     81       1.6692      2.00000
     82       1.7378      2.00000
     83       4.3636      0.00000
     84       4.4429      0.00000
```

The valence top lies at Γ and the conduction bottom at (0.25, -0.25, -0.25), so the gap is 4.3636 − 1.8056 = 2.558 eV. Among these points the least direct gap is 2.626 eV, at (0.25, -0.25, -0.25). At the same settings the hybrid thus changes the gap by +0.463 eV. Those settings, with no rVV10, a lower cutoff and fewer points, take the gap from r²SCAN+rVV10's 2.087 to 2.095 eV, which no error bar here covers. Against the gap of the spectrum's own bands, HSE06's lies 2.5580 − 2.0871 = 0.4709 eV higher. Moving all their empty levels up by that puts their least direct gap at 2.142 + 0.471 = 2.61 eV.

For an error bar both were run again on a 2×1×1 mesh. First r²SCAN, then HSE06:

```
 k-point     1 :       0.0000    0.0000    0.0000
  band No.  band energies     occupation
     81       2.0597      2.00000
     82       2.1234      2.00000
     83       4.3040      0.00000
     84       4.3280      0.00000
 k-point     3 :       0.2500   -0.2500   -0.2500
  band No.  band energies     occupation
     81       2.0235      2.00000
     82       2.0686      2.00000
     83       4.2153      0.00000
     84       4.3067      0.00000
```

```
 k-point     1 :       0.0000    0.0000    0.0000
  band No.  band energies     occupation
     81       1.6419      2.00000
     82       1.7990      2.00000
     83       4.4617      0.00000
     84       4.4741      0.00000
 k-point     3 :       0.2500   -0.2500   -0.2500
  band No.  band energies     occupation
     81       1.6680      2.00000
     82       1.7378      2.00000
     83       4.3604      0.00000
     84       4.4406      0.00000
```

Here the gaps are 4.2153 − 2.1234 = 2.092 eV and 4.3604 − 1.7990 = 2.561 eV, so the hybrid's change is +0.470 eV. HSE06's gaps on the two meshes differ by |2.5580 − 2.5614| = 0.0034 eV.

Heavy atoms' orbitals make up part of the band edges, so r²SCAN was also run with spinors and spin–orbit coupling, self-consistently on a 2×2×1 mesh with the band edges' own points added. These are the edges without the coupling, and then with it, where each level holds one electron.

```
 k-point     1 :       0.0000    0.0000    0.0000
  band No.  band energies     occupation
     81       2.0557      2.00000
     82       2.1193      2.00000
     83       4.3046      0.00000
     84       4.3266      0.00000
 k-point     5 :       0.2500   -0.2500   -0.2500
  band No.  band energies     occupation
     81       2.0223      2.00000
     82       2.0648      2.00000
     83       4.2146      0.00000
     84       4.3066      0.00000
```

```
 k-point     1 :       0.0000    0.0000    0.0000
  band No.  band energies     occupation
    161       2.3037      1.00000
    162       2.3037      1.00000
    163       2.3713      1.00000
    164       2.3713      1.00000
    165       4.1326      0.00000
    166       4.1326      0.00000
    167       4.2805      0.00000
    168       4.2805      0.00000
```

The gap goes from 4.2146 − 2.1193 = 2.095 eV to 4.1326 − 2.3713 = 1.761 eV, a change of -0.334 eV. Added to HSE06's gap, that gives 2.22 eV. The spectrum below leaves the coupling out.

#### Which transitions are allowed

A transition's oscillator strength along an axis is f = ΔE |r|² / (ħ²/2m), with r the dipole between its two states, read from VASP's file WAVEDER. It is added up over degenerate levels, for one spin. ħ²/2m is 3.810 eV Å². Here and below, physical constants are CODATA's. V1 is the highest filled band and C1 the lowest empty one. Here a transition counts as allowed if f reaches 0.05 along some axis, as forbidden if it stays under 0.001, and as weak in between. These are the lowest at the points of the further run, among those from at most the 11 highest filled bands to at most the 7 lowest empty ones, with r²SCAN+rVV10's own energies.

At (0.25, 0, 0):

| ΔE (eV) | From | To | r² along x, y, z (Å²) | f along x | f along y | f along z | Kind |
| --- | --- | --- | --- | --- | --- | --- | --- |
| 2.142 | V1 (I p 98%) | C1 (I p 48% and Te p 43%) | 0.0114, 0.0069, 0.0066 | 0.0064 | 0.0039 | 0.0037 | weak |
| 2.195 | V2 (I p 94%) | C1 (I p 48% and Te p 43%) | 0.0118, 0.8829, 0.0039 | 0.0068 | 0.5087 | 0.0023 | allowed |
| 2.224 | V1 (I p 98%) | C2 (I p 48% and Te p 44%) | 0.1226, 0.1790, 0.0039 | 0.0716 | 0.1045 | 0.0023 | allowed |
| 2.272 | V3 (I p 95%) | C1 (I p 48% and Te p 43%) | 0.2122, 0.5894, 0.0887 | 0.1265 | 0.3514 | 0.0529 | allowed |
| 2.277 | V2 (I p 94%) | C2 (I p 48% and Te p 44%) | 0.8863, 0.0009, 0.1109 | 0.5297 | 0.0005 | 0.0663 | allowed |
| 2.320 | V4 (I p 97%) | C1 (I p 48% and Te p 43%) | 0.1178, 0.0242, 0.0222 | 0.0717 | 0.0147 | 0.0135 | allowed |
| 2.353 | V3 (I p 95%) | C2 (I p 48% and Te p 44%) | 0.3006, 0.0022, 0.0014 | 0.1857 | 0.0014 | 0.0008 | allowed |
| 2.401 | V4 (I p 97%) | C2 (I p 48% and Te p 44%) | 0.1413, 0.0198, 0.0014 | 0.0891 | 0.0125 | 0.0009 | allowed |
| 2.411 | V1 (I p 98%) | C3 (I p 49% and Te p 43%) | 0.0263, 0.1281, 0.0917 | 0.0167 | 0.0810 | 0.0580 | allowed |
| 2.420 | V5 (I p 97%) | C1 (I p 48% and Te p 43%) | 0.3516, 0.0116, 0.0005 | 0.2234 | 0.0073 | 0.0003 | allowed |
| 2.465 | V2 (I p 94%) | C3 (I p 49% and Te p 43%) | 0.0934, 0.0045, 0.1822 | 0.0604 | 0.0029 | 0.1179 | allowed |
| 2.500 | V6 (I p 98%) | C1 (I p 48% and Te p 43%) | 0.0118, 0.0043, 0.0022 | 0.0078 | 0.0028 | 0.0015 | weak |

At Γ:

| ΔE (eV) | From | To | r² along x, y, z (Å²) | f along x | f along y | f along z | Kind |
| --- | --- | --- | --- | --- | --- | --- | --- |
| 2.178 | V1 (I p 93%) | C1 (I p 49% and Te p 43%) | 0.0000, 0.0000, 0.0000 | 0.0000 | 0.0000 | 0.0000 | forbidden |
| 2.203 | V1 (I p 93%) | C2 (I p 47% and Te p 46%) | 1.5796, 0.0020, 0.0051 | 0.9132 | 0.0012 | 0.0029 | allowed |
| 2.223 | V1 (I p 93%) | C3 (I p 48% and Te p 43%) | 0.0000, 0.0000, 0.0000 | 0.0000 | 0.0000 | 0.0000 | forbidden |
| 2.243 | V2 (I p 99%) | C1 (I p 49% and Te p 43%) | 0.1731, 0.0282, 0.0507 | 0.1019 | 0.0166 | 0.0298 | allowed |
| 2.267 | V2 (I p 99%) | C2 (I p 47% and Te p 46%) | 0.0000, 0.0000, 0.0000 | 0.0000 | 0.0000 | 0.0000 | forbidden |
| 2.283 | V3 (I p 98%) | C1 (I p 49% and Te p 43%) | 0.0000, 0.0000, 0.0000 | 0.0000 | 0.0000 | 0.0000 | forbidden |
| 2.288 | V2 (I p 99%) | C3 (I p 48% and Te p 43%) | 0.0134, 0.5242, 0.0001 | 0.0080 | 0.3148 | 0.0001 | allowed |
| 2.307 | V3 (I p 98%) | C2 (I p 47% and Te p 46%) | 0.0199, 0.1996, 0.0000 | 0.0121 | 0.1209 | 0.0000 | allowed |
| 2.314 | V4 (I p 98%) | C1 (I p 49% and Te p 43%) | 0.0000, 0.0000, 0.0000 | 0.0000 | 0.0000 | 0.0000 | forbidden |
| 2.328 | V3 (I p 98%) | C3 (I p 48% and Te p 43%) | 0.0000, 0.0000, 0.0000 | 0.0000 | 0.0000 | 0.0000 | forbidden |
| 2.338 | V4 (I p 98%) | C2 (I p 47% and Te p 46%) | 0.0066, 0.0114, 0.0022 | 0.0040 | 0.0070 | 0.0013 | weak |
| 2.339 | V1 (I p 93%) | C4 (I p 48% and Te p 44%) | 0.0000, 0.0000, 0.0000 | 0.0000 | 0.0000 | 0.0000 | forbidden |

At (0.25, -0.25, -0.25):

| ΔE (eV) | From | To | r² along x, y, z (Å²) | f along x | f along y | f along z | Kind |
| --- | --- | --- | --- | --- | --- | --- | --- |
| 2.142 | V1 (I p 99%) | C1 (I p 48% and Te p 43%) | 0.0020, 0.0066, 0.0051 | 0.0011 | 0.0037 | 0.0029 | weak |
| 2.186 | V2 (I p 91%) | C1 (I p 48% and Te p 43%) | 0.0016, 1.2353, 0.0025 | 0.0009 | 0.7088 | 0.0014 | allowed |
| 2.236 | V1 (I p 99%) | C2 (I p 48% and Te p 44%) | 0.0525, 0.1405, 0.0002 | 0.0308 | 0.0825 | 0.0001 | allowed |
| 2.262 | V3 (I p 96%) | C1 (I p 48% and Te p 43%) | 0.3825, 0.2838, 0.1553 | 0.2271 | 0.1685 | 0.0922 | allowed |
| 2.280 | V2 (I p 91%) | C2 (I p 48% and Te p 44%) | 1.3440, 0.0156, 0.1092 | 0.8043 | 0.0093 | 0.0654 | allowed |
| 2.331 | V4 (I p 98%) | C1 (I p 48% and Te p 43%) | 0.0090, 0.0003, 0.0073 | 0.0055 | 0.0002 | 0.0045 | weak |
| 2.356 | V3 (I p 96%) | C2 (I p 48% and Te p 44%) | 0.0332, 0.0196, 0.0007 | 0.0205 | 0.0121 | 0.0005 | weak |
| 2.417 | V5 (I p 98%) | C1 (I p 48% and Te p 43%) | 0.3000, 0.0126, 0.0003 | 0.1903 | 0.0080 | 0.0002 | allowed |
| 2.422 | V1 (I p 99%) | C3 (I p 49% and Te p 43%) | 0.0264, 0.1797, 0.0252 | 0.0168 | 0.1142 | 0.0160 | allowed |
| 2.425 | V4 (I p 98%) | C2 (I p 48% and Te p 44%) | 0.0379, 0.0026, 0.0054 | 0.0241 | 0.0016 | 0.0034 | weak |
| 2.465 | V2 (I p 91%) | C3 (I p 49% and Te p 43%) | 0.1651, 0.0196, 0.3787 | 0.1068 | 0.0127 | 0.2451 | allowed |
| 2.500 | V6 (I p 97%) | C1 (I p 48% and Te p 43%) | 0.0054, 0.0002, 0.0781 | 0.0035 | 0.0001 | 0.0513 | allowed |

The lowest transition, at (0.25, 0, 0), goes from I p 98% to I p 48% and Te p 43%. It is weak, with f = 0.006 along x. The lowest allowed one at the points listed lies 0.044 eV higher, at (0.25, -0.25, -0.25).

#### The spectrum

These are rows of VASP's imaginary part, every 0.1 eV and then every 0.5, on the 4×3×2 mesh, from just under the gap, before any shift.

```
  frequency dependent IMAGINARY DIELECTRIC FUNCTION (independent particle, no local field effects) density-density
     E(ev)      X         Y         Z        XY        YZ        ZX
    1.900000    0.000000    0.000000    0.000000    0.000000    0.000000    0.000000
    2.000000    0.000000    0.000000    0.000000    0.000000    0.000000    0.000000
    2.100000    0.000000    0.000000    0.000000    0.000000    0.000000    0.000000
    2.200000    1.853619    2.320786    0.094973   -0.352450    0.070016   -0.297754
    2.300000   16.237427    7.077103    1.114369    0.765463    0.024307   -2.855176
    2.400000    9.683107    2.623882    2.186951   -0.076258   -0.004211   -2.359176
    2.500000    9.010418    9.051465    3.626353    0.442599    0.090025   -1.656542
    2.600000    7.024381    6.320191    4.945232   -0.226443   -0.331386   -1.078712
    2.700000   10.230037    6.631508   11.248193    0.061983    0.372878   -2.873116
    2.800000    5.528093    6.033913    9.134939    0.621427   -0.674523   -2.305510
    2.900000    6.899141    4.934826    8.959822   -0.714250   -0.213119   -0.677778
    3.000000    7.668715    4.760334    7.402191    0.063571    0.481980    0.381346
    3.100000    8.953108    4.619814    7.767244    0.006865   -0.898978    0.935735
    3.200000    8.743577    6.163706    6.622700    0.822249    0.704221   -0.402117
    3.300000    7.411691    5.555229    7.503900    0.112327    0.068982   -1.545285
    3.400000    4.707664    6.065863    6.643282   -0.360664    0.296279    0.307844
    3.500000    3.794473    4.876768    6.614896   -0.053849    0.173506    0.480753
    3.600000    2.242133    3.693812    5.618869    0.194685    0.114651    1.068380
    3.700000    2.251770    3.763292    4.993849   -0.219398   -0.047442    0.319741
    3.800000    2.248729    3.684592    3.695503    0.223728    0.036476    1.578370
    3.900000    1.754175    2.778236    2.153461   -0.128529    0.125237    0.899157
    4.000000    1.198517    2.691930    1.974823   -0.144410   -0.409845    0.407795
    4.100000    1.100227    1.941973    2.149147    0.191851    0.250129    0.297045
    4.200000    0.873929    0.913116    2.233670    0.002293    0.016383    0.425298
    4.300000    0.728603    1.116744    1.823892   -0.037833    0.157201    0.206002
    4.400000    0.753023    1.085376    1.240547   -0.055311   -0.145698    0.235493
    4.500000    0.794109    1.429822    1.186207    0.124930   -0.039118    0.085443
    4.600000    1.068388    0.817822    1.019231    0.001799    0.040557    0.414170
    4.700000    0.794300    0.858549    0.719150   -0.022595    0.019368    0.070244
    4.800000    1.062946    0.938020    0.565192    0.073383   -0.030197    0.079435
    4.900000    0.855467    0.617797    0.888055   -0.034287    0.012122    0.154508
    5.000000    1.248163    2.073245    1.133795    0.133996   -0.057622    0.035279
    5.100000    1.200586    1.140851    1.257170   -0.173902    0.136474    0.098829
    5.200000    1.213692    0.905359    1.770366    0.034547    0.079827    0.253202
    5.300000    1.798610    0.772786    1.284075   -0.006084    0.001402    0.057618
    5.400000    1.788407    1.233004    1.260743    0.041433   -0.020301    0.093288
    5.500000    2.913501    3.217591    1.812913   -0.165393   -0.069584    0.242359
    5.600000    3.672733    5.304724    1.612617    0.274117    0.071112   -0.232540
    5.700000    3.268620    3.259850    1.563544    0.224031    0.107073   -0.028876
    5.800000    3.783844    6.462923    1.850384    0.211886    0.064734   -0.001947
    5.900000    5.432454    4.693802    1.733322    0.271927   -0.158828    0.171024
    6.000000    6.201194    6.976937    2.181551   -0.367780   -0.140604    0.016599
    6.100000    6.122169    4.916802    2.991256   -0.336529   -0.113864    0.063814
    6.200000    4.535990    4.765607    3.343680    0.138116   -0.095212    0.043695
    6.300000    4.737846    4.430532    4.280126   -0.405667   -0.041822    0.328664
    6.400000    6.975867    6.017069    4.980500   -0.619403    0.446552    0.594431
    6.500000    7.623178    6.792195    6.826106    0.185542    0.287541    0.975164
    6.600000    6.996473    7.169609    7.203878    0.548133   -0.562822    0.517762
    6.700000    6.560156    8.088892    7.469991    0.046293    0.018975   -0.360655
    6.800000    5.663418    6.327905    7.790423    0.538444   -0.037401    0.100781
    6.900000    5.804948    7.167046    7.197409    0.273348    0.108602   -0.035064
    7.000000    6.117174    7.054092    7.377794   -0.135246   -0.165062   -0.058526
    7.100000    6.514191    6.583786    7.203743   -0.314188    0.105608   -0.297050
    7.200000    6.879347    7.659057    9.000445   -0.040657    0.260496    0.486588
    7.300000    7.903362    7.710069    9.103887   -0.337969    0.005213   -0.409912
    7.400000    8.370362    6.994052    9.064760   -0.385579    0.239114   -0.519793
    7.500000    8.189854    7.294030    8.707087    0.182510   -0.053038   -0.053044
    7.600000    9.082462    8.808011    8.197977    0.173280    0.069659    0.743008
    7.700000    8.253788    8.184217    9.130723    0.175684   -0.471208   -0.642710
    7.800000    7.951998    7.650378    8.299070    0.317487   -0.067641   -0.078963
    7.900000    7.162099    7.057837    8.268242   -0.227502   -0.001237   -0.030597
    8.000000    7.408951    7.558117    7.984755   -0.123989    0.320070   -0.138499
    8.100000    6.902870    6.958129    8.865138    0.121415    0.214486    0.318702
    8.200000    6.463658    6.711535    8.122473    0.243719    0.279636   -0.262792
    8.300000    5.564013    5.910731    7.320068    0.342428    0.273636   -0.022923
    8.400000    5.724747    6.037127    7.654593    0.018516   -0.364101    0.021243
    8.500000    6.275890    5.904076    7.619381   -0.329781    0.160111    0.166060
    8.600000    5.661054    5.710705    6.446880   -0.122883   -0.056755   -0.569885
    8.700000    5.256248    6.172199    5.306856   -0.299908   -0.085098   -0.126718
    8.800000    4.434372    5.339915    4.727493    0.044750    0.043235   -0.107180
    8.900000    4.355396    4.311209    4.241695    0.131572   -0.114186   -0.093374
    9.000000    3.930933    4.430386    3.837139    0.268530   -0.040909    0.164195
    9.100000    3.654784    3.629721    4.166204   -0.018361    0.002149   -0.184052
    9.200000    3.509381    3.651523    3.765873   -0.098083   -0.283101    0.055324
    9.300000    3.529819    3.525295    3.606971    0.166670   -0.075874   -0.000609
    9.400000    3.327665    3.172828    3.268785   -0.074468    0.194142   -0.015894
    9.500000    3.629166    3.513039    2.953062    0.083910    0.126908    0.044596
    9.600000    3.212450    3.575508    3.016123   -0.049184    0.002535    0.095229
    9.700000    3.093321    3.282749    2.634517    0.084074    0.007895    0.159602
    9.800000    3.490194    3.425355    2.847633    0.125722    0.020050   -0.048108
    9.900000    3.241616    3.490322    2.858744   -0.016329    0.076763    0.318352
   10.000000    3.046108    3.205251    2.831375   -0.056256    0.066228    0.281406
   10.100000    2.918107    3.157939    3.020466   -0.053117    0.023432    0.148345
   10.200000    2.881457    3.070206    2.733775   -0.064693   -0.022045    0.091764
   10.300000    2.593387    2.866740    2.659065    0.008826   -0.055503    0.074674
   10.400000    2.668105    2.618286    2.529373   -0.091080   -0.050298    0.086719
   10.500000    2.823591    2.455915    2.611137   -0.025811   -0.077581   -0.085560
   10.600000    2.690032    2.583197    2.642128   -0.052894   -0.057578   -0.154678
   10.700000    2.553669    2.473040    2.462606   -0.026549    0.002026   -0.117627
   10.800000    2.521588    2.324764    2.466440    0.038518   -0.050864   -0.086932
   10.900000    2.353612    2.161413    2.179471    0.081132    0.031060   -0.059968
   11.000000    2.130590    2.129653    2.113667    0.081740   -0.018530   -0.104015
   11.100000    2.187708    2.135441    2.055495    0.011334    0.048875   -0.148187
   11.200000    2.224144    2.029173    1.882552    0.067748    0.011947   -0.145103
   11.300000    2.033898    1.977208    1.871017    0.020687    0.043338   -0.045887
   11.400000    2.007370    1.785786    1.741149   -0.008237    0.069578    0.043146
   11.500000    1.792186    1.901196    1.679212   -0.069866   -0.057236   -0.014229
   11.600000    1.678523    1.766468    1.670366   -0.053785    0.057446   -0.022444
   11.700000    1.632062    1.583326    1.511087   -0.026381   -0.043673   -0.010785
   11.800000    1.653925    1.580562    1.548774    0.015044   -0.027118   -0.040201
   11.900000    1.551275    1.529870    1.485677   -0.008452   -0.083946    0.037515
   12.000000    1.363620    1.417229    1.364146   -0.009508    0.025499    0.019078
   12.100000    1.374526    1.274297    1.352860    0.007524   -0.036956   -0.036228
   12.500000    0.987504    1.165070    1.074649   -0.001798   -0.004431    0.022277
   13.000000    0.857896    0.996056    0.962404    0.020760    0.000565    0.020082
   13.500000    0.847579    0.786820    0.878802    0.010500   -0.016637   -0.025138
   14.000000    0.818722    0.779358    0.932740    0.006955    0.038485    0.039565
   14.500000    0.636378    0.698333    0.704974   -0.003074    0.005019    0.001702
   15.000000    0.630788    0.559932    0.593268    0.005460    0.014720    0.009863
   15.500000    0.521668    0.554852    0.539036   -0.023546   -0.012840    0.008444
   16.000000    0.580382    0.538652    0.513117    0.012552   -0.036763    0.015448
   16.500000    0.426617    0.442441    0.442851    0.009028    0.017878   -0.002225
   17.000000    0.391000    0.375408    0.398803   -0.008272    0.001870   -0.012105
   17.500000    0.331446    0.368602    0.372034    0.007890    0.024398    0.011967
   18.000000    0.332387    0.329556    0.328880    0.009815   -0.009324   -0.007706
   18.500000    0.280340    0.271521    0.289336    0.003700   -0.008560   -0.010542
   19.000000    0.252582    0.260691    0.259964    0.000739    0.004877    0.003376
   19.500000    0.237698    0.225538    0.225721   -0.012748   -0.005131   -0.000191
   20.000000    0.198012    0.211974    0.207673   -0.002841    0.001161    0.004409
   20.500000    0.185056    0.193723    0.188872   -0.003223    0.005594   -0.002021
   21.000000    0.181071    0.174513    0.167240    0.005492    0.005447    0.006214
   21.500000    0.164316    0.153044    0.168722    0.001081   -0.003608    0.002563
   22.000000    0.134591    0.132528    0.136506    0.000856   -0.002286   -0.001552
   22.500000    0.122542    0.117865    0.128007   -0.000177    0.002118    0.002633
   23.000000    0.101866    0.115353    0.105431    0.005373    0.000715    0.001855
   23.500000    0.099506    0.095606    0.094125    0.000651    0.001975   -0.001145
   24.000000    0.084743    0.087468    0.086328    0.001943    0.000919    0.001481
   24.500000    0.072628    0.077752    0.080406    0.001321   -0.000990    0.000540
```

Every transition under 30 eV was moved up by the 0.471 eV that brings the gap to HSE06's, with its dipole kept, and ε₁ was found again. That takes the mean static permittivity from 6.11 to 5.63, with principal values from 5.42 to 5.95.

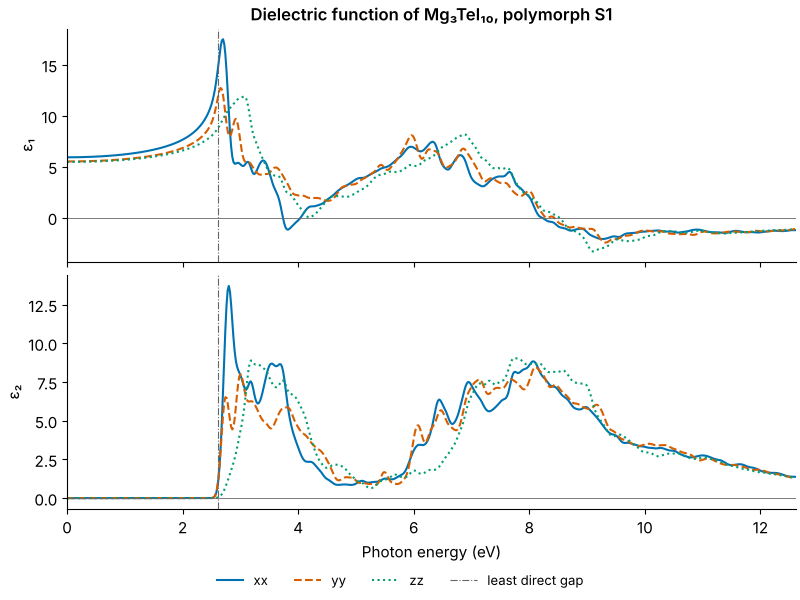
The real (top) and imaginary (bottom) diagonal parts of the dielectric tensor from independent transitions in r²SCAN+rVV10, moved up by 0.47 eV to HSE06's gap, smoothed by 0.05 eV.

The table gives the tensor that results, in the axes above, each value as a mean over 0.02 eV. The complex index is n + ik = √ε, the absorption coefficient is α = 4πk/λ, and the reflectance face on is |(√ε − 1)/(√ε + 1)|². In the table n, k and α are those of the mean of the tensor's diagonal, and R is the mean over its three principal polarisations.

| Energy (eV) | ε₁ xx | ε₁ yy | ε₁ zz | ε₁ xy | ε₁ xz | ε₁ yz | ε₂ xx | ε₂ yy | ε₂ zz | ε₂ xy | ε₂ xz | ε₂ yz | n | k | α (1/µm) | R (%) |
| --- | --- | --- | --- | --- | --- | --- | --- | --- | --- | --- | --- | --- | --- | --- | --- | --- |
| 0.0 | 5.91 | 5.51 | 5.46 | 0.00 | -0.13 | 0.00 | 0.00 | 0.00 | 0.00 | 0.00 | 0.00 | 0.00 | 2.372 | 0.000 | 0.00 | 16.5 |
| 0.5 | 5.98 | 5.56 | 5.50 | 0.00 | -0.14 | 0.01 | 0.00 | 0.00 | 0.00 | 0.00 | 0.00 | 0.00 | 2.384 | 0.000 | 0.00 | 16.7 |
| 1.0 | 6.20 | 5.74 | 5.66 | 0.00 | -0.16 | 0.01 | 0.00 | 0.00 | 0.00 | 0.00 | 0.00 | 0.00 | 2.422 | 0.000 | 0.00 | 17.3 |
| 1.5 | 6.66 | 6.09 | 5.98 | 0.00 | -0.20 | 0.01 | 0.00 | 0.00 | 0.00 | 0.00 | 0.00 | 0.00 | 2.499 | 0.000 | 0.00 | 18.3 |
| 1.7 | 6.96 | 6.32 | 6.17 | 0.00 | -0.23 | 0.01 | 0.00 | 0.00 | 0.00 | 0.00 | 0.00 | 0.00 | 2.546 | 0.000 | 0.00 | 19.0 |
| 1.8 | 7.15 | 6.46 | 6.28 | 0.00 | -0.25 | 0.01 | 0.00 | 0.00 | 0.00 | 0.00 | 0.00 | 0.00 | 2.575 | 0.000 | 0.00 | 19.4 |
| 1.9 | 7.37 | 6.62 | 6.42 | 0.00 | -0.27 | 0.01 | 0.00 | 0.00 | 0.00 | 0.00 | 0.00 | 0.00 | 2.608 | 0.000 | 0.00 | 19.8 |
| 2.0 | 7.64 | 6.82 | 6.57 | 0.00 | -0.31 | 0.01 | 0.00 | 0.00 | 0.00 | 0.00 | 0.00 | 0.00 | 2.648 | 0.000 | 0.00 | 20.4 |
| 2.1 | 7.97 | 7.06 | 6.76 | 0.00 | -0.35 | 0.01 | 0.00 | 0.00 | 0.00 | 0.00 | 0.00 | 0.00 | 2.695 | 0.000 | 0.00 | 21.0 |
| 2.2 | 8.39 | 7.36 | 6.97 | 0.00 | -0.40 | 0.01 | 0.00 | 0.00 | 0.00 | 0.00 | 0.00 | 0.00 | 2.752 | 0.000 | 0.00 | 21.7 |
| 2.3 | 8.94 | 7.76 | 7.23 | 0.00 | -0.47 | 0.01 | 0.00 | 0.00 | 0.00 | 0.00 | 0.00 | 0.00 | 2.825 | 0.000 | 0.00 | 22.7 |
| 2.4 | 9.73 | 8.31 | 7.56 | -0.01 | -0.58 | 0.02 | 0.00 | 0.00 | 0.00 | 0.00 | 0.00 | 0.00 | 2.921 | 0.000 | 0.00 | 23.9 |
| 2.5 | 10.96 | 9.18 | 7.99 | -0.01 | -0.76 | 0.02 | 0.00 | 0.00 | 0.00 | 0.00 | 0.00 | 0.00 | 3.062 | 0.000 | 0.00 | 25.6 |
| 2.6 | 13.58 | 11.13 | 8.62 | -0.08 | -1.15 | 0.04 | 0.00 | 0.00 | 0.00 | 0.00 | 0.00 | 0.00 | 3.333 | 0.000 | 0.00 | 28.6 |
| 2.7 | 19.91 | 14.11 | 9.68 | 0.11 | -2.09 | 0.01 | 6.60 | 7.51 | 0.26 | -0.25 | -0.81 | -0.02 | 3.866 | 0.620 | 16.96 | 35.0 |
| 2.8 | 9.48 | 6.78 | 10.61 | 0.14 | -0.75 | -0.04 | 18.29 | 6.20 | 1.21 | 1.79 | -2.66 | -0.13 | 3.267 | 1.311 | 37.21 | 34.6 |
| 2.9 | 4.71 | 10.45 | 11.12 | -0.37 | 0.97 | 0.11 | 8.72 | 3.90 | 2.32 | 0.00 | -1.85 | 0.15 | 3.069 | 0.811 | 23.85 | 31.4 |
| 3.0 | 5.26 | 6.90 | 11.76 | -0.49 | 0.72 | 0.02 | 7.75 | 9.24 | 4.45 | 0.00 | -0.81 | -0.06 | 3.056 | 1.169 | 35.55 | 32.9 |
| 3.1 | 5.29 | 5.26 | 12.72 | -0.10 | 0.09 | 0.33 | 5.47 | 5.93 | 6.42 | -0.09 | -0.84 | 0.12 | 2.960 | 1.004 | 31.54 | 29.2 |
| 3.2 | 3.25 | 4.95 | 7.05 | 0.09 | 1.64 | -0.38 | 8.55 | 6.71 | 8.91 | -0.35 | -1.31 | 0.20 | 2.703 | 1.490 | 48.33 | 32.7 |
| 3.3 | 4.97 | 4.24 | 6.97 | -0.37 | 1.44 | 0.31 | 6.20 | 5.95 | 8.73 | 0.52 | -1.66 | 0.27 | 2.665 | 1.306 | 43.69 | 29.6 |
| 3.4 | 5.88 | 4.52 | 5.73 | 0.39 | 1.38 | 0.18 | 7.04 | 4.66 | 7.65 | -0.53 | -0.18 | 0.11 | 2.624 | 1.229 | 42.35 | 28.3 |
| 3.5 | 4.70 | 3.86 | 4.25 | 0.03 | 1.12 | -0.33 | 8.86 | 4.47 | 7.44 | 0.00 | -0.16 | 0.11 | 2.491 | 1.390 | 49.30 | 29.1 |
| 3.6 | 2.52 | 4.93 | 3.99 | 0.07 | 0.65 | 0.22 | 8.41 | 5.28 | 7.07 | 0.08 | 0.20 | -0.60 | 2.420 | 1.429 | 52.14 | 29.9 |
| 3.7 | 1.38 | 4.44 | 4.44 | -0.42 | 0.18 | -0.35 | 9.15 | 5.76 | 7.48 | 0.04 | -0.77 | 0.09 | 2.412 | 1.547 | 58.03 | 31.6 |
| 3.8 | -1.64 | 3.64 | 2.11 | -0.07 | 2.01 | 0.32 | 5.80 | 5.72 | 6.51 | 0.15 | -0.88 | 0.34 | 1.941 | 1.548 | 59.61 | 32.5 |
| 3.9 | -0.91 | 1.91 | 2.15 | 0.07 | 1.43 | -0.26 | 4.28 | 5.33 | 6.78 | -0.52 | 0.25 | 0.00 | 1.818 | 1.502 | 59.37 | 31.0 |
| 4.0 | -0.29 | 2.20 | 1.17 | 0.20 | 1.38 | -0.14 | 3.23 | 4.61 | 6.38 | 0.11 | 0.93 | -0.12 | 1.714 | 1.383 | 56.05 | 28.9 |
| 4.1 | 0.58 | 2.43 | 0.54 | -0.06 | 0.50 | -0.21 | 2.37 | 4.11 | 5.66 | 0.22 | 0.95 | -0.07 | 1.644 | 1.231 | 51.16 | 22.9 |
| 4.2 | 1.19 | 1.83 | -0.38 | 0.08 | 1.29 | -0.15 | 2.35 | 3.48 | 3.67 | -0.16 | 0.74 | -0.16 | 1.443 | 1.097 | 46.70 | 22.6 |
| 4.3 | 1.06 | 1.88 | 0.10 | -0.19 | 0.09 | -0.03 | 1.99 | 3.13 | 2.85 | 0.07 | 1.34 | 0.16 | 1.389 | 0.957 | 41.70 | 16.0 |
| 4.4 | 1.22 | 1.81 | 0.95 | 0.13 | -0.40 | -0.28 | 1.95 | 3.42 | 2.59 | -0.06 | 1.02 | -0.22 | 1.465 | 0.906 | 40.38 | 15.0 |
| 4.5 | 1.87 | 1.58 | 1.78 | 0.28 | -0.19 | 0.37 | 1.23 | 2.51 | 1.89 | -0.02 | 0.32 | -0.17 | 1.467 | 0.640 | 29.18 | 10.2 |
| 4.6 | 2.10 | 1.66 | 2.10 | -0.12 | 0.01 | 0.02 | 0.94 | 1.72 | 2.29 | 0.05 | 0.36 | 0.17 | 1.502 | 0.549 | 25.60 | 8.7 |
| 4.7 | 2.70 | 2.71 | 2.08 | -0.02 | -0.07 | -0.06 | 0.83 | 1.02 | 2.15 | 0.04 | 0.28 | 0.03 | 1.632 | 0.408 | 19.46 | 8.7 |
| 4.8 | 3.12 | 3.33 | 2.24 | -0.02 | 0.01 | -0.19 | 0.92 | 1.29 | 1.94 | -0.07 | 0.38 | -0.09 | 1.747 | 0.395 | 19.23 | 9.8 |
| 4.9 | 3.39 | 3.38 | 2.36 | 0.11 | -0.27 | 0.07 | 0.83 | 1.13 | 1.35 | 0.04 | 0.11 | 0.03 | 1.772 | 0.311 | 15.47 | 9.1 |
| 5.0 | 3.83 | 3.15 | 2.38 | -0.01 | 0.14 | 0.03 | 0.89 | 1.02 | 1.05 | 0.09 | 0.14 | -0.05 | 1.788 | 0.276 | 13.97 | 8.9 |
| 5.1 | 3.92 | 3.84 | 2.82 | -0.07 | -0.07 | -0.02 | 1.27 | 1.01 | 1.11 | -0.02 | 0.53 | 0.04 | 1.901 | 0.297 | 15.35 | 10.6 |
| 5.2 | 4.09 | 4.03 | 3.10 | 0.00 | -0.11 | -0.03 | 0.91 | 0.86 | 0.67 | -0.04 | 0.07 | -0.02 | 1.945 | 0.209 | 11.00 | 10.7 |
| 5.3 | 4.38 | 4.34 | 3.82 | -0.04 | -0.05 | 0.04 | 1.02 | 1.02 | 0.60 | -0.12 | 0.08 | 0.02 | 2.056 | 0.213 | 11.47 | 12.4 |
| 5.4 | 4.78 | 5.26 | 4.23 | 0.07 | 0.03 | -0.05 | 1.08 | 0.73 | 1.05 | 0.01 | 0.26 | -0.01 | 2.192 | 0.218 | 11.93 | 14.4 |
| 5.5 | 4.93 | 4.74 | 4.27 | -0.12 | -0.06 | 0.10 | 1.37 | 2.14 | 1.21 | 0.00 | 0.07 | -0.07 | 2.186 | 0.360 | 20.05 | 15.0 |
| 5.6 | 5.18 | 4.96 | 4.63 | 0.12 | 0.08 | 0.04 | 1.16 | 0.92 | 1.29 | -0.04 | 0.17 | 0.06 | 2.233 | 0.252 | 14.31 | 15.1 |
| 5.7 | 5.76 | 5.59 | 4.31 | 0.01 | -0.17 | -0.02 | 1.28 | 0.91 | 1.55 | 0.01 | 0.14 | 0.05 | 2.301 | 0.270 | 15.60 | 16.1 |
| 5.8 | 6.00 | 6.64 | 4.72 | 0.02 | -0.02 | -0.01 | 1.45 | 1.11 | 1.32 | -0.02 | 0.13 | 0.04 | 2.421 | 0.267 | 15.72 | 17.7 |
| 5.9 | 6.96 | 7.70 | 5.11 | -0.04 | -0.05 | -0.05 | 2.07 | 1.36 | 1.21 | 0.00 | 0.09 | -0.02 | 2.584 | 0.299 | 17.89 | 19.9 |
| 6.0 | 6.84 | 8.30 | 5.05 | 0.09 | -0.26 | 0.00 | 3.21 | 4.02 | 2.00 | -0.50 | 0.05 | -0.10 | 2.657 | 0.579 | 35.22 | 22.1 |
| 6.1 | 6.31 | 5.66 | 5.10 | 0.22 | -0.01 | 0.03 | 3.62 | 5.08 | 1.53 | 0.50 | -0.27 | 0.01 | 2.482 | 0.687 | 42.48 | 21.3 |
| 6.2 | 6.74 | 6.00 | 5.69 | -0.08 | 0.12 | -0.02 | 3.46 | 2.93 | 1.68 | 0.17 | -0.02 | 0.15 | 2.534 | 0.531 | 33.38 | 20.6 |
| 6.3 | 7.47 | 6.03 | 5.78 | -0.26 | 0.22 | -0.16 | 4.28 | 4.43 | 1.91 | -0.10 | 0.09 | -0.01 | 2.623 | 0.674 | 43.05 | 22.7 |
| 6.4 | 7.45 | 6.79 | 6.40 | -0.10 | -0.07 | -0.02 | 6.57 | 5.01 | 1.87 | 0.30 | 0.07 | -0.14 | 2.747 | 0.816 | 52.94 | 25.4 |
| 6.5 | 4.97 | 4.91 | 7.02 | -0.25 | 0.05 | 0.05 | 5.60 | 5.62 | 2.35 | -0.46 | -0.01 | -0.07 | 2.536 | 0.892 | 58.79 | 24.6 |
| 6.6 | 4.05 | 4.92 | 7.18 | 0.16 | 0.16 | 0.07 | 5.14 | 4.51 | 2.54 | -0.29 | -0.21 | -0.11 | 2.462 | 0.825 | 55.18 | 23.3 |
| 6.7 | 5.80 | 5.16 | 7.58 | -0.14 | 0.34 | 0.25 | 4.72 | 4.35 | 3.16 | 0.17 | -0.03 | -0.06 | 2.606 | 0.782 | 53.14 | 23.8 |
| 6.8 | 6.57 | 6.41 | 7.78 | -0.14 | 0.30 | 0.40 | 5.83 | 4.55 | 4.48 | -0.59 | 0.20 | 0.26 | 2.778 | 0.892 | 61.45 | 26.3 |
| 6.9 | 5.94 | 6.85 | 8.45 | 0.59 | 0.43 | -0.13 | 7.30 | 6.72 | 5.37 | -0.47 | 0.82 | 0.43 | 2.887 | 1.120 | 78.30 | 29.7 |
| 7.0 | 3.74 | 6.13 | 7.28 | 0.31 | -0.38 | -0.54 | 7.05 | 6.86 | 6.27 | 0.01 | 0.72 | 0.10 | 2.697 | 1.248 | 88.51 | 29.7 |
| 7.1 | 3.30 | 5.01 | 6.69 | -0.22 | -0.97 | 0.19 | 6.38 | 7.24 | 7.48 | 0.26 | 0.15 | -0.46 | 2.610 | 1.347 | 96.95 | 30.0 |
| 7.2 | 2.79 | 3.09 | 5.50 | 0.32 | -0.28 | 0.11 | 5.77 | 7.40 | 7.09 | 0.25 | -0.08 | 0.02 | 2.402 | 1.405 | 102.56 | 29.3 |
| 7.3 | 3.51 | 3.93 | 5.42 | -0.18 | -0.23 | -0.04 | 5.39 | 6.65 | 7.92 | 0.42 | 0.06 | -0.04 | 2.470 | 1.346 | 99.61 | 28.5 |
| 7.4 | 3.88 | 3.71 | 4.85 | -0.40 | -0.16 | -0.02 | 5.80 | 7.29 | 7.10 | 0.14 | -0.01 | 0.09 | 2.454 | 1.371 | 102.84 | 28.9 |
| 7.5 | 4.11 | 3.39 | 4.81 | -0.33 | -0.28 | -0.08 | 6.19 | 7.19 | 7.91 | -0.23 | -0.21 | -0.28 | 2.480 | 1.431 | 108.80 | 29.9 |
| 7.6 | 3.88 | 3.80 | 5.09 | 0.14 | -0.03 | 0.16 | 6.28 | 7.12 | 7.74 | -0.17 | -0.25 | 0.06 | 2.499 | 1.410 | 108.59 | 29.7 |
| 7.7 | 4.79 | 2.53 | 4.29 | 0.01 | -0.87 | -0.06 | 8.75 | 7.71 | 9.24 | -0.11 | -0.04 | 0.03 | 2.576 | 1.663 | 129.77 | 33.9 |
| 7.8 | 3.04 | 2.15 | 3.18 | 0.02 | -0.10 | 0.15 | 7.59 | 7.36 | 8.66 | -0.15 | -0.33 | 0.05 | 2.360 | 1.667 | 131.81 | 32.9 |
| 7.9 | 2.50 | 2.09 | 2.09 | 0.38 | 0.13 | -0.24 | 8.46 | 6.76 | 8.70 | -0.27 | -0.68 | 0.09 | 2.292 | 1.739 | 139.27 | 33.7 |
| 8.0 | 2.28 | 2.67 | 2.24 | 0.13 | 0.75 | -0.03 | 8.36 | 7.38 | 8.80 | 0.05 | 0.40 | 0.03 | 2.337 | 1.750 | 141.91 | 34.2 |
| 8.1 | 0.75 | 1.43 | 1.85 | -0.09 | -0.71 | -0.29 | 8.73 | 9.00 | 8.31 | -0.12 | 0.21 | -0.13 | 2.250 | 1.929 | 158.33 | 37.1 |
| 8.2 | -0.09 | 0.81 | 0.85 | 0.17 | 0.29 | 0.20 | 7.65 | 7.91 | 8.61 | 0.29 | -0.10 | -0.28 | 2.073 | 1.943 | 161.46 | 37.3 |
| 8.3 | -0.40 | -0.28 | 0.50 | -0.38 | -0.14 | 0.17 | 7.60 | 7.36 | 8.07 | -0.03 | -0.30 | -0.16 | 1.951 | 1.966 | 165.42 | 38.0 |
| 8.4 | -0.33 | 0.39 | 0.38 | 0.10 | 0.10 | 0.18 | 7.08 | 7.21 | 8.39 | -0.06 | 0.10 | 0.02 | 1.963 | 1.926 | 163.95 | 37.2 |
| 8.5 | -1.11 | -0.66 | 0.09 | 0.15 | 0.29 | -0.02 | 6.95 | 7.16 | 8.06 | -0.14 | 0.21 | 0.12 | 1.850 | 1.996 | 171.98 | 39.1 |
| 8.6 | -0.98 | -0.70 | -0.65 | 0.21 | -0.51 | 0.02 | 6.36 | 6.68 | 8.38 | 0.18 | -0.02 | 0.26 | 1.790 | 1.995 | 173.92 | 39.2 |
| 8.7 | -1.37 | -1.12 | -1.38 | 0.13 | 0.17 | -0.17 | 6.26 | 6.35 | 7.94 | 0.38 | -0.02 | 0.18 | 1.685 | 2.032 | 179.19 | 40.5 |
| 8.8 | -1.01 | -0.72 | -1.25 | -0.23 | 0.01 | -0.39 | 5.72 | 6.18 | 7.60 | 0.38 | 0.06 | 0.02 | 1.671 | 1.945 | 173.48 | 38.6 |
| 8.9 | -1.01 | -1.10 | -1.79 | -0.42 | 0.10 | 0.10 | 5.48 | 5.93 | 7.40 | -0.10 | 0.12 | -0.23 | 1.597 | 1.963 | 177.04 | 39.6 |
| 9.0 | -1.53 | -1.13 | -2.46 | -0.06 | -0.24 | -0.07 | 6.02 | 5.88 | 7.56 | -0.22 | 0.09 | 0.20 | 1.581 | 2.051 | 187.06 | 41.5 |
| 9.1 | -1.81 | -0.94 | -3.53 | -0.14 | -0.12 | -0.11 | 5.48 | 5.63 | 6.02 | -0.16 | -0.48 | -0.08 | 1.412 | 2.022 | 186.46 | 43.0 |
| 9.2 | -2.03 | -1.94 | -2.98 | 0.17 | 0.09 | -0.02 | 5.04 | 6.03 | 5.17 | -0.19 | -0.16 | 0.04 | 1.336 | 2.025 | 188.87 | 44.2 |
| 9.3 | -2.11 | -2.53 | -3.03 | 0.25 | 0.16 | -0.05 | 4.59 | 5.39 | 4.83 | 0.02 | -0.17 | 0.03 | 1.225 | 2.014 | 189.87 | 45.6 |
| 9.4 | -1.93 | -2.08 | -2.58 | 0.18 | 0.29 | 0.01 | 4.02 | 4.28 | 3.95 | 0.16 | 0.15 | -0.07 | 1.105 | 1.849 | 176.13 | 43.8 |
| 9.5 | -1.72 | -2.21 | -2.01 | -0.13 | -0.28 | 0.02 | 4.13 | 4.29 | 3.88 | 0.21 | 0.02 | 0.07 | 1.134 | 1.807 | 173.99 | 42.0 |
| 9.6 | -1.82 | -1.76 | -2.28 | -0.07 | 0.18 | -0.19 | 3.44 | 3.71 | 4.07 | -0.05 | -0.09 | -0.06 | 1.065 | 1.757 | 170.91 | 42.0 |
| 9.7 | -1.48 | -1.74 | -2.27 | 0.08 | 0.15 | 0.07 | 3.66 | 3.72 | 3.83 | -0.05 | 0.07 | -0.34 | 1.079 | 1.731 | 170.18 | 41.0 |
| 9.8 | -1.53 | -1.70 | -2.32 | -0.15 | 0.09 | 0.28 | 3.39 | 3.44 | 3.40 | 0.01 | -0.02 | 0.01 | 1.007 | 1.692 | 168.03 | 41.5 |
| 9.9 | -1.48 | -1.31 | -2.25 | 0.05 | 0.12 | 0.03 | 3.28 | 3.37 | 3.29 | 0.00 | 0.07 | 0.07 | 1.009 | 1.643 | 164.87 | 40.1 |
| 10.0 | -1.51 | -1.27 | -1.85 | -0.02 | 0.13 | -0.04 | 3.35 | 3.46 | 2.93 | 0.02 | 0.08 | 0.08 | 1.012 | 1.603 | 162.46 | 39.1 |
| 10.1 | -1.24 | -1.34 | -1.79 | 0.03 | 0.07 | 0.01 | 3.29 | 3.52 | 2.98 | -0.02 | 0.03 | -0.01 | 1.029 | 1.586 | 162.34 | 38.1 |
| 10.2 | -1.19 | -1.28 | -1.56 | 0.00 | 0.17 | 0.07 | 3.09 | 3.28 | 2.60 | 0.05 | 0.16 | 0.02 | 0.983 | 1.521 | 157.23 | 37.4 |
| 10.3 | -1.41 | -1.41 | -1.34 | -0.06 | 0.16 | 0.01 | 3.23 | 3.44 | 2.71 | 0.03 | 0.24 | 0.09 | 1.009 | 1.550 | 161.83 | 37.5 |
| 10.4 | -1.44 | -1.59 | -1.34 | -0.07 | -0.02 | 0.00 | 3.08 | 3.50 | 2.91 | 0.01 | 0.33 | 0.14 | 1.007 | 1.571 | 165.60 | 38.1 |
| 10.5 | -1.34 | -1.59 | -1.31 | -0.04 | -0.17 | -0.11 | 3.14 | 3.16 | 2.84 | -0.07 | 0.21 | -0.01 | 0.986 | 1.544 | 164.37 | 37.6 |
| 10.6 | -1.50 | -1.71 | -1.53 | 0.00 | -0.20 | -0.07 | 2.76 | 3.00 | 2.91 | -0.05 | 0.13 | 0.03 | 0.925 | 1.561 | 167.66 | 39.7 |
| 10.7 | -1.44 | -1.60 | -1.46 | 0.08 | -0.13 | -0.08 | 2.68 | 2.86 | 2.63 | 0.02 | 0.09 | -0.02 | 0.897 | 1.519 | 164.71 | 39.2 |
| 10.8 | -1.22 | -1.68 | -1.49 | -0.08 | -0.16 | -0.04 | 2.60 | 2.84 | 2.53 | -0.03 | 0.12 | -0.08 | 0.886 | 1.500 | 164.22 | 38.9 |
| 10.9 | -1.17 | -1.71 | -1.27 | 0.02 | -0.31 | -0.04 | 2.66 | 2.41 | 2.58 | -0.07 | 0.02 | -0.08 | 0.872 | 1.464 | 161.69 | 38.4 |
| 11.0 | -1.27 | -1.34 | -1.30 | 0.03 | -0.20 | 0.05 | 2.75 | 2.46 | 2.55 | 0.00 | -0.11 | -0.05 | 0.893 | 1.449 | 161.55 | 37.3 |
| 11.1 | -1.38 | -1.40 | -1.45 | 0.03 | -0.09 | 0.05 | 2.69 | 2.62 | 2.56 | -0.09 | -0.13 | -0.02 | 0.886 | 1.481 | 166.66 | 38.4 |
| 11.2 | -1.47 | -1.59 | -1.48 | 0.09 | -0.06 | 0.00 | 2.53 | 2.40 | 2.46 | -0.03 | -0.12 | -0.05 | 0.830 | 1.484 | 168.43 | 40.3 |
| 11.3 | -1.46 | -1.55 | -1.57 | 0.10 | -0.02 | 0.07 | 2.45 | 2.23 | 2.39 | 0.07 | -0.07 | -0.02 | 0.800 | 1.473 | 168.66 | 40.9 |
| 11.4 | -1.57 | -1.41 | -1.55 | -0.01 | -0.09 | 0.03 | 2.24 | 2.15 | 2.17 | 0.05 | -0.09 | 0.03 | 0.758 | 1.444 | 166.84 | 41.4 |
| 11.5 | -1.37 | -1.33 | -1.50 | -0.02 | -0.06 | 0.04 | 2.10 | 2.15 | 2.09 | 0.05 | -0.09 | -0.01 | 0.753 | 1.403 | 163.49 | 40.3 |
| 11.6 | -1.31 | -1.43 | -1.53 | 0.01 | -0.02 | 0.00 | 2.20 | 2.10 | 2.02 | 0.02 | -0.16 | 0.04 | 0.749 | 1.408 | 165.53 | 40.7 |
| 11.7 | -1.43 | -1.43 | -1.43 | -0.05 | 0.09 | 0.05 | 2.19 | 2.06 | 1.89 | 0.06 | -0.11 | 0.05 | 0.731 | 1.401 | 166.19 | 41.1 |
| 11.8 | -1.44 | -1.47 | -1.42 | -0.05 | 0.09 | 0.02 | 1.97 | 1.88 | 1.84 | 0.03 | -0.03 | 0.05 | 0.685 | 1.383 | 165.35 | 42.3 |
| 11.9 | -1.45 | -1.28 | -1.37 | -0.06 | -0.01 | -0.07 | 1.97 | 1.80 | 1.71 | -0.02 | 0.02 | 0.05 | 0.676 | 1.351 | 162.98 | 41.7 |
| 12.0 | -1.46 | -1.38 | -1.30 | -0.03 | 0.01 | 0.02 | 1.73 | 1.82 | 1.64 | -0.08 | -0.01 | -0.01 | 0.645 | 1.339 | 162.91 | 42.7 |
| 12.1 | -1.37 | -1.39 | -1.33 | 0.01 | 0.01 | -0.09 | 1.66 | 1.74 | 1.67 | -0.07 | -0.02 | 0.02 | 0.635 | 1.329 | 163.00 | 42.8 |
| 12.2 | -1.28 | -1.29 | -1.20 | 0.04 | 0.01 | -0.03 | 1.63 | 1.58 | 1.55 | -0.03 | 0.00 | -0.05 | 0.619 | 1.282 | 158.49 | 42.0 |
| 12.3 | -1.32 | -1.29 | -1.26 | 0.03 | 0.05 | -0.04 | 1.64 | 1.54 | 1.49 | 0.04 | 0.01 | -0.06 | 0.606 | 1.287 | 160.49 | 42.9 |
| 12.4 | -1.35 | -1.28 | -1.21 | 0.01 | -0.01 | 0.08 | 1.52 | 1.46 | 1.44 | 0.00 | 0.03 | -0.03 | 0.580 | 1.271 | 159.75 | 43.5 |
| 12.5 | -1.24 | -1.25 | -1.17 | 0.02 | -0.05 | 0.00 | 1.36 | 1.35 | 1.36 | 0.02 | 0.01 | 0.02 | 0.550 | 1.234 | 156.36 | 44.0 |
| 12.6 | -1.24 | -1.10 | -1.20 | -0.01 | -0.04 | 0.00 | 1.36 | 1.30 | 1.29 | 0.01 | -0.06 | -0.05 | 0.543 | 1.214 | 155.10 | 43.7 |
| 13.0 | -1.05 | -1.11 | -0.90 | 0.01 | -0.05 | 0.02 | 0.97 | 1.10 | 1.14 | 0.01 | -0.02 | -0.01 | 0.479 | 1.117 | 147.16 | 44.3 |
| 13.5 | -0.82 | -0.86 | -0.73 | -0.02 | 0.00 | 0.00 | 0.85 | 0.99 | 0.97 | 0.02 | 0.03 | 0.01 | 0.464 | 1.008 | 137.96 | 41.3 |
| 14.0 | -0.56 | -0.64 | -0.52 | 0.00 | -0.02 | 0.02 | 0.82 | 0.76 | 0.86 | 0.00 | -0.03 | -0.02 | 0.459 | 0.884 | 125.47 | 37.0 |
| 14.5 | -0.47 | -0.47 | -0.53 | 0.03 | 0.02 | -0.01 | 0.90 | 0.84 | 1.00 | 0.01 | -0.03 | 0.03 | 0.523 | 0.873 | 128.34 | 32.2 |
| 15.0 | -0.46 | -0.52 | -0.50 | 0.00 | -0.03 | 0.00 | 0.63 | 0.65 | 0.68 | -0.01 | 0.01 | 0.02 | 0.404 | 0.810 | 123.10 | 38.5 |
| 15.5 | -0.31 | -0.27 | -0.36 | 0.00 | 0.00 | -0.02 | 0.65 | 0.58 | 0.59 | 0.02 | 0.00 | 0.00 | 0.429 | 0.704 | 110.65 | 32.4 |
| 16.0 | -0.18 | -0.24 | -0.24 | 0.01 | -0.02 | 0.00 | 0.49 | 0.53 | 0.53 | -0.01 | -0.01 | -0.01 | 0.412 | 0.625 | 101.28 | 30.9 |
| 16.5 | -0.21 | -0.25 | -0.13 | 0.00 | 0.04 | 0.01 | 0.60 | 0.51 | 0.52 | 0.00 | 0.01 | -0.01 | 0.436 | 0.623 | 104.18 | 28.9 |
| 17.0 | -0.13 | -0.17 | -0.13 | -0.01 | 0.02 | -0.01 | 0.44 | 0.44 | 0.45 | 0.01 | 0.01 | 0.00 | 0.401 | 0.552 | 95.07 | 29.2 |
| 17.5 | -0.10 | -0.06 | -0.05 | 0.00 | 0.00 | 0.00 | 0.40 | 0.39 | 0.43 | -0.01 | -0.02 | 0.01 | 0.412 | 0.491 | 87.06 | 26.3 |
| 18.0 | 0.00 | 0.02 | 0.01 | 0.01 | 0.00 | -0.02 | 0.34 | 0.36 | 0.37 | 0.01 | 0.01 | 0.01 | 0.428 | 0.416 | 75.92 | 22.6 |
| 18.5 | 0.03 | 0.01 | 0.06 | 0.00 | -0.01 | 0.00 | 0.33 | 0.32 | 0.35 | 0.01 | -0.02 | -0.01 | 0.430 | 0.388 | 72.78 | 21.8 |
| 19.0 | 0.09 | 0.08 | 0.08 | 0.01 | 0.01 | 0.00 | 0.28 | 0.26 | 0.29 | 0.01 | -0.01 | -0.01 | 0.433 | 0.321 | 61.83 | 19.7 |
| 19.5 | 0.15 | 0.13 | 0.13 | -0.01 | 0.00 | 0.00 | 0.25 | 0.25 | 0.26 | 0.00 | 0.00 | 0.00 | 0.462 | 0.275 | 54.28 | 16.5 |
| 20.0 | 0.18 | 0.20 | 0.17 | 0.01 | 0.00 | 0.00 | 0.23 | 0.23 | 0.23 | -0.01 | 0.00 | -0.01 | 0.489 | 0.235 | 47.73 | 13.9 |
| 20.5 | 0.22 | 0.21 | 0.22 | 0.01 | -0.01 | 0.01 | 0.20 | 0.21 | 0.21 | 0.00 | 0.00 | 0.00 | 0.508 | 0.202 | 41.98 | 12.2 |
| 21.0 | 0.27 | 0.27 | 0.25 | 0.00 | 0.01 | 0.00 | 0.19 | 0.20 | 0.19 | 0.00 | 0.00 | 0.00 | 0.541 | 0.175 | 37.28 | 10.0 |
| 21.5 | 0.29 | 0.28 | 0.29 | -0.01 | -0.01 | 0.00 | 0.18 | 0.17 | 0.16 | 0.00 | 0.00 | 0.00 | 0.554 | 0.153 | 33.35 | 9.1 |
| 22.0 | 0.32 | 0.33 | 0.32 | 0.00 | 0.00 | 0.00 | 0.16 | 0.16 | 0.16 | 0.00 | 0.00 | 0.00 | 0.583 | 0.138 | 30.84 | 7.6 |
| 22.5 | 0.35 | 0.35 | 0.35 | 0.00 | 0.00 | 0.00 | 0.14 | 0.13 | 0.14 | 0.00 | 0.00 | 0.00 | 0.601 | 0.112 | 25.60 | 6.7 |
| 23.0 | 0.38 | 0.38 | 0.37 | 0.00 | 0.00 | 0.00 | 0.12 | 0.11 | 0.13 | 0.00 | 0.00 | 0.00 | 0.621 | 0.098 | 22.78 | 5.8 |
| 23.5 | 0.40 | 0.40 | 0.40 | 0.00 | 0.00 | 0.00 | 0.10 | 0.11 | 0.10 | 0.00 | 0.00 | 0.00 | 0.637 | 0.084 | 19.89 | 5.2 |
| 24.0 | 0.43 | 0.43 | 0.43 | 0.00 | 0.00 | 0.00 | 0.09 | 0.09 | 0.09 | 0.00 | 0.00 | 0.00 | 0.658 | 0.071 | 17.23 | 4.4 |
| 24.5 | 0.45 | 0.45 | 0.46 | 0.00 | 0.00 | 0.00 | 0.08 | 0.09 | 0.09 | 0.00 | 0.00 | 0.00 | 0.677 | 0.062 | 15.47 | 3.9 |
| 25.0 | 0.47 | 0.47 | 0.48 | 0.00 | 0.00 | 0.00 | 0.07 | 0.08 | 0.08 | 0.00 | 0.00 | 0.00 | 0.691 | 0.055 | 13.97 | 3.4 |

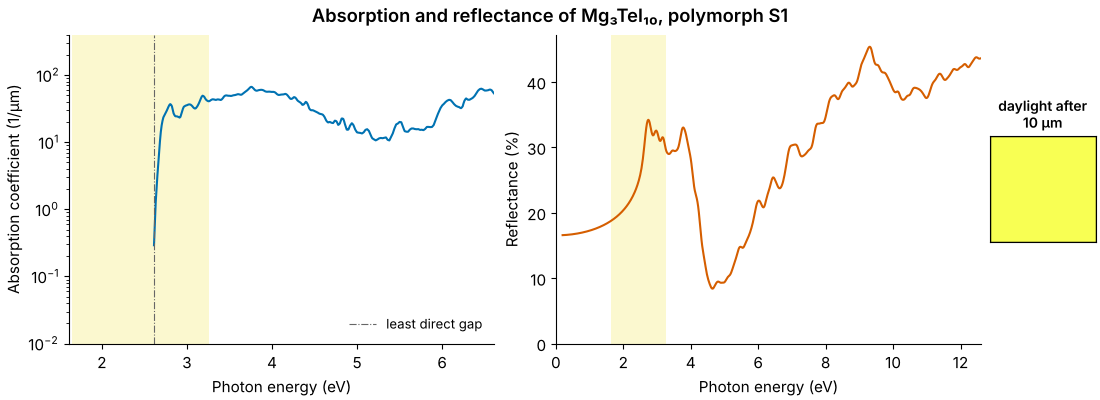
The absorption coefficient of the mean permittivity (left), and the reflectance face on as a mean over polarisations, smoothed by 0.05 eV (middle), moved up by 0.47 eV to HSE06's gap. Yellow marks the visible range. The square is the colour of daylight after 10 µm of the crystal, with no loss to reflection.

Daylight that has passed 10 µm of the crystal has the CIELAB coordinates L* 99, a* -26, b* 80, which is yellow. With no shift it has L* 62, a* 76, b* 106, which is orange. Daylight and the eye are the CIE's standards, D65 and the observer of 1931.

These are the most prominent peaks of the mean ε₂ between bands below 13 eV, after smoothing by 0.1 eV. The shares are those of the transitions within 0.25 eV of each, by the shells on which they start and end.

| Energy (eV) | ε₂ | Largest shares |
| --- | --- | --- |
| 3.20 | 7.12 | I p → I p 47% and I p → Te p 41% |
| 8.10 | 8.41 | I p → I d 40%, I p → I p 22% and I p → Mg p 14% |

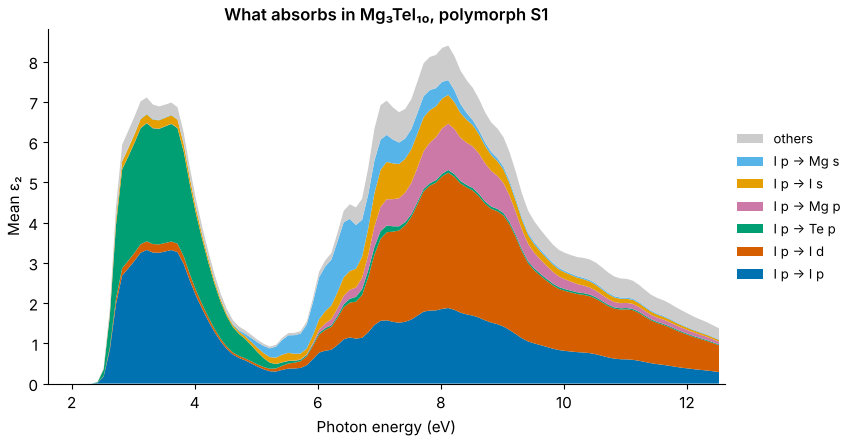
The mean ε₂, moved up by 0.47 eV to HSE06's gap, smoothed by 0.1 eV and split by the shells on which its transitions start and end. The shares are those at the coarser mesh's points, by the states' weights in the atoms' spheres.

#### Energy loss and films

A fast electron loses energy in proportion to −Im(1/ε), which peaks at a plasmon, where ε₁ passes through zero. A peak at which ε₁ stays far from zero comes from transitions between bands, and the main plasmon can lie above the range shown. Local fields, which are left out, move such peaks, and transitions above 30 eV count here only by their static part.

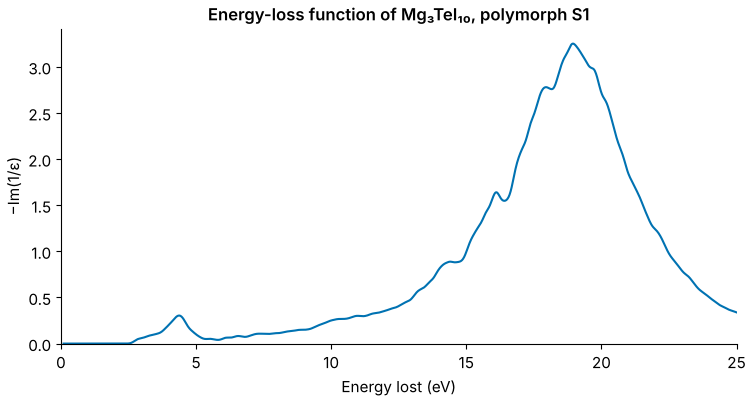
The loss function of the mean permittivity, as fast electrons would see it at small angles, moved up by 0.47 eV to HSE06's gap, smoothed by 0.1 eV.

| Peak (eV) | −Im(1/ε) | ε₁ there | ε₂ there |
| --- | --- | --- | --- |
| 18.94 | 3.25 | 0.08 | 0.29 |

A free-standing film of thickness d passes the share |(1 − r²) e^(iδ) / (1 − r² e^(2iδ))|² of the light, with r = (√ε − 1)/(√ε + 1) and δ = 2π √ε d/λ. The table gives it in %, for the mean permittivity.

| Wavelength (nm) | 50 nm | 200 nm | 1000 nm |
| --- | --- | --- | --- |
| 193 | 3.1 | 0.0 | 0.0 |
| 248 | 43.2 | 5.2 | 0.0 |
| 355 | 5.7 | 0.0 | 0.0 |
| 405 | 10.4 | 0.1 | 0.0 |
| 486 | 38.4 | 35.7 | 94.9 |
| 589 | 42.9 | 74.4 | 76.2 |
| 656 | 47.4 | 46.7 | 96.1 |
| 1064 | 68.9 | 93.7 | 51.3 |
| 1550 | 82.2 | 54.0 | 91.2 |
| 2500 | 92.3 | 54.5 | 92.6 |

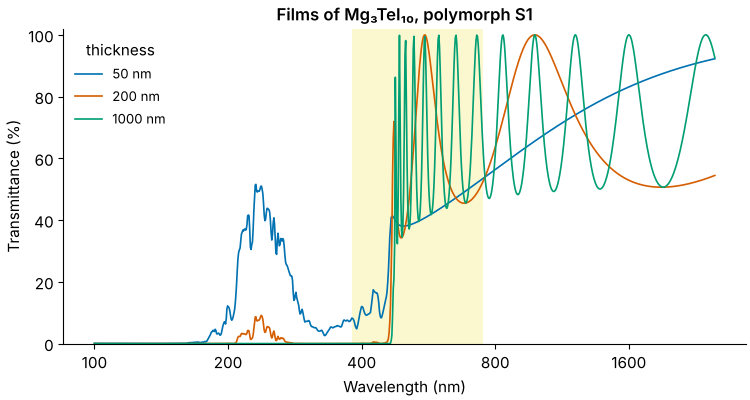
The transmittance of free-standing films of fine grains, with their interference fringes, moved up by 0.47 eV to HSE06's gap. Yellow marks the visible range.

#### Refractive index

Under the gap the principal indices are the roots of the tensor's eigenvalues, and the birefringence is the greatest less the least. The lattice's part, which lowers the index in the infrared, is left out.

| Wavelength (nm) | Least | Middle | Greatest | Mean | Birefringence |
| --- | --- | --- | --- | --- | --- |
| 589 | 2.583 | 2.660 | 2.843 | 2.695 | 0.259 |
| 656 | 2.516 | 2.570 | 2.724 | 2.603 | 0.207 |
| 1064 | 2.388 | 2.414 | 2.523 | 2.442 | 0.135 |
| 1550 | 2.355 | 2.377 | 2.476 | 2.403 | 0.121 |
| 2500 | 2.338 | 2.358 | 2.453 | 2.383 | 0.115 |
| 5000 | 2.331 | 2.350 | 2.442 | 2.374 | 0.112 |

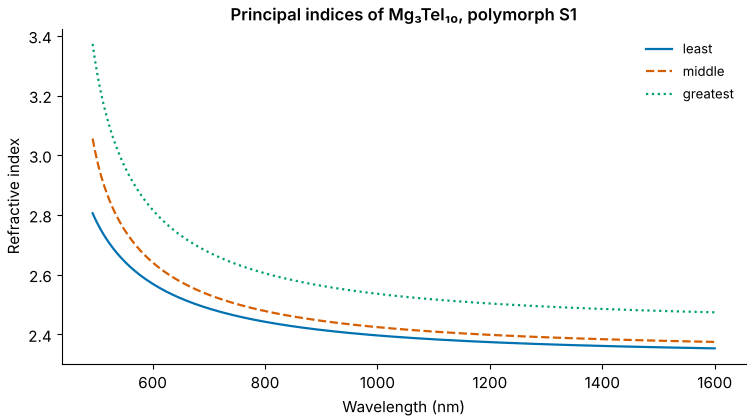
The three principal refractive indices where the crystal doesn't absorb by direct transitions, moved up by 0.47 eV to HSE06's gap. The lattice's part is left out.

Up to 1.96 eV the mean permittivity fits Sellmeier's form n² = 3.2769 + 2.3501 λ²/(λ² − 0.14203), with λ in µm, and misses by 1.0e-03 as a root mean square. From it come the group index, n − λ dn/dλ, and the dispersion of the group velocity, λ³/(2πc²) d²n/dλ². The lattice's part, which turns the dispersion negative in the infrared, is left out.

| Wavelength (nm) | Index | Group index | Dispersion (fs²/mm) |
| --- | --- | --- | --- |
| 656 | 2.605 | 3.268 | 3635 |
| 1064 | 2.442 | 2.600 | 1044 |
| 1550 | 2.403 | 2.468 | 578 |
| 2500 | 2.384 | 2.407 | 320 |

#### Excitons

The gap is indirect, so this is the exciton between the two band edges, and not the one that light makes directly. The band structure's run gave the edges' curvatures along x, y and z, as inverse masses in units of the free electron's: 0.724, 0.934, 0.210 for holes and 0.163, 0.551, 0.115 for electrons. Their means are 0.623 and 0.276, so the reduced mass is μ = 1/(0.623 + 0.276) = 1.112. With the electronic permittivity ε = 5.63, the hydrogen model binds an exciton by 13.606 eV × μ/ε² = 478 meV, at a radius of 0.529 Å × ε/μ = 2.7 Å. That radius is under 8 Å, the least at which the model is trusted here, so the number only says that the exciton is tightly bound.

#### As a solar absorber

A film of thickness d with a mirror behind it absorbs the share 1 − exp(−2αd) of each energy in the standard spectrum AM1.5G (ASTM G173, 1000 W/m²), which gives its short-circuit current J. Its dark current is taken as the emission of a perfect absorber with its gap of 2.5580 eV, without spin–orbit coupling, at 300 K: J₀ = 2πq (kT)³ (x² + 2x + 2) exp(−x)/(h³c²) = 2.91e-37 mA/cm², with q the electron's charge and x the gap over kT. So a weak edge lowers the current, and isn't allowed to raise the open-circuit voltage, V = kT ln(J/J₀ + 1)/q. The efficiency is the greatest power on the diode's curve, J × V × the fill factor, over the sunlight's. All the sunlight above the gap would give 5.5 mA/cm² and 11.5%, which is Shockley and Queisser's limit. Defects, reflection and transport are left out.

| Thickness (nm) | J (mA/cm²) | Share of the light above the gap (%) | V (V) | Fill factor | Efficiency (%) |
| --- | --- | --- | --- | --- | --- |
| 50 | 4.14 | 75 | 2.212 | 0.937 | 8.6 |
| 100 | 4.45 | 81 | 2.213 | 0.937 | 9.2 |
| 200 | 4.60 | 83 | 2.214 | 0.937 | 9.5 |
| 500 | 4.75 | 86 | 2.215 | 0.937 | 9.9 |
| 1000 | 4.83 | 87 | 2.216 | 0.937 | 10.0 |
| 2000 | 4.88 | 88 | 2.216 | 0.937 | 10.1 |
| 5000 | 4.90 | 89 | 2.216 | 0.937 | 10.2 |

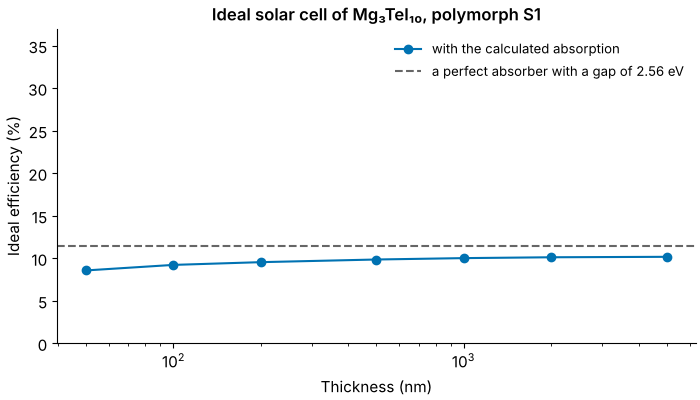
An ideal solar cell's efficiency against the film's thickness, with two passes of the light and a perfect absorber's dark current.

#### Error bars

Each value was found again from the coarser mesh's spectrum, and with the gap raised by its own error bar. Its error bar is the root of the sum of the two changes' squares. That covers the sampling of the Brillouin zone alone, and not along a₃, where both meshes have the same count. The last column has each value with r²SCAN+rVV10's own gap, and so shows how much it hangs on the functional. Neither covers excitons, local fields or the lattice's motion.

|  | Finer mesh | Coarser mesh | Gap raised by its error bar | ± | With no shift |
| --- | --- | --- | --- | --- | --- |
| Mean electronic permittivity after the shift | 5.626 | 5.631 | 5.623 | 0.006 | 6.113 |
| Least principal permittivity | 5.421 | 5.430 | 5.418 | 0.010 | 5.857 |
| Greatest principal permittivity | 5.949 | 5.938 | 5.946 | 0.011 | 6.509 |
| Mean index at 589 nm | 2.6953 | 2.6934 | 2.6933 | 0.0028 | – |
| Birefringence at 589 nm without local fields | 0.2592 | 0.2499 | 0.2581 | 0.0094 | – |
| Energy at which absorption first reaches 1 per µm (eV) | 2.629 | 2.640 | 2.633 | 0.012 | 2.164 |
| Absorption 0.5 eV above the least direct gap (1/µm) | 33.03 | 35.12 | 32.90 | 2.10 | 27.35 |
| Absorption 1 eV above the least direct gap (1/µm) | 51.63 | 53.69 | 51.92 | 2.08 | 45.13 |
| Ideal solar efficiency of a 500 nm film (%) | 9.86 | 9.67 | 9.79 | 0.20 | 18.63 |
| Ideal solar efficiency of a 2 µm film (%) | 10.12 | 9.89 | 10.05 | 0.25 | 19.03 |
| Solar limit of a perfect absorber with the same gap (%) | 11.48 | 11.48 | 11.42 | 0.06 | 20.96 |
| Reflectance at 589 nm (%) | 21.03 | 21.01 | 21.00 | 0.04 | 27.99 |

The error bar of HSE06's gaps is the 0.0034 eV between its two meshes, and covers the mesh alone.

#### Limits

The least gap is 0.05 eV under the least direct one, and absorption between the two, which needs a phonon, is left out.

The shift rests on HSE06. Another hybrid can give another gap, which the error bars don't cover.

The exciton's radius is too small for the hydrogen model, so its binding is only a rough size.

Local fields differ between the axes, so they can change the birefringence by far more than its error bar here. A self-consistent response to a field includes them, and this spectrum doesn't.

```

that is more than the sum rule allowed for, which gave no true bound
local fields are still left out, and the other values, tables and pictures keep the first bands
```

Further known sources of error: the limited number of empty bands.

## The gap against temperature of Mg3TeI10 in polymorph S1

Structure: S1 (P-1), 28 atoms

Atoms move even at 0 K, and that moves the band edges. The shift is found here by freezing the motion. In a supercell every phonon is given its root mean square amplitude at a temperature, with a random sign, and DFT gives the levels of that one arrangement. Each pattern of signs is calculated forward and reversed, which cancels every term that is odd in the displacements, and several patterns show how much is left of the cross terms between modes. The same signs serve at every temperature. Freezing the atoms is sound between levels that lie far more than a phonon's energy apart, and is rough for closer ones.

The levels are from VASP with r²SCAN+rVV10 at a cutoff of 500 eV. The density is summed at the one wave vector (¼, ¼, ¼) of the supercell, which can split degenerate levels a little, and the wave vectors of the band edges are added with no weight. The weighted point alone sets the Fermi level, so the occupations that VASP prints at the others mean nothing, and the edges are found by counting bands. Only differences from the same supercell at rest are used. A single edge's shift is measured from the cell's mean electrostatic potential, and only the gap's is free of that reference.

### The supercells and their phonons

A displaced supercell samples only the phonons whose waves fit it, so it should be wide in every direction. Among the multiples of the cell of its size, the roundest was taken, and a smaller one to show how much the size matters.

| Supercell | Atoms | Rows, in the cell's vectors | Lengths (Å) | Volume (Å³) |
| --- | --- | --- | --- | --- |
| Main | 56 | 0 −1 0; −2 0 0; 0 0 −1 | 11.05, 14.45, 14.63 | 2080 |
| Small | 28 | 1 0 0; 1 1 0; 0 0 1 | 7.22, 11.05, 14.63 | 1040 |

The phonons come from PET-MAD, a potential learned from r²SCAN, which is the one meant here unless another is named, by displacements of 0.02 Å at DFT's lattice. Its atoms were first relaxed, and moved by at most 0.024 Å. The modes are then laid on DFT's own positions. The main supercell has 165 modes besides the translations, all real. Their frequencies in THz are:

```
0.47 0.51 0.83 0.84 0.86 0.91 0.92 0.98 0.99 1.05 1.08 1.09 1.10 1.12 1.18 1.20
1.23 1.26 1.27 1.33 1.35 1.37 1.38 1.39 1.40 1.44 1.44 1.47 1.50 1.50 1.50 1.53
1.58 1.58 1.60 1.63 1.72 1.76 1.78 1.81 1.82 1.87 1.88 1.89 1.89 1.90 1.91 1.93
1.93 1.94 1.94 1.94 1.95 1.97 1.98 1.99 2.02 2.04 2.05 2.06 2.11 2.16 2.16 2.16
2.17 2.19 2.20 2.20 2.20 2.21 2.21 2.22 2.23 2.30 2.30 2.31 2.32 2.33 2.35 2.37
2.37 2.42 2.43 2.45 2.46 2.46 2.51 2.52 2.67 2.67 2.67 2.68 2.76 2.78 2.79 2.83
2.84 2.85 2.85 2.86 2.89 2.97 2.98 3.18 3.18 3.19 3.20 3.20 3.22 3.22 3.23 3.23
3.30 3.32 3.33 3.34 3.37 3.65 3.68 4.43 4.63 4.74 4.77 4.78 4.84 4.85 4.85 4.86
4.88 4.91 4.96 4.97 4.97 5.02 5.04 5.05 5.06 5.08 5.12 5.21 5.35 5.50 5.52 5.61
5.62 5.82 5.82 5.93 6.04 6.16 6.22 6.25 6.32 6.79 6.83 6.96 6.99 7.03 7.10 7.22
7.23 7.43 7.45 7.76 8.19
```

A mode of angular frequency ω has the mean square amplitude σ² = (ħ/2ω) coth(ħω/2kT), in coordinates weighted by the square root of the mass. Summed over the modes, that gives each element's root mean square displacement along one axis, in pm:

| T (K) | Mg | Te | I |
| --- | --- | --- | --- |
| 0 | 6.6 | 4.0 | 4.6 |
| 75 | 8.0 | 6.1 | 7.0 |
| 150 | 10.0 | 8.3 | 9.6 |
| 300 | 13.7 | 11.6 | 13.5 |
| 600 | 19.1 | 16.4 | 19.0 |

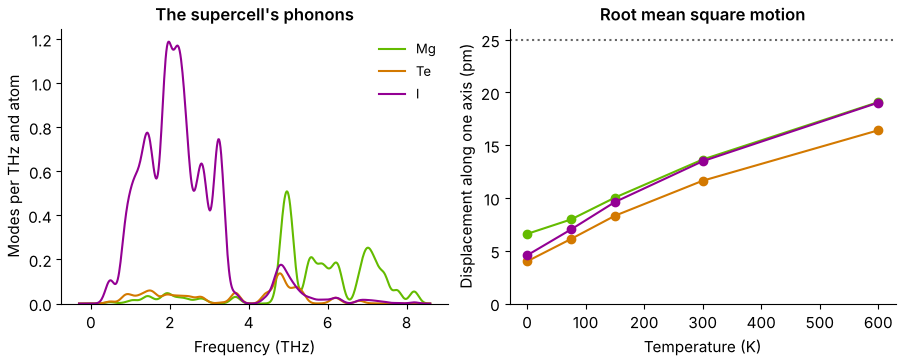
The phonons from which the supercell of 56 atoms is displaced, divided among the elements by their shares of each mode's kinetic energy (left), and each element's harmonic motion (right). Temperatures at which any element passes the dotted line aren't used.

Harmonic motion is taken as a guide only up to 25 pm, and the supercells are displaced as at 0, 300 and 600 K.

### The main supercell, of 56 atoms

At rest its 328 electrons fill 164 bands. VASP's settings, its cycles and its levels round the gap were:

```
ENCUT = 500
EDIFF = 1.68e-05
NBANDS = 215
ISMEAR = 0
SIGMA = 0.02
METAGGA = R2SCAN
LUSE_VDW = True
BPARAM = 11.95
CPARAM = 0.0093
ISYM = -1
```

```
       N       E                     dE             d eps       ncg     rms          rms(c)
DAV:   1    -0.116970432538E+04   -0.11697E+04   -0.12076E+01  1410   0.741E+00    0.780E+00
DAV:   2    -0.116929840766E+04    0.40592E+00   -0.12813E+00  1440   0.216E+00    0.995E+00
DAV:   3    -0.116930211567E+04   -0.37080E-02   -0.14614E-01  1635   0.576E-01    0.805E+00
DAV:   4    -0.116925089223E+04    0.51223E-01   -0.95962E-02  1470   0.582E-01    0.296E+00
DAV:   5    -0.116925213091E+04   -0.12387E-02   -0.43804E-02  1605   0.311E-01    0.109E+00
DAV:   6    -0.116925176949E+04    0.36142E-03   -0.19529E-03  1635   0.763E-02    0.842E-01
DAV:   7    -0.116925134486E+04    0.42463E-03   -0.10026E-03  1620   0.587E-02    0.455E-01
DAV:   8    -0.116925136069E+04   -0.15826E-04   -0.13943E-03  1575   0.623E-02    0.217E-01
DAV:   9    -0.116925132876E+04    0.31930E-04   -0.27751E-04  1470   0.338E-02    0.152E-01
DAV:  10    -0.116925133415E+04   -0.53904E-05   -0.56906E-05  1335   0.111E-02    0.106E-01
DAV:  11    -0.116925133601E+04   -0.18573E-05   -0.82300E-06   825   0.619E-03    0.542E-02
DAV:  12    -0.116925133556E+04    0.44833E-06   -0.70401E-06   885   0.480E-03
   1 F= -.11692513E+04 E0= -.11692513E+04  d E =-.271647E-17
```

```
 k-point     2 :       0.0000    0.0000    0.0000
  band No.  band energies     occupation
    159       1.9590      2.00000
    160       1.9882      2.00000
    161       1.9911      2.00000
    162       2.0198      2.00000
    163       2.0603      2.00000
    164       2.1241      2.00000
    165       4.2664      0.00000
    166       4.3035      0.00000
    167       4.3274      0.00000
    168       4.3486      0.00000
    169       4.3916      0.00000
    170       4.4536      0.00000
 k-point     3 :       0.2500   -0.5000    0.2500
  band No.  band energies     occupation
    159       1.8987      2.00000
    160       1.9240      2.00000
    161       1.9497      2.00000
    162       2.0262      2.00000
    163       2.0440      2.00000
    164       2.0694      2.00000
    165       4.2120      0.00000
    166       4.2825      0.00000
    167       4.3059      0.00000
    168       4.3066      0.00000
    169       4.4806      0.00000
    170       4.4920      0.00000
```
The first 10 valence levels, from the gap outwards: 2.1241 2.0603 2.0198 1.9911 1.9882 1.9590 1.9246 1.9153 1.9107 1.8756

In the supercell's zone the valence edge lies at Γ, and the conduction edge at (0.25, −0.5, 0.25). The gap at rest is 4.2120 − 2.1241 = 2.0879 eV, the energy is −1169.2513 eV, and the root mean square force 0.010 eV/Å.

Vibrations mix levels that are closer than a phonon's energy, which here reaches 34 meV. So each edge is followed as the mean of a group of levels, cut off at the widest spacing that starts within 35 meV of the edge and ends beyond 35 meV. That is one level for the valence edge, at 2.1241 eV, and one level for the conduction edge, at 4.2120 eV. Their separation at rest is 2.0879 eV, and its change is taken as the gap's shift.

#### Main supercell at 0 K

Pattern 1, forward: 12 cycles, energy −1168.7359 eV, root mean square force 0.169 eV/Å.

```
 k-point     2 :       0.0000    0.0000    0.0000
  band No.  band energies     occupation
    159       1.9691      2.00000
    160       2.0017      2.00000
    161       2.0198      2.00000
    162       2.0656      2.00000
    163       2.0886      2.00000
    164       2.1478      2.00000
    165       4.1435      0.00000
    166       4.2067      0.00000
    167       4.2557      0.00000
    168       4.3329      0.00000
    169       4.3940      0.00000
    170       4.4188      0.00000
 k-point     3 :       0.2500   -0.5000    0.2500
  band No.  band energies     occupation
    159       1.9178      2.00000
    160       1.9502      2.00000
    161       1.9790      2.00000
    162       2.0477      2.00000
    163       2.0750      2.00000
    164       2.1073      2.00000
    165       4.1064      0.00000
    166       4.2033      0.00000
    167       4.2434      0.00000
    168       4.3477      0.00000
    169       4.4128      0.00000
    170       4.4485      0.00000
```
The first 10 valence levels, from the gap outwards: 2.1478 2.0886 2.0656 2.0198 2.0017 1.9691 1.9650 1.9258 1.9063 1.9010

Pattern 1, reversed: 12 cycles, energy −1168.6824 eV, root mean square force 0.198 eV/Å.

```
 k-point     2 :       0.0000    0.0000    0.0000
  band No.  band energies     occupation
    159       1.9745      2.00000
    160       2.0064      2.00000
    161       2.0228      2.00000
    162       2.0422      2.00000
    163       2.0626      2.00000
    164       2.1486      2.00000
    165       4.2494      0.00000
    166       4.2771      0.00000
    167       4.2987      0.00000
    168       4.3571      0.00000
    169       4.4323      0.00000
    170       4.4540      0.00000
 k-point     3 :       0.2500   -0.5000    0.2500
  band No.  band energies     occupation
    159       1.9011      2.00000
    160       1.9413      2.00000
    161       1.9676      2.00000
    162       2.0405      2.00000
    163       2.0595      2.00000
    164       2.0862      2.00000
    165       4.1795      0.00000
    166       4.2620      0.00000
    167       4.3204      0.00000
    168       4.3655      0.00000
    169       4.4651      0.00000
    170       4.5008      0.00000
```
The first 10 valence levels, from the gap outwards: 2.1486 2.0626 2.0422 2.0228 2.0064 1.9745 1.9580 1.9232 1.8924 1.8495

Pattern 2, forward: 12 cycles, energy −1168.7053 eV, root mean square force 0.181 eV/Å.

```
 k-point     2 :       0.0000    0.0000    0.0000
  band No.  band energies     occupation
    159       1.9802      2.00000
    160       1.9848      2.00000
    161       2.0184      2.00000
    162       2.0609      2.00000
    163       2.0938      2.00000
    164       2.1582      2.00000
    165       4.1192      0.00000
    166       4.2207      0.00000
    167       4.2693      0.00000
    168       4.3213      0.00000
    169       4.3679      0.00000
    170       4.4205      0.00000
 k-point     3 :       0.2500   -0.5000    0.2500
  band No.  band energies     occupation
    159       1.9195      2.00000
    160       1.9368      2.00000
    161       1.9894      2.00000
    162       2.0316      2.00000
    163       2.0728      2.00000
    164       2.1155      2.00000
    165       4.0666      0.00000
    166       4.2009      0.00000
    167       4.2516      0.00000
    168       4.2845      0.00000
    169       4.4165      0.00000
    170       4.4732      0.00000
```
The first 10 valence levels, from the gap outwards: 2.1582 2.0938 2.0609 2.0184 1.9848 1.9802 1.9587 1.9401 1.8897 1.8849

Pattern 2, reversed: 12 cycles, energy −1168.7259 eV, root mean square force 0.181 eV/Å.

```
 k-point     2 :       0.0000    0.0000    0.0000
  band No.  band energies     occupation
    159       1.9660      2.00000
    160       1.9962      2.00000
    161       2.0245      2.00000
    162       2.0393      2.00000
    163       2.0852      2.00000
    164       2.1572      2.00000
    165       4.2286      0.00000
    166       4.2751      0.00000
    167       4.3533      0.00000
    168       4.4137      0.00000
    169       4.4219      0.00000
    170       4.4868      0.00000
 k-point     3 :       0.2500   -0.5000    0.2500
  band No.  band energies     occupation
    159       1.9007      2.00000
    160       1.9341      2.00000
    161       1.9916      2.00000
    162       2.0313      2.00000
    163       2.0615      2.00000
    164       2.1119      2.00000
    165       4.2233      0.00000
    166       4.2757      0.00000
    167       4.3088      0.00000
    168       4.3917      0.00000
    169       4.4917      0.00000
    170       4.5341      0.00000
```
The first 10 valence levels, from the gap outwards: 2.1572 2.0852 2.0393 2.0245 1.9962 1.9660 1.9326 1.9079 1.8878 1.8657

Pattern 3, forward: 12 cycles, energy −1168.6816 eV, root mean square force 0.192 eV/Å.

```
 k-point     2 :       0.0000    0.0000    0.0000
  band No.  band energies     occupation
    159       1.9840      2.00000
    160       2.0110      2.00000
    161       2.0367      2.00000
    162       2.0730      2.00000
    163       2.0955      2.00000
    164       2.1529      2.00000
    165       4.1933      0.00000
    166       4.2205      0.00000
    167       4.2454      0.00000
    168       4.2742      0.00000
    169       4.3308      0.00000
    170       4.3352      0.00000
 k-point     3 :       0.2500   -0.5000    0.2500
  band No.  band energies     occupation
    159       1.9321      2.00000
    160       1.9482      2.00000
    161       1.9897      2.00000
    162       2.0428      2.00000
    163       2.0816      2.00000
    164       2.1087      2.00000
    165       4.1167      0.00000
    166       4.1874      0.00000
    167       4.2193      0.00000
    168       4.2684      0.00000
    169       4.3854      0.00000
    170       4.4407      0.00000
```
The first 10 valence levels, from the gap outwards: 2.1529 2.0955 2.0730 2.0367 2.0110 1.9840 1.9346 1.9226 1.8916 1.8732

Pattern 3, reversed: 12 cycles, energy −1168.7430 eV, root mean square force 0.181 eV/Å.

```
 k-point     2 :       0.0000    0.0000    0.0000
  band No.  band energies     occupation
    159       1.9829      2.00000
    160       1.9917      2.00000
    161       2.0245      2.00000
    162       2.0480      2.00000
    163       2.0792      2.00000
    164       2.1396      2.00000
    165       4.2585      0.00000
    166       4.3201      0.00000
    167       4.3431      0.00000
    168       4.4073      0.00000
    169       4.4561      0.00000
    170       4.4955      0.00000
 k-point     3 :       0.2500   -0.5000    0.2500
  band No.  band energies     occupation
    159       1.9178      2.00000
    160       1.9459      2.00000
    161       1.9706      2.00000
    162       2.0463      2.00000
    163       2.0622      2.00000
    164       2.0875      2.00000
    165       4.2176      0.00000
    166       4.2845      0.00000
    167       4.3515      0.00000
    168       4.3998      0.00000
    169       4.5150      0.00000
    170       4.5618      0.00000
```
The first 10 valence levels, from the gap outwards: 2.1396 2.0792 2.0480 2.0245 1.9917 1.9829 1.9608 1.9211 1.8944 1.8787

| Pattern | Separation, forward (eV) | Reversed (eV) | Their mean (eV) | Less that at rest (meV) | Valence edge's shift (meV) | Conduction edge's shift (meV) |
| --- | --- | --- | --- | --- | --- | --- |
| 1 | 1.9586 | 2.0309 | 1.9947 | −93.2 | +24.1 | −69.0 |
| 2 | 1.9084 | 2.0661 | 1.9873 | −100.6 | +33.6 | −67.1 |
| 3 | 1.9638 | 2.0780 | 2.0209 | −67.0 | +22.2 | −44.9 |

The mean shift of the gap is −86.9 meV, with a standard error of 10.2 meV over the 3 patterns.

#### Main supercell at 300 K

Pattern 1, forward: 12 cycles, energy −1167.0650 eV, root mean square force 0.311 eV/Å.

```
 k-point     2 :       0.0000    0.0000    0.0000
  band No.  band energies     occupation
    159       2.0326      2.00000
    160       2.0833      2.00000
    161       2.1076      2.00000
    162       2.1541      2.00000
    163       2.1595      2.00000
    164       2.2270      2.00000
    165       3.9213      0.00000
    166       4.1036      0.00000
    167       4.1698      0.00000
    168       4.2422      0.00000
    169       4.3343      0.00000
    170       4.3970      0.00000
 k-point     3 :       0.2500   -0.5000    0.2500
  band No.  band energies     occupation
    159       1.9896      2.00000
    160       2.0166      2.00000
    161       2.0677      2.00000
    162       2.1311      2.00000
    163       2.1709      2.00000
    164       2.1999      2.00000
    165       3.9162      0.00000
    166       4.0762      0.00000
    167       4.1810      0.00000
    168       4.2772      0.00000
    169       4.3394      0.00000
    170       4.4448      0.00000
```
The first 10 valence levels, from the gap outwards: 2.2270 2.1595 2.1541 2.1076 2.0833 2.0326 2.0075 1.9903 1.9484 1.9166

Pattern 1, reversed: 12 cycles, energy −1166.8722 eV, root mean square force 0.379 eV/Å.

```
 k-point     2 :       0.0000    0.0000    0.0000
  band No.  band energies     occupation
    159       2.0361      2.00000
    160       2.1029      2.00000
    161       2.1117      2.00000
    162       2.1523      2.00000
    163       2.1882      2.00000
    164       2.2133      2.00000
    165       4.1327      0.00000
    166       4.1475      0.00000
    167       4.2246      0.00000
    168       4.3504      0.00000
    169       4.3779      0.00000
    170       4.4607      0.00000
 k-point     3 :       0.2500   -0.5000    0.2500
  band No.  band energies     occupation
    159       1.9881      2.00000
    160       2.0201      2.00000
    161       2.0464      2.00000
    162       2.1363      2.00000
    163       2.1692      2.00000
    164       2.1872      2.00000
    165       4.0719      0.00000
    166       4.1639      0.00000
    167       4.2865      0.00000
    168       4.3452      0.00000
    169       4.4124      0.00000
    170       4.4581      0.00000
```
The first 10 valence levels, from the gap outwards: 2.2133 2.1882 2.1523 2.1117 2.1029 2.0361 2.0136 1.9664 1.9227 1.8963

Pattern 2, forward: 12 cycles, energy −1166.9760 eV, root mean square force 0.343 eV/Å.

```
 k-point     2 :       0.0000    0.0000    0.0000
  band No.  band energies     occupation
    159       2.0198      2.00000
    160       2.0400      2.00000
    161       2.1009      2.00000
    162       2.1400      2.00000
    163       2.1712      2.00000
    164       2.2422      2.00000
    165       3.8795      0.00000
    166       4.1088      0.00000
    167       4.2031      0.00000
    168       4.2318      0.00000
    169       4.3067      0.00000
    170       4.4233      0.00000
 k-point     3 :       0.2500   -0.5000    0.2500
  band No.  band energies     occupation
    159       1.9822      2.00000
    160       2.0077      2.00000
    161       2.0556      2.00000
    162       2.0867      2.00000
    163       2.1380      2.00000
    164       2.2004      2.00000
    165       3.8401      0.00000
    166       4.0952      0.00000
    167       4.2059      0.00000
    168       4.2426      0.00000
    169       4.2926      0.00000
    170       4.4374      0.00000
```
The first 10 valence levels, from the gap outwards: 2.2422 2.1712 2.1400 2.1009 2.0400 2.0198 1.9823 1.9754 1.9443 1.9141

Pattern 2, reversed: 12 cycles, energy −1167.0268 eV, root mean square force 0.339 eV/Å.

```
 k-point     2 :       0.0000    0.0000    0.0000
  band No.  band energies     occupation
    159       2.0030      2.00000
    160       2.0592      2.00000
    161       2.1223      2.00000
    162       2.1368      2.00000
    163       2.1749      2.00000
    164       2.2483      2.00000
    165       4.1217      0.00000
    166       4.2210      0.00000
    167       4.3572      0.00000
    168       4.3948      0.00000
    169       4.4361      0.00000
    170       4.4945      0.00000
 k-point     3 :       0.2500   -0.5000    0.2500
  band No.  band energies     occupation
    159       1.9578      2.00000
    160       2.0341      2.00000
    161       2.0692      2.00000
    162       2.0969      2.00000
    163       2.1536      2.00000
    164       2.2282      2.00000
    165       4.1653      0.00000
    166       4.2034      0.00000
    167       4.3076      0.00000
    168       4.4080      0.00000
    169       4.4785      0.00000
    170       4.5102      0.00000
```
The first 10 valence levels, from the gap outwards: 2.2483 2.1749 2.1368 2.1223 2.0592 2.0030 1.9900 1.9671 1.9184 1.8721

Pattern 3, forward: 12 cycles, energy −1166.7979 eV, root mean square force 0.375 eV/Å.

```
 k-point     2 :       0.0000    0.0000    0.0000
  band No.  band energies     occupation
    159       2.0668      2.00000
    160       2.0690      2.00000
    161       2.1079      2.00000
    162       2.1986      2.00000
    163       2.2245      2.00000
    164       2.2694      2.00000
    165       4.0352      0.00000
    166       4.0685      0.00000
    167       4.1016      0.00000
    168       4.1645      0.00000
    169       4.2330      0.00000
    170       4.3178      0.00000
 k-point     3 :       0.2500   -0.5000    0.2500
  band No.  band energies     occupation
    159       2.0147      2.00000
    160       2.0433      2.00000
    161       2.0803      2.00000
    162       2.1468      2.00000
    163       2.2093      2.00000
    164       2.2342      2.00000
    165       3.9659      0.00000
    166       4.0322      0.00000
    167       4.0773      0.00000
    168       4.1538      0.00000
    169       4.3075      0.00000
    170       4.3527      0.00000
```
The first 10 valence levels, from the gap outwards: 2.2694 2.2245 2.1986 2.1079 2.0690 2.0668 2.0032 1.9782 1.9606 1.9240

Pattern 3, reversed: 12 cycles, energy −1167.1589 eV, root mean square force 0.320 eV/Å.

```
 k-point     2 :       0.0000    0.0000    0.0000
  band No.  band energies     occupation
    159       2.0483      2.00000
    160       2.0667      2.00000
    161       2.1110      2.00000
    162       2.1370      2.00000
    163       2.2079      2.00000
    164       2.2213      2.00000
    165       4.1333      0.00000
    166       4.1995      0.00000
    167       4.3905      0.00000
    168       4.4391      0.00000
    169       4.4582      0.00000
    170       4.5257      0.00000
 k-point     3 :       0.2500   -0.5000    0.2500
  band No.  band energies     occupation
    159       2.0125      2.00000
    160       2.0238      2.00000
    161       2.0993      2.00000
    162       2.1218      2.00000
    163       2.1552      2.00000
    164       2.1924      2.00000
    165       4.1059      0.00000
    166       4.1661      0.00000
    167       4.4186      0.00000
    168       4.4557      0.00000
    169       4.5434      0.00000
    170       4.5774      0.00000
```
The first 10 valence levels, from the gap outwards: 2.2213 2.2079 2.1370 2.1110 2.0667 2.0483 2.0178 2.0007 1.9412 1.8908

| Pattern | Separation, forward (eV) | Reversed (eV) | Their mean (eV) | Less that at rest (meV) | Valence edge's shift (meV) | Conduction edge's shift (meV) |
| --- | --- | --- | --- | --- | --- | --- |
| 1 | 1.6892 | 1.8586 | 1.7739 | −314.0 | +96.0 | −217.9 |
| 2 | 1.5979 | 1.9170 | 1.7575 | −330.4 | +121.2 | −209.3 |
| 3 | 1.6965 | 1.8846 | 1.7906 | −297.3 | +121.3 | −176.1 |

The mean shift of the gap is −313.9 meV, with a standard error of 9.6 meV over the 3 patterns.

#### Main supercell at 600 K

Pattern 1, forward: 12 cycles, energy −1164.8818 eV, root mean square force 0.457 eV/Å.

```
 k-point     2 :       0.0000    0.0000    0.0000
  band No.  band energies     occupation
    159       2.1070      2.00000
    160       2.1821      2.00000
    161       2.2135      2.00000
    162       2.2385      2.00000
    163       2.2675      2.00000
    164       2.3258      2.00000
    165       3.7691      0.00000
    166       4.0087      0.00000
    167       4.0939      0.00000
    168       4.1509      0.00000
    169       4.2461      0.00000
    170       4.3923      0.00000
 k-point     3 :       0.2500   -0.5000    0.2500
  band No.  band energies     occupation
    159       2.0805      2.00000
    160       2.0958      2.00000
    161       2.1754      2.00000
    162       2.2279      2.00000
    163       2.2820      2.00000
    164       2.3040      2.00000
    165       3.7724      0.00000
    166       3.9724      0.00000
    167       4.1189      0.00000
    168       4.1807      0.00000
    169       4.2583      0.00000
    170       4.4761      0.00000
```
The first 10 valence levels, from the gap outwards: 2.3258 2.2675 2.2385 2.2135 2.1821 2.1070 2.0708 2.0433 2.0173 1.9954

Pattern 1, reversed: 12 cycles, energy −1164.4249 eV, root mean square force 0.584 eV/Å.

```
 k-point     2 :       0.0000    0.0000    0.0000
  band No.  band energies     occupation
    159       2.1192      2.00000
    160       2.1661      2.00000
    161       2.2405      2.00000
    162       2.2663      2.00000
    163       2.2819      2.00000
    164       2.3696      2.00000
    165       4.0257      0.00000
    166       4.0424      0.00000
    167       4.1642      0.00000
    168       4.3288      0.00000
    169       4.3705      0.00000
    170       4.4188      0.00000
 k-point     3 :       0.2500   -0.5000    0.2500
  band No.  band energies     occupation
    159       2.0684      2.00000
    160       2.1137      2.00000
    161       2.1538      2.00000
    162       2.2492      2.00000
    163       2.2644      2.00000
    164       2.3717      2.00000
    165       3.9727      0.00000
    166       4.0785      0.00000
    167       4.2452      0.00000
    168       4.2927      0.00000
    169       4.3849      0.00000
    170       4.4456      0.00000
```
The first 10 valence levels, from the gap outwards: 2.3696 2.2819 2.2663 2.2405 2.1661 2.1192 2.0640 2.0422 1.9905 1.9573

Pattern 2, forward: 12 cycles, energy −1164.6766 eV, root mean square force 0.534 eV/Å.

```
 k-point     2 :       0.0000    0.0000    0.0000
  band No.  band energies     occupation
    159       2.0902      2.00000
    160       2.0966      2.00000
    161       2.1947      2.00000
    162       2.2196      2.00000
    163       2.2573      2.00000
    164       2.3328      1.99999
    165       3.7131      0.00000
    166       4.0017      0.00000
    167       4.0972      0.00000
    168       4.1647      0.00000
    169       4.2781      0.00000
    170       4.4205      0.00000
 k-point     3 :       0.2500   -0.5000    0.2500
  band No.  band energies     occupation
    159       2.0569      2.00000
    160       2.1080      2.00000
    161       2.1389      2.00000
    162       2.1783      2.00000
    163       2.2124      2.00000
    164       2.2912      2.00000
    165       3.6795      0.00000
    166       3.9880      0.00000
    167       4.1068      0.00000
    168       4.2001      0.00000
    169       4.2548      0.00000
    170       4.4178      0.00000
```
The first 10 valence levels, from the gap outwards: 2.3328 2.2573 2.2196 2.1947 2.0966 2.0902 2.0633 2.0186 2.0105 1.9805

Pattern 2, reversed: 12 cycles, energy −1164.8027 eV, root mean square force 0.511 eV/Å.

```
 k-point     2 :       0.0000    0.0000    0.0000
  band No.  band energies     occupation
    159       2.0820      2.00000
    160       2.1406      2.00000
    161       2.2226      2.00000
    162       2.2550      2.00000
    163       2.2978      2.00000
    164       2.3528      2.00000
    165       4.0295      0.00000
    166       4.1808      0.00000
    167       4.3401      0.00000
    168       4.3785      0.00000
    169       4.4142      0.00000
    170       4.4939      0.00000
 k-point     3 :       0.2500   -0.5000    0.2500
  band No.  band energies     occupation
    159       2.0404      2.00000
    160       2.1507      2.00000
    161       2.1766      2.00000
    162       2.1909      2.00000
    163       2.2667      2.00000
    164       2.3488      2.00000
    165       4.0622      0.00000
    166       4.1684      0.00000
    167       4.2914      0.00000
    168       4.4067      0.00000
    169       4.4624      0.00000
    170       4.4972      0.00000
```
The first 10 valence levels, from the gap outwards: 2.3528 2.2978 2.2550 2.2226 2.1406 2.0820 2.0551 2.0313 1.9607 1.9437

Pattern 3, forward: 12 cycles, energy −1164.2651 eV, root mean square force 0.584 eV/Å.

```
 k-point     2 :       0.0000    0.0000    0.0000
  band No.  band energies     occupation
    159       2.1325      2.00000
    160       2.1765      2.00000
    161       2.1926      2.00000
    162       2.2990      2.00000
    163       2.3709      2.00000
    164       2.4018      2.00000
    165       3.8929      0.00000
    166       3.9274      0.00000
    167       3.9681      0.00000
    168       4.0736      0.00000
    169       4.1616      0.00000
    170       4.2443      0.00000
 k-point     3 :       0.2500   -0.5000    0.2500
  band No.  band energies     occupation
    159       2.1115      2.00000
    160       2.1326      2.00000
    161       2.1881      2.00000
    162       2.2639      2.00000
    163       2.3333      2.00000
    164       2.3801      2.00000
    165       3.8328      0.00000
    166       3.9018      0.00000
    167       3.9398      0.00000
    168       4.0641      0.00000
    169       4.1952      0.00000
    170       4.2516      0.00000
```
The first 10 valence levels, from the gap outwards: 2.4018 2.3709 2.2990 2.1926 2.1765 2.1325 2.0975 2.0580 2.0349 1.9752

Pattern 3, reversed: 12 cycles, energy −1165.1309 eV, root mean square force 0.463 eV/Å.

```
 k-point     2 :       0.0000    0.0000    0.0000
  band No.  band energies     occupation
    159       2.1072      2.00000
    160       2.1567      2.00000
    161       2.2348      2.00000
    162       2.2432      2.00000
    163       2.3134      2.00000
    164       2.3535      2.00000
    165       4.0151      0.00000
    166       4.0763      0.00000
    167       4.3924      0.00000
    168       4.4327      0.00000
    169       4.4609      0.00000
    170       4.5690      0.00000
 k-point     3 :       0.2500   -0.5000    0.2500
  band No.  band energies     occupation
    159       2.1025      2.00000
    160       2.1362      2.00000
    161       2.2066      2.00000
    162       2.2443      2.00000
    163       2.2672      2.00000
    164       2.3266      2.00000
    165       3.9978      0.00000
    166       4.0444      0.00000
    167       4.4245      0.00000
    168       4.4671      0.00000
    169       4.5526      0.00000
    170       4.6222      0.00000
```
The first 10 valence levels, from the gap outwards: 2.3535 2.3134 2.2432 2.2348 2.1567 2.1072 2.1035 2.0527 1.9955 1.9843

| Pattern | Separation, forward (eV) | Reversed (eV) | Their mean (eV) | Less that at rest (meV) | Valence edge's shift (meV) | Conduction edge's shift (meV) |
| --- | --- | --- | --- | --- | --- | --- |
| 1 | 1.4466 | 1.6031 | 1.5249 | −563.0 | +223.6 | −339.4 |
| 2 | 1.3467 | 1.7094 | 1.5280 | −559.8 | +218.7 | −341.1 |
| 3 | 1.4310 | 1.6443 | 1.5376 | −550.2 | +253.6 | −296.7 |

The mean shift of the gap is −557.7 meV, with a standard error of 3.8 meV over the 3 patterns.

### The small supercell, of 28 atoms

At rest its 164 electrons fill 82 bands. VASP's settings, its cycles and its levels round the gap were:

```
ENCUT = 500
EDIFF = 8.4e-06
NBANDS = 108
ISMEAR = 0
SIGMA = 0.02
METAGGA = R2SCAN
LUSE_VDW = True
BPARAM = 11.95
CPARAM = 0.0093
ISYM = -1
```

```
       N       E                     dE             d eps       ncg     rms          rms(c)
DAV:   1    -0.584873023124E+03   -0.58487E+03   -0.62128E+00   672   0.772E+00    0.542E+00
DAV:   2    -0.584671330597E+03    0.20169E+00   -0.64498E-01   688   0.223E+00    0.670E+00
DAV:   3    -0.584671203175E+03    0.12742E-03   -0.76619E-02   792   0.604E-01    0.523E+00
DAV:   4    -0.584648481792E+03    0.22721E-01   -0.51826E-02   728   0.600E-01    0.158E+00
DAV:   5    -0.584649492951E+03   -0.10112E-02   -0.18700E-02   744   0.297E-01    0.564E-01
DAV:   6    -0.584649315044E+03    0.17791E-03   -0.72886E-04   776   0.704E-02    0.435E-01
DAV:   7    -0.584649146498E+03    0.16855E-03   -0.46743E-04   760   0.584E-02    0.185E-01
DAV:   8    -0.584649164024E+03   -0.17525E-04   -0.51569E-04   736   0.526E-02    0.120E-01
DAV:   9    -0.584649151844E+03    0.12180E-04   -0.76297E-05   712   0.257E-02    0.769E-02
DAV:  10    -0.584649153336E+03   -0.14922E-05   -0.19223E-05   464   0.946E-03    0.429E-02
DAV:  11    -0.584649154365E+03   -0.10287E-05   -0.57434E-06   384   0.696E-03    0.161E-02
DAV:  12    -0.584649154743E+03   -0.37766E-06   -0.31198E-06   384   0.441E-03
   1 F= -.58464915E+03 E0= -.58464915E+03  d E =-.148814E-26
```

```
 k-point     2 :       0.0000    0.0000    0.0000
  band No.  band energies     occupation
     77       1.9110      2.00000
     78       1.9564      2.00000
     79       1.9870      2.00000
     80       2.0148      2.00000
     81       2.0581      2.00000
     82       2.1217      2.00000
     83       4.3007      0.00000
     84       4.3260      0.00000
     85       4.3465      0.00000
     86       4.4618      0.00000
     87       4.5806      0.00000
     88       4.8034      0.00000
 k-point     3 :       0.2500    0.0000   -0.2500
  band No.  band energies     occupation
     77       1.7077      2.00000
     78       1.7912      2.00000
     79       1.8772      2.00000
     80       1.9481      2.00000
     81       2.0229      2.00000
     82       2.0672      2.00000
     83       4.2097      0.00000
     84       4.3035      0.00000
     85       4.4897      0.00000
     86       4.5993      0.00000
     87       4.6517      0.00000
     88       4.6808      0.00000
```

In the supercell's zone the valence edge lies at Γ, and the conduction edge at (0.25, 0, −0.25). The gap at rest is 4.2097 − 2.1217 = 2.0880 eV, the energy is −584.6492 eV, and the root mean square force 0.017 eV/Å.

Vibrations mix levels that are closer than a phonon's energy, which here reaches 34 meV. So each edge is followed as the mean of a group of levels, cut off at the widest spacing that starts within 35 meV of the edge and ends beyond 35 meV. That is one level for the valence edge, at 2.1217 eV, and one level for the conduction edge, at 4.2097 eV. Their separation at rest is 2.0880 eV, and its change is taken as the gap's shift.

#### Small supercell at 300 K

Pattern 1, forward: 12 cycles, energy −583.5049 eV, root mean square force 0.336 eV/Å.

```
 k-point     2 :       0.0000    0.0000    0.0000
  band No.  band energies     occupation
     77       1.8987      2.00000
     78       1.9246      2.00000
     79       2.0275      2.00000
     80       2.0857      2.00000
     81       2.1915      2.00000
     82       2.2819      2.00000
     83       4.0928      0.00000
     84       4.2276      0.00000
     85       4.3467      0.00000
     86       4.5193      0.00000
     87       4.6363      0.00000
     88       4.8264      0.00000
 k-point     3 :       0.2500    0.0000   -0.2500
  band No.  band energies     occupation
     77       1.8278      2.00000
     78       1.8820      2.00000
     79       1.9515      2.00000
     80       2.0310      2.00000
     81       2.0891      2.00000
     82       2.2397      2.00000
     83       4.0455      0.00000
     84       4.2783      0.00000
     85       4.3004      0.00000
     86       4.5554      0.00000
     87       4.6819      0.00000
     88       4.8154      0.00000
```

Pattern 1, reversed: 12 cycles, energy −583.5828 eV, root mean square force 0.323 eV/Å.

```
 k-point     2 :       0.0000    0.0000    0.0000
  band No.  band energies     occupation
     77       1.9053      2.00000
     78       1.9612      2.00000
     79       2.0916      2.00000
     80       2.1023      2.00000
     81       2.1984      2.00000
     82       2.2372      2.00000
     83       4.0190      0.00000
     84       4.2141      0.00000
     85       4.3557      0.00000
     86       4.5597      0.00000
     87       4.7066      0.00000
     88       4.9508      0.00000
 k-point     3 :       0.2500    0.0000   -0.2500
  band No.  band energies     occupation
     77       1.7913      2.00000
     78       1.8860      2.00000
     79       1.9519      2.00000
     80       2.0521      2.00000
     81       2.0779      2.00000
     82       2.1920      2.00000
     83       4.0493      0.00000
     84       4.2071      0.00000
     85       4.5146      0.00000
     86       4.5427      0.00000
     87       4.7084      0.00000
     88       4.9141      0.00000
```

Pattern 2, forward: 12 cycles, energy −583.5308 eV, root mean square force 0.340 eV/Å.

```
 k-point     2 :       0.0000    0.0000    0.0000
  band No.  band energies     occupation
     77       1.9063      2.00000
     78       1.9184      2.00000
     79       2.0516      2.00000
     80       2.1210      2.00000
     81       2.1759      2.00000
     82       2.2291      2.00000
     83       4.0617      0.00000
     84       4.2583      0.00000
     85       4.3837      0.00000
     86       4.5183      0.00000
     87       4.6978      0.00000
     88       4.8900      0.00000
 k-point     3 :       0.2500    0.0000   -0.2500
  band No.  band energies     occupation
     77       1.8230      2.00000
     78       1.8371      2.00000
     79       1.9222      2.00000
     80       2.0536      2.00000
     81       2.1090      2.00000
     82       2.1798      2.00000
     83       4.1094      0.00000
     84       4.2396      0.00000
     85       4.4145      0.00000
     86       4.5852      0.00000
     87       4.7395      0.00000
     88       4.8507      0.00000
```

Pattern 2, reversed: 12 cycles, energy −583.5339 eV, root mean square force 0.324 eV/Å.

```
 k-point     2 :       0.0000    0.0000    0.0000
  band No.  band energies     occupation
     77       1.9353      2.00000
     78       1.9698      2.00000
     79       2.0273      2.00000
     80       2.1204      2.00000
     81       2.1601      2.00000
     82       2.2862      2.00000
     83       4.0798      0.00000
     84       4.2210      0.00000
     85       4.3248      0.00000
     86       4.3791      0.00000
     87       4.6659      0.00000
     88       4.9177      0.00000
 k-point     3 :       0.2500    0.0000   -0.2500
  band No.  band energies     occupation
     77       1.7672      2.00000
     78       1.8779      2.00000
     79       1.9194      2.00000
     80       2.0304      2.00000
     81       2.0771      2.00000
     82       2.2398      2.00000
     83       4.0304      0.00000
     84       4.2627      0.00000
     85       4.3513      0.00000
     86       4.5183      0.00000
     87       4.6438      0.00000
     88       4.8897      0.00000
```

| Pattern | Separation, forward (eV) | Reversed (eV) | Their mean (eV) | Less that at rest (meV) | Valence edge's shift (meV) | Conduction edge's shift (meV) |
| --- | --- | --- | --- | --- | --- | --- |
| 1 | 1.7636 | 1.8121 | 1.7878 | −300.1 | +137.8 | −162.3 |
| 2 | 1.8803 | 1.7442 | 1.8123 | −275.7 | +135.9 | −139.8 |

The mean shift of the gap is −287.9 meV, with a standard error of 12.2 meV over the 2 patterns.

### Wider groups of levels

Displacements also make the edge's levels repel those a little further out. That narrows the gap in the real crystal too, but a supercell holds only a few of those levels, and one that happens to lie close can push far too hard. In a flat band the outermost level is also just that of the site which the displacements favour most. The mean of a wider group, cut off at the widest spacing between 0.15 and 0.35 eV from the edge, has none of these effects among its own levels, real or not, though it keeps those with deeper ones, and may take in other bands that move differently. Its difference from the edge's own shift is counted as an error. In the main supercell the wide groups have 10 and 4 of the valence and conduction levels, whose means lie 2.2999 eV apart at rest. In the small supercell the wide groups have 6 and 2 of the valence and conduction levels, whose means lie 2.2484 eV apart at rest.

| Supercell | T (K) | Pattern | Separation, forward (eV) | Reversed (eV) | Their mean less that at rest (meV) |
| --- | --- | --- | --- | --- | --- |
| Main | 0 | 1 | 2.2261 | 2.2938 | −39.9 |
| Main | 0 | 2 | 2.2039 | 2.3136 | −41.1 |
| Main | 0 | 3 | 2.2004 | 2.3213 | −39.0 |
| Main | 300 | 1 | 2.0500 | 2.1565 | −196.6 |
| Main | 300 | 2 | 2.0429 | 2.2219 | −167.5 |
| Main | 300 | 3 | 1.9771 | 2.2223 | −200.2 |
| Main | 600 | 1 | 1.8650 | 1.9975 | −368.6 |
| Main | 600 | 2 | 1.8672 | 2.0980 | −317.3 |
| Main | 600 | 3 | 1.7607 | 2.0790 | −380.0 |
| Small | 300 | 1 | 2.0936 | 2.0455 | −178.9 |
| Small | 300 | 2 | 2.1075 | 2.0634 | −163.0 |

### The amplitudes against DFT's forces

The displaced supercells also test the amplitudes. DFT's forces F do the work W = −F·u against the displacements u, which for harmonic motion is twice the energy E above rest. So 2E − W/2 is the quadratic part of DFT's energy, which should equal the potential's harmonic energy, and W/2 − E is the quartic part.

| T (K) | Pattern | Potential's harmonic energy (eV) | E, mean of the pair (eV) | W, mean of the pair (eV) | Quadratic part (eV) | Quartic part (eV) |
| --- | --- | --- | --- | --- | --- | --- |
| 0 | 1 | 0.533 | 0.542 | 1.094 | 0.537 | 0.005 |
| 0 | 2 | 0.533 | 0.536 | 1.080 | 0.532 | 0.004 |
| 0 | 3 | 0.533 | 0.539 | 1.085 | 0.535 | 0.004 |
| 300 | 1 | 2.192 | 2.283 | 4.697 | 2.217 | 0.066 |
| 300 | 2 | 2.192 | 2.250 | 4.607 | 2.196 | 0.054 |
| 300 | 3 | 2.192 | 2.273 | 4.650 | 2.221 | 0.052 |
| 600 | 1 | 4.295 | 4.598 | 9.705 | 4.343 | 0.255 |
| 600 | 2 | 4.295 | 4.512 | 9.443 | 4.302 | 0.210 |
| 600 | 3 | 4.295 | 4.553 | 9.510 | 4.352 | 0.201 |

The mean work over twice the potential's mean harmonic energy is r = 1.020 at 0 K, r = 1.061 at 300 K and r = 1.112 at 600 K. A ratio above 1, from either part, means that DFT's own amplitudes would be smaller. Their squares, and with them the shift, go as 1/√r at 0 K and nearer to 1/r when warm.

### Polar waves longer than the supercell

A periodic supercell holds no wave longer than itself, and so misses the long-range field of those longitudinal optical phonons, which binds a free electron and a free hole. That part is added by Fröhlich's model, to lowest order, over a sphere of wave vectors with the volume of the supercell's zone. Its radius is q = (6π²/2080)^(1/3) = 0.3053 Å⁻¹. A phonon of energy ħω and strength s moves an edge of mass m into the gap by s (e²k/π) [(n + 1) arctan(q/k) + (n/2) ln|(q − k)/(q + k)|], where k = √(2mω/ħ), n is its Bose occupation and e² = 14.400 eV Å. The second term, for absorption, works against the first, so this part need not grow on warming. Its singularity at q = k is rounded off over a tenth of k.

The phonons and strengths are the poles of the inverse of the direction-averaged permittivity, from this structure's Born charges, modes at Γ and electronic permittivity, ε∞ = 5.013. Those three are taken from the calculation of the permittivity and Born charges, by perturbation theory and finite displacements. The strengths add up to 0.0868, which is 1/ε∞ less the inverse of the static permittivity. The bands' curvatures are second differences of VASP's r²SCAN levels in the relaxed structure, at each edge and 0.05 Å⁻¹ to either side of it:

| Inverse mass (1/mₑ) | Along x | Along y | Along z |
| --- | --- | --- | --- |
| Holes | 0.724 | 0.934 | 0.210 |
| Electrons | 0.163 | 0.551 | 0.115 |

The masses are the inverses of these. The formula is averaged over 400 directions d, along each of which the inverse mass is the sum of d²/m over x, y and z.

| Phonon (meV) | Strength s | Hole at 0 K (meV) | Electron at 0 K (meV) | Hole at 300 K (meV) | Electron at 300 K (meV) | Hole at 600 K (meV) | Electron at 600 K (meV) |
| --- | --- | --- | --- | --- | --- | --- | --- |
| 4.45 | 0.0002 | 0.1 | 0.1 | 0.4 | 0.6 | 0.8 | 1.1 |
| 4.52 | 0.0002 | 0.0 | 0.1 | 0.3 | 0.4 | 0.5 | 0.7 |
| 5.00 | 0.0005 | 0.2 | 0.2 | 0.8 | 1.1 | 1.5 | 2.0 |
| 5.51 | 0.0005 | 0.2 | 0.3 | 0.8 | 1.1 | 1.5 | 2.0 |
| 6.70 | 0.0003 | 0.1 | 0.1 | 0.4 | 0.5 | 0.7 | 1.0 |
| 8.48 | 0.0003 | 0.1 | 0.2 | 0.4 | 0.5 | 0.7 | 0.8 |
| 9.32 | 0.0002 | 0.1 | 0.1 | 0.3 | 0.3 | 0.4 | 0.6 |
| 11.06 | 0.0014 | 0.6 | 0.9 | 1.6 | 2.0 | 2.8 | 3.4 |
| 11.10 | 0.0012 | 0.5 | 0.7 | 1.3 | 1.6 | 2.2 | 2.7 |
| 11.50 | 0.0002 | 0.1 | 0.1 | 0.2 | 0.2 | 0.3 | 0.4 |
| 12.01 | 0.0027 | 1.2 | 1.7 | 2.9 | 3.6 | 4.9 | 5.9 |
| 13.43 | 0.0003 | 0.1 | 0.2 | 0.3 | 0.4 | 0.5 | 0.6 |
| 15.64 | 0.0089 | 4.5 | 6.1 | 8.6 | 10.4 | 14.2 | 16.1 |
| 20.00 | 0.0008 | 0.4 | 0.6 | 0.7 | 0.8 | 1.1 | 1.2 |
| 21.05 | 0.0004 | 0.2 | 0.3 | 0.4 | 0.4 | 0.6 | 0.6 |
| 23.60 | 0.0044 | 2.6 | 3.4 | 3.8 | 4.4 | 5.7 | 5.9 |
| 23.89 | 0.0050 | 2.9 | 4.0 | 4.3 | 5.0 | 6.4 | 6.7 |
| 24.81 | 0.0084 | 5.0 | 6.7 | 7.2 | 8.3 | 10.6 | 10.9 |
| 25.15 | 0.0005 | 0.3 | 0.4 | 0.5 | 0.5 | 0.7 | 0.7 |
| 26.16 | 0.0272 | 16.7 | 22.2 | 23.1 | 26.6 | 33.7 | 34.0 |
| 28.34 | 0.0055 | 3.5 | 4.6 | 4.6 | 5.3 | 6.6 | 6.5 |
| 28.77 | 0.0057 | 3.6 | 4.8 | 4.8 | 5.5 | 6.8 | 6.7 |
| 28.87 | 0.0004 | 0.2 | 0.3 | 0.3 | 0.4 | 0.4 | 0.4 |
| 34.67 | 0.0117 | 7.9 | 10.3 | 9.6 | 10.9 | 12.9 | 12.0 |
| Sum | 0.0868 | 51.3 | 68.5 | 77.3 | 90.7 | 116.7 | 122.8 |

Both edges move into the gap, so its shift is minus their sum. A band isn't parabolic over the whole sphere, so the sum is repeated with every mass halved and doubled, and the larger change is its error bar.

| T (K) | Shift of the gap (meV) | With the masses halved | Doubled | Error bar |
| --- | --- | --- | --- | --- |
| 0 | −119.8 | −93.6 | −147.8 | 28.0 |
| 300 | −168.0 | −142.3 | −172.2 | 25.7 |
| 600 | −239.4 | −216.2 | −203.5 | 36.0 |

Fröhlich's coupling constant, the sum of s e²k/2ħω averaged over directions, is 2.84 for holes and 4.38 for electrons with these masses. The carriers' calculation uses its own bands' thermally averaged masses and one effective phonon, so its constants differ.

### Thermal expansion

The supercells keep the static lattice. In the calculation of compression and biaxial strain, VASP's relaxations under pressure changed this polymorph's gap by dE/d ln V = 0.80 eV. The calculation of thermal expansion and heat capacity works to first order in the phonons' Grüneisen tensors, in the structure search's learned potential, which isn't PET-MAD. It gave the volume's expansion coefficient, in 10⁻⁶/K, as 70.1 at 100 K, 78.0 at 200 K, 79.9 at 300 K, 80.6 at 400 K and 81.1 at 600 K. That is joined by straight lines from zero at 0 K and integrated. This leaves out the expansion by zero-point motion, and takes the cell to swell in the shape in which it shrinks under pressure.

| T (K) | ΔV/V | Shift of the gap (meV) |
| --- | --- | --- |
| 300 | 0.01880 | 0.80 eV × 0.01880 = +15.0 |
| 600 | 0.04300 | 0.80 eV × 0.04300 = +34.3 |

### Error bars and the sum

The sampling error is the standard error over the patterns. The error from the choice of levels is the difference from the wide groups' mean shifts, of −40.0 meV at 0 K, −188.1 meV at 300 K and −355.3 meV at 600 K. The error from the size is the difference between the two supercells' wide groups at 300 K, |−188.1 − (−171.0)| = 17.2 meV, or that difference's standard error of 13.0 meV if it is more. It includes the smaller supercell's sampling noise and its coarser sum over the electrons' wave vectors, and tests no direction in which the two are equally long. At another temperature it is multiplied by the ratio of the wide groups' shifts, capped at 2. The error from the amplitudes is the shift times |1/√r − 1| at 0 K, and times |1/r − 1| above.

| T (K) | Sampling (meV) | Choice of levels (meV) | Supercell's size, by the wider groups (meV) | Amplitudes (meV) | In quadrature (meV) | DFT's restoring work over the harmonic one |
| --- | --- | --- | --- | --- | --- | --- |
| 0 | 10.2 | 46.9 | 3.6 | 0.9 | 48.2 | 1.02 |
| 300 | 9.6 | 125.8 | 17.2 | 18.1 | 128.6 | 1.06 |
| 600 | 3.8 | 202.4 | 32.4 | 56.1 | 212.6 | 1.11 |

The parts add up as follows, and their bars in quadrature.

| T (K) | In the supercell (meV) | By longer polar waves (meV) | By expansion (meV) | In all (meV) |
| --- | --- | --- | --- | --- |
| 0 | −87 ± 48 | −120 ± 28 | 0 | −207 ± 56 |
| 300 | −314 ± 129 | −168 ± 26 | +15 | −467 ± 131 |
| 600 | −558 ± 213 | −239 ± 36 | +34 | −763 ± 216 |

Between 300 and 600 K the slope is (−763 − (−467))/300 = −0.987 meV/K. The patterns' own slopes in the supercell are −0.830, −0.765 and −0.843 meV/K, with a standard error of 0.024. The errors from the levels, the size and the amplitudes change between those temperatures by 0.255, 0.051 and 0.127 meV/K, and all four in quadrature give ±0.291 meV/K.

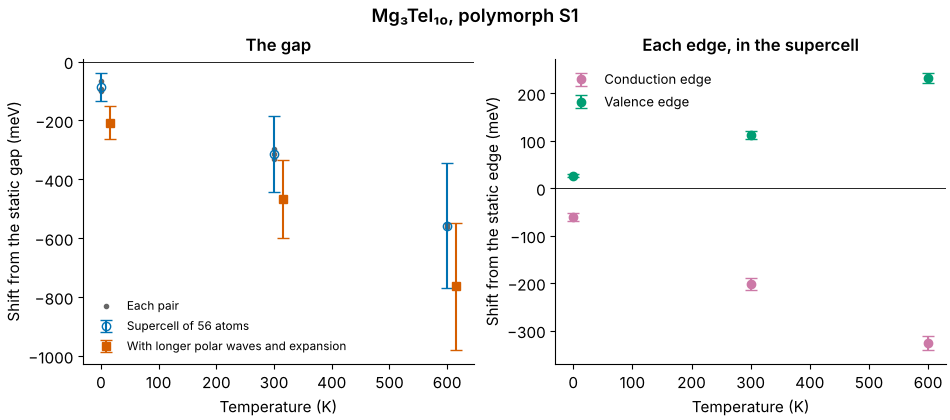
The gap's shift from its value with the atoms at rest, with its error bars (left), and each edge's shift in the main supercell, with its standard error (right). Points of one temperature are set a little apart.

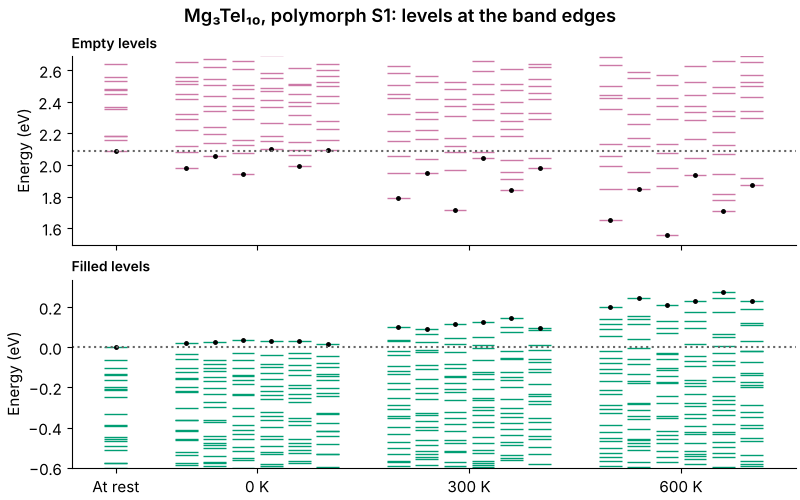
The levels at each band edge's wave vector in the main supercell, at rest and in each displaced arrangement that is used, measured from the highest filled level at rest. Black dots are the means that stand for the edges, and the dotted lines are those at rest.

### Limits

No bar covers the functional's error in the coupling, or the error of the expansion's part. Self-trapping and spin–orbit coupling are left out. Each edge is followed at one wave vector, and another may pass it.

With spin–orbit coupling this polymorph's edges, and their masses, may not be those followed here, which no bar covers.

The valence edge lies among many close levels, so its outermost ones pick out whichever sites the displacements favour. Reversal doesn't cancel that, and it grows with the supercell. Its wider group moves by +16, +85 and +171 meV, which that edge's standard errors don't cover, and the error from the choice of levels is one-sided, towards a smaller shift.

Fröhlich's coupling constant is 4.4 for electrons, from the masses at the very edges and summed over all polar phonons (thermally averaged masses and one effective phonon, as used for mobility, give other values). The longer polar waves are taken only to lowest order, which no bar covers.

The longer polar waves' part is for a free electron and a free hole, and would be smaller for a bound pair. Its bar is from halving and doubling the masses.

The expansion by zero-point motion is left out.

### Wall time and hardware

Phonons by finite displacements in PET-MAD, supercells of 56 and 28 atoms: 54 s of wall time on 16 virtual x86-64 CPUs (AMD EPYC), loading included

## Ion migration in Mg3TeI10, polymorph S1

Barriers to a vacancy's hops by the climbing-image nudged elastic band, and its diffusion by molecular dynamics, in a learned interatomic potential that is given the cell's charge. It asks whether any ion moves easily enough to conduct. Only single vacancies are followed. Interstitials, the cost of making a vacancy, its trapping by dopants, grain boundaries and electronic conduction are left out, and the nuclei are classical. Runs with vacancies were made only for I, which needn't be the most mobile ion. One hop of I was checked in DFT.

### The cell

The hops below are between the numbered atoms of the cell as the potential relaxed it.

Relaxed again in the learned potential, the cell has 28 atoms, with a = 7.167, b = 10.959 and c = 14.426 Å, α = 71.0°, β = 80.5° and γ = 70.9°. Its volume is 36.091 Å³ per atom, 2.8% less than in r²SCAN+rVV10. This is the smallest cell with its shortest edges, and all directions below refer to it.

| Atom | Element | x | y | z |
| --- | --- | --- | --- | --- |
| 1 | Mg | 0.4006 | 0.2000 | 0.4987 |
| 2 | Mg | 0.7991 | 0.4003 | 0.4994 |
| 3 | Mg | 0.2009 | 0.5997 | 0.5006 |
| 4 | Mg | 0.0000 | 0.0000 | 0.5000 |
| 5 | Mg | 0.0000 | 0.0000 | 0.0000 |
| 6 | Mg | 0.5994 | 0.8000 | 0.5013 |
| 7 | Te | 0.3875 | 0.2250 | 0.0000 |
| 8 | Te | 0.6125 | 0.7750 | 1.0000 |
| 9 | I | 0.4511 | 0.3507 | 0.6203 |
| 10 | I | 0.1492 | 0.4495 | 0.3775 |
| 11 | I | 0.1266 | 0.3524 | 0.1252 |
| 12 | I | 0.5489 | 0.6493 | 0.3797 |
| 13 | I | 0.5287 | 0.5476 | 0.1253 |
| 14 | I | 0.9189 | 0.7502 | 0.1233 |
| 15 | I | 0.2973 | 0.9480 | 0.1298 |
| 16 | I | 0.2814 | 0.8489 | 0.8767 |
| 17 | I | 0.9486 | 0.8476 | 0.3797 |
| 18 | I | 0.7186 | 0.1511 | 0.1233 |
| 19 | I | 0.0811 | 0.2498 | 0.8767 |
| 20 | I | 0.4713 | 0.4524 | 0.8747 |
| 21 | I | 0.0514 | 0.1524 | 0.6203 |
| 22 | I | 0.8734 | 0.6476 | 0.8748 |
| 23 | I | 0.7027 | 0.0520 | 0.8702 |
| 24 | I | 0.8508 | 0.5505 | 0.6225 |
| 25 | I | 0.2496 | 0.7507 | 0.6234 |
| 26 | I | 0.7504 | 0.2493 | 0.3766 |
| 27 | I | 0.3493 | 0.0471 | 0.3791 |
| 28 | I | 0.6507 | 0.9529 | 0.6209 |

### Hops of an I vacancy

Taking out one I ion leaves a cell of charge +1, by the nominal charges, and that was given to the potential. The box was 2×2×1 cells, with 112 sites and a width of 13.5 Å. All energies are differences at one charge. In P-1 the cell's 20 I sites are of 10 kinds, with 96 distinct hops of up to 6.5 Å. The shortest, and any others needed to join the sites, were calculated, 48 in all. A longer hop, or a way through another element's sites, can be easier, so the barriers below are upper bounds in that respect.

For each hop both ends were relaxed, and a band of seven images between them was relaxed with its highest image climbing to the saddle, until no nudged force was over 0.03 eV/Å. Each band follows, with the moving ion's fractional coordinates. Energies are measured from the lowest point of all the bands, which is the vacancy's lowest form and can lie between two sites. A band can settle on a ridge or fail to converge, so those that failed, and those within 0.25 eV of the highest crossing, were tried twice more from other starts. The lowest is kept.

Hop 1 takes the ion from the site of atom 18 in cell [−1 1 0] to that of atom 15. At the highest image its neighbours are Mg at 2.65, Te at 3.66, I at 3.85, I at 3.85, I at 3.91, I at 3.99 Å. The tries that converged had saddles at 0.807, 0.807 and 0.805 eV.

| Path (Å) | x | y | z | Energy (eV) |
| --- | --- | --- | --- | --- |
| 0.00 | -0.272 | 1.146 | 0.122 | 0.349 |
| 0.65 | -0.223 | 1.138 | 0.118 | 0.416 |
| 1.30 | -0.145 | 1.122 | 0.120 | 0.673 |
| 1.93 | -0.060 | 1.102 | 0.124 | 0.805 |
| 2.55 | 0.025 | 1.073 | 0.129 | 0.706 |
| 3.17 | 0.106 | 1.037 | 0.132 | 0.496 |
| 3.77 | 0.182 | 1.001 | 0.130 | 0.242 |
| 4.36 | 0.249 | 0.969 | 0.127 | 0.046 |
| 4.94 | 0.289 | 0.948 | 0.126 | 0.000 |

Hop 2 takes the ion from the site of atom 15 in cell [1 0 0] to that of atom 14. At the highest image its neighbours are Mg at 2.64, Te at 3.70, I at 3.85, I at 3.85, I at 3.87, I at 3.97 Å. The tries that converged had saddles at 0.814, 0.817 and 0.814 eV.

| Path (Å) | x | y | z | Energy (eV) |
| --- | --- | --- | --- | --- |
| 0.00 | 1.288 | 0.950 | 0.126 | 0.000 |
| 0.59 | 1.263 | 0.926 | 0.127 | 0.060 |
| 1.18 | 1.229 | 0.890 | 0.131 | 0.277 |
| 1.77 | 1.190 | 0.853 | 0.132 | 0.528 |
| 2.37 | 1.144 | 0.822 | 0.129 | 0.729 |
| 2.96 | 1.087 | 0.798 | 0.125 | 0.814 |
| 3.58 | 1.021 | 0.782 | 0.121 | 0.666 |
| 4.19 | 0.962 | 0.768 | 0.119 | 0.414 |
| 4.78 | 0.924 | 0.756 | 0.122 | 0.349 |

Hop 3 takes the ion from the site of atom 28 in cell [0 0 0] to that of atom 17. At the highest image its neighbours are Mg at 2.66, Mg at 2.67, I at 3.71, Mg at 3.71, I at 3.72, I at 3.73 Å. The tries that converged had saddles at 1.483, 1.483 and 1.483 eV.

| Path (Å) | x | y | z | Energy (eV) |
| --- | --- | --- | --- | --- |
| 0.00 | 0.663 | 0.949 | 0.611 | 0.475 |
| 0.61 | 0.681 | 0.946 | 0.590 | 0.542 |
| 1.21 | 0.714 | 0.935 | 0.562 | 0.822 |
| 1.79 | 0.757 | 0.917 | 0.533 | 1.249 |
| 2.37 | 0.803 | 0.898 | 0.503 | 1.483 |
| 2.99 | 0.850 | 0.879 | 0.470 | 1.247 |
| 3.60 | 0.891 | 0.863 | 0.438 | 0.805 |
| 4.19 | 0.922 | 0.854 | 0.410 | 0.531 |
| 4.77 | 0.938 | 0.851 | 0.389 | 0.468 |

Hop 4 takes the ion from the site of atom 12 in cell [0 0 0] to that of atom 9. At the highest image its neighbours are Mg at 2.66, Mg at 2.67, Mg at 3.68, I at 3.69, I at 3.71, I at 3.76 Å. The tries that converged had saddles at 1.468, 1.468 and 1.468 eV.

| Path (Å) | x | y | z | Energy (eV) |
| --- | --- | --- | --- | --- |
| 0.00 | 0.545 | 0.638 | 0.389 | 0.471 |
| 0.62 | 0.538 | 0.620 | 0.409 | 0.526 |
| 1.24 | 0.526 | 0.585 | 0.437 | 0.800 |
| 1.84 | 0.512 | 0.543 | 0.466 | 1.234 |
| 2.44 | 0.497 | 0.498 | 0.496 | 1.468 |
| 3.06 | 0.483 | 0.453 | 0.529 | 1.234 |
| 3.66 | 0.471 | 0.412 | 0.562 | 0.801 |
| 4.25 | 0.460 | 0.380 | 0.590 | 0.532 |
| 4.84 | 0.454 | 0.363 | 0.610 | 0.470 |

Hop 5 takes the ion from the site of atom 28 in cell [0 −1 0] to that of atom 27. At the highest image its neighbours are Mg at 2.66, Mg at 2.66, Mg at 3.70, I at 3.71, I at 3.73, I at 3.73 Å. The tries that converged had saddles at 1.474, 1.474 and 1.474 eV.

| Path (Å) | x | y | z | Energy (eV) |
| --- | --- | --- | --- | --- |
| 0.00 | 0.639 | -0.043 | 0.611 | 0.471 |
| 0.60 | 0.622 | -0.035 | 0.590 | 0.539 |
| 1.19 | 0.589 | -0.024 | 0.561 | 0.829 |
| 1.79 | 0.545 | -0.012 | 0.531 | 1.259 |
| 2.36 | 0.498 | -0.001 | 0.502 | 1.474 |
| 2.97 | 0.449 | 0.012 | 0.470 | 1.232 |
| 3.57 | 0.407 | 0.024 | 0.438 | 0.797 |
| 4.16 | 0.377 | 0.035 | 0.410 | 0.529 |
| 4.75 | 0.362 | 0.043 | 0.389 | 0.468 |

Hop 6 takes the ion from the site of atom 24 in cell [0 0 0] to that of atom 12. At the highest image its neighbours are Mg at 2.66, Mg at 2.67, I at 3.72, Mg at 3.72, I at 3.73, I at 3.74 Å. The tries that converged had saddles at 1.485, 1.485 and 1.485 eV.

| Path (Å) | x | y | z | Energy (eV) |
| --- | --- | --- | --- | --- |
| 0.00 | 0.838 | 0.555 | 0.612 | 0.470 |
| 0.58 | 0.823 | 0.563 | 0.590 | 0.543 |
| 1.16 | 0.792 | 0.574 | 0.561 | 0.819 |
| 1.75 | 0.750 | 0.587 | 0.531 | 1.246 |
| 2.35 | 0.702 | 0.599 | 0.500 | 1.485 |
| 2.92 | 0.655 | 0.612 | 0.470 | 1.277 |
| 3.50 | 0.612 | 0.624 | 0.440 | 0.856 |
| 4.10 | 0.579 | 0.636 | 0.411 | 0.562 |
| 4.70 | 0.560 | 0.646 | 0.389 | 0.483 |

Hop 7 takes the ion from the site of atom 20 in cell [0 0 −1] to that of atom 11. At the highest image its neighbours are Te at 2.69, I at 3.74, I at 3.75, I at 3.97, I at 3.97, I at 4.05 Å. The tries that converged had saddles at 0.574, 0.574 and 0.574 eV.

| Path (Å) | x | y | z | Energy (eV) |
| --- | --- | --- | --- | --- |
| 0.00 | 0.464 | 0.460 | -0.123 | 0.142 |
| 0.59 | 0.422 | 0.467 | -0.097 | 0.183 |
| 1.18 | 0.374 | 0.468 | -0.066 | 0.310 |
| 1.77 | 0.325 | 0.460 | -0.033 | 0.490 |
| 2.36 | 0.276 | 0.448 | 0.001 | 0.574 |
| 2.95 | 0.228 | 0.433 | 0.034 | 0.490 |
| 3.54 | 0.185 | 0.414 | 0.067 | 0.311 |
| 4.12 | 0.150 | 0.389 | 0.098 | 0.185 |
| 4.71 | 0.126 | 0.363 | 0.122 | 0.144 |

Hop 8 takes the ion from the site of atom 24 in cell [0 0 0] to that of atom 17. At the highest image its neighbours are Mg at 2.66, Mg at 2.67, I at 3.72, Mg at 3.72, I at 3.72, I at 3.73 Å. The tries that converged had saddles at 1.498, 1.498 and 1.498 eV.

| Path (Å) | x | y | z | Energy (eV) |
| --- | --- | --- | --- | --- |
| 0.00 | 0.854 | 0.562 | 0.612 | 0.473 |
| 0.61 | 0.862 | 0.582 | 0.591 | 0.544 |
| 1.22 | 0.874 | 0.615 | 0.562 | 0.834 |
| 1.82 | 0.888 | 0.657 | 0.531 | 1.273 |
| 2.41 | 0.903 | 0.701 | 0.500 | 1.498 |
| 3.03 | 0.918 | 0.746 | 0.467 | 1.242 |
| 3.64 | 0.931 | 0.787 | 0.436 | 0.802 |
| 4.24 | 0.942 | 0.820 | 0.408 | 0.538 |
| 4.83 | 0.947 | 0.836 | 0.389 | 0.485 |

Hop 9 takes the ion from the site of atom 26 in cell [0 0 0] to that of atom 9. At the highest image its neighbours are Mg at 2.66, Mg at 2.67, Mg at 3.68, I at 3.70, I at 3.71, I at 3.74 Å. The tries that converged had saddles at 1.515, 1.513 and 1.513 eV.

| Path (Å) | x | y | z | Energy (eV) |
| --- | --- | --- | --- | --- |
| 0.00 | 0.740 | 0.252 | 0.387 | 0.472 |
| 0.59 | 0.722 | 0.256 | 0.407 | 0.532 |
| 1.19 | 0.689 | 0.266 | 0.435 | 0.811 |
| 1.81 | 0.644 | 0.284 | 0.467 | 1.267 |
| 2.44 | 0.595 | 0.304 | 0.499 | 1.513 |
| 3.02 | 0.551 | 0.321 | 0.530 | 1.280 |
| 3.61 | 0.510 | 0.336 | 0.561 | 0.849 |
| 4.21 | 0.478 | 0.346 | 0.590 | 0.562 |
| 4.82 | 0.460 | 0.348 | 0.611 | 0.489 |

Hop 10 takes the ion from the site of atom 25 in cell [1 0 0] to that of atom 17. At the highest image its neighbours are Mg at 2.66, Mg at 2.67, Mg at 3.62, I at 3.68, I at 3.68, I at 3.79 Å. The tries that converged had saddles at 1.508, 1.502 and 1.502 eV.

| Path (Å) | x | y | z | Energy (eV) |
| --- | --- | --- | --- | --- |
| 0.00 | 1.239 | 0.754 | 0.613 | 0.473 |
| 0.57 | 1.222 | 0.763 | 0.592 | 0.546 |
| 1.16 | 1.188 | 0.773 | 0.565 | 0.829 |
| 1.76 | 1.141 | 0.784 | 0.537 | 1.266 |
| 2.36 | 1.090 | 0.796 | 0.506 | 1.502 |
| 2.95 | 1.046 | 0.809 | 0.474 | 1.286 |
| 3.54 | 1.008 | 0.823 | 0.442 | 0.861 |
| 4.15 | 0.978 | 0.835 | 0.411 | 0.564 |
| 4.77 | 0.959 | 0.844 | 0.389 | 0.491 |

Hop 11 takes the ion from the site of atom 23 in cell [−1 0 0] to that of atom 21. At the highest image its neighbours are Mg at 3.44, I at 3.64, I at 3.64, Mg at 3.81, I at 3.87, I at 3.88 Å. The tries that converged had saddles at 1.716, 1.714 and 1.715 eV.

| Path (Å) | x | y | z | Energy (eV) |
| --- | --- | --- | --- | --- |
| 0.00 | -0.292 | 0.053 | 0.868 | 0.475 |
| 0.75 | -0.268 | 0.059 | 0.854 | 0.527 |
| 1.48 | -0.213 | 0.072 | 0.823 | 0.851 |
| 2.20 | -0.149 | 0.088 | 0.784 | 1.380 |
| 2.92 | -0.100 | 0.106 | 0.741 | 1.714 |
| 3.62 | -0.067 | 0.123 | 0.698 | 1.319 |
| 4.32 | -0.015 | 0.137 | 0.659 | 0.702 |
| 5.02 | 0.032 | 0.147 | 0.633 | 0.390 |
| 5.70 | 0.047 | 0.152 | 0.622 | 0.349 |

Hop 12 takes the ion from the site of atom 28 in cell [0 −1 0] to that of atom 26. At the highest image its neighbours are Mg at 2.66, Mg at 2.66, Mg at 3.70, I at 3.71, I at 3.71, I at 3.73 Å. The tries that converged had saddles at 1.520, 1.520 and 1.522 eV.

| Path (Å) | x | y | z | Energy (eV) |
| --- | --- | --- | --- | --- |
| 0.00 | 0.654 | -0.038 | 0.613 | 0.490 |
| 0.61 | 0.660 | -0.019 | 0.593 | 0.556 |
| 1.21 | 0.672 | 0.015 | 0.565 | 0.850 |
| 1.82 | 0.686 | 0.056 | 0.534 | 1.295 |
| 2.41 | 0.701 | 0.100 | 0.503 | 1.520 |
| 3.05 | 0.717 | 0.146 | 0.468 | 1.245 |
| 3.68 | 0.732 | 0.188 | 0.435 | 0.782 |
| 4.29 | 0.742 | 0.221 | 0.406 | 0.520 |
| 4.90 | 0.747 | 0.238 | 0.387 | 0.469 |

Hop 13 takes the ion from the site of atom 20 in cell [0 0 0] to that of atom 19. At the highest image its neighbours are Te at 2.75, I at 3.54, I at 3.65, I at 3.92, I at 3.99, I at 4.16 Å. The tries that converged had saddles at 0.613, 0.613 and 0.614 eV.

| Path (Å) | x | y | z | Energy (eV) |
| --- | --- | --- | --- | --- |
| 0.00 | 0.471 | 0.461 | 0.875 | 0.001 |
| 0.65 | 0.417 | 0.449 | 0.865 | 0.074 |
| 1.31 | 0.358 | 0.428 | 0.855 | 0.286 |
| 1.98 | 0.297 | 0.399 | 0.850 | 0.518 |
| 2.64 | 0.236 | 0.367 | 0.851 | 0.613 |
| 3.22 | 0.185 | 0.336 | 0.856 | 0.552 |
| 3.79 | 0.141 | 0.304 | 0.864 | 0.401 |
| 4.36 | 0.109 | 0.270 | 0.875 | 0.239 |
| 4.94 | 0.085 | 0.245 | 0.882 | 0.144 |

Hop 14 takes the ion from the site of atom 22 in cell [0 0 0] to that of atom 16. At the highest image its neighbours are Te at 2.75, I at 3.53, I at 3.64, I at 3.91, I at 4.00, I at 4.18 Å. The tries that converged had saddles at 0.619, 0.617 and 0.618 eV.

| Path (Å) | x | y | z | Energy (eV) |
| --- | --- | --- | --- | --- |
| 0.00 | 0.884 | 0.638 | 0.876 | 0.000 |
| 0.52 | 0.836 | 0.650 | 0.869 | 0.036 |
| 1.05 | 0.773 | 0.671 | 0.860 | 0.168 |
| 1.58 | 0.703 | 0.696 | 0.854 | 0.364 |
| 2.11 | 0.629 | 0.723 | 0.850 | 0.540 |
| 2.66 | 0.552 | 0.749 | 0.851 | 0.617 |
| 3.43 | 0.448 | 0.784 | 0.858 | 0.524 |
| 4.21 | 0.352 | 0.819 | 0.871 | 0.301 |
| 4.99 | 0.282 | 0.849 | 0.882 | 0.142 |

Hop 15 takes the ion from the site of atom 24 in cell [−1 0 0] to that of atom 10. At the highest image its neighbours are Mg at 2.66, Mg at 2.66, I at 3.72, I at 3.72, I at 3.72, I at 3.72 Å. The tries that converged had saddles at 1.531, 1.530 and 1.530 eV.

| Path (Å) | x | y | z | Energy (eV) |
| --- | --- | --- | --- | --- |
| 0.00 | -0.140 | 0.547 | 0.614 | 0.483 |
| 0.62 | -0.122 | 0.545 | 0.592 | 0.556 |
| 1.23 | -0.089 | 0.535 | 0.563 | 0.846 |
| 1.83 | -0.046 | 0.518 | 0.532 | 1.289 |
| 2.42 | -0.001 | 0.500 | 0.501 | 1.530 |
| 3.04 | 0.047 | 0.481 | 0.468 | 1.286 |
| 3.66 | 0.090 | 0.465 | 0.436 | 0.831 |
| 4.27 | 0.122 | 0.455 | 0.407 | 0.549 |
| 4.85 | 0.140 | 0.452 | 0.386 | 0.483 |

Hop 16 takes the ion from the site of atom 16 in cell [1 0 −1] to that of atom 14. At the highest image its neighbours are Mg at 2.71, Te at 3.50, Te at 3.58, I at 3.88, I at 3.88, I at 3.93 Å. The tries that converged had saddles at 0.374, 0.372 and 0.373 eV.

| Path (Å) | x | y | z | Energy (eV) |
| --- | --- | --- | --- | --- |
| 0.00 | 1.266 | 0.844 | -0.115 | 0.000 |
| 0.57 | 1.242 | 0.821 | -0.090 | 0.035 |
| 1.14 | 1.212 | 0.796 | -0.061 | 0.131 |
| 1.70 | 1.175 | 0.776 | -0.030 | 0.268 |
| 2.29 | 1.124 | 0.762 | -0.002 | 0.372 |
| 2.89 | 1.069 | 0.752 | 0.027 | 0.289 |
| 3.49 | 1.020 | 0.747 | 0.060 | 0.140 |
| 4.07 | 0.975 | 0.748 | 0.090 | 0.038 |
| 4.64 | 0.936 | 0.752 | 0.114 | 0.000 |

Hop 17 takes the ion from the site of atom 14 in cell [−1 0 0] to that of atom 11. At the highest image its neighbours are Te at 2.98, Te at 3.77, I at 3.80, I at 3.88, I at 3.97, I at 4.08 Å. The tries that converged had saddles at 0.822, 0.822 and 0.822 eV.

| Path (Å) | x | y | z | Energy (eV) |
| --- | --- | --- | --- | --- |
| 0.00 | -0.079 | 0.748 | 0.123 | 0.142 |
| 0.53 | -0.062 | 0.722 | 0.116 | 0.188 |
| 1.07 | -0.048 | 0.683 | 0.116 | 0.348 |
| 1.61 | -0.030 | 0.639 | 0.114 | 0.499 |
| 2.16 | -0.007 | 0.596 | 0.108 | 0.640 |
| 2.70 | 0.009 | 0.552 | 0.103 | 0.761 |
| 3.25 | 0.028 | 0.510 | 0.097 | 0.822 |
| 4.38 | 0.097 | 0.418 | 0.105 | 0.260 |
| 5.51 | 0.130 | 0.350 | 0.128 | 0.000 |

Hop 18 takes the ion from the site of atom 13 in cell [0 0 0] to that of atom 11. At the highest image its neighbours are Te at 3.14, Te at 3.44, I at 3.78, I at 3.79, I at 3.92, I at 4.14 Å. The tries that converged had saddles at 0.999, 0.998 and 0.999 eV.

| Path (Å) | x | y | z | Energy (eV) |
| --- | --- | --- | --- | --- |
| 0.00 | 0.532 | 0.547 | 0.127 | 0.142 |
| 0.59 | 0.511 | 0.542 | 0.121 | 0.183 |
| 1.20 | 0.482 | 0.534 | 0.108 | 0.361 |
| 1.81 | 0.445 | 0.520 | 0.096 | 0.718 |
| 2.41 | 0.408 | 0.493 | 0.091 | 0.998 |
| 3.27 | 0.325 | 0.459 | 0.096 | 0.762 |
| 4.12 | 0.246 | 0.424 | 0.106 | 0.433 |
| 4.97 | 0.183 | 0.383 | 0.119 | 0.216 |
| 5.82 | 0.128 | 0.352 | 0.126 | 0.143 |

Hop 19 takes the ion from the site of atom 18 in cell [0 0 0] to that of atom 13. At the highest image its neighbours are Te at 2.98, Te at 3.78, I at 3.80, I at 3.88, I at 3.97, I at 4.07 Å. The tries that converged had saddles at 0.827, 0.827 and 0.829 eV.

| Path (Å) | x | y | z | Energy (eV) |
| --- | --- | --- | --- | --- |
| 0.00 | 0.718 | 0.153 | 0.123 | 0.143 |
| 0.53 | 0.708 | 0.184 | 0.117 | 0.186 |
| 1.06 | 0.686 | 0.223 | 0.115 | 0.343 |
| 1.60 | 0.658 | 0.267 | 0.114 | 0.496 |
| 2.16 | 0.630 | 0.316 | 0.110 | 0.642 |
| 2.71 | 0.602 | 0.365 | 0.104 | 0.766 |
| 3.26 | 0.577 | 0.412 | 0.097 | 0.827 |
| 4.39 | 0.557 | 0.498 | 0.105 | 0.261 |
| 5.53 | 0.530 | 0.548 | 0.128 | 0.000 |

Hop 20 takes the ion from the site of atom 13 in cell [−1 0 0] to that of atom 11. At the highest image its neighbours are Te at 3.15, Te at 3.42, I at 3.78, I at 3.79, I at 3.92, I at 4.13 Å. The tries that converged had saddles at 0.994, 0.993 and 0.994 eV.

| Path (Å) | x | y | z | Energy (eV) |
| --- | --- | --- | --- | --- |
| 0.00 | -0.468 | 0.546 | 0.127 | 0.141 |
| 0.71 | -0.408 | 0.528 | 0.120 | 0.189 |
| 1.40 | -0.330 | 0.503 | 0.110 | 0.332 |
| 2.09 | -0.245 | 0.478 | 0.100 | 0.557 |
| 2.78 | -0.156 | 0.457 | 0.094 | 0.824 |
| 3.46 | -0.066 | 0.433 | 0.090 | 0.993 |
| 4.29 | 0.023 | 0.392 | 0.100 | 0.563 |
| 5.12 | 0.089 | 0.365 | 0.119 | 0.215 |
| 5.94 | 0.130 | 0.351 | 0.128 | 0.143 |

Hop 21 takes the ion from the site of atom 28 in cell [0 −1 0] to that of atom 9. At the highest image its neighbours are Mg at 2.63, Mg at 3.57, Mg at 3.59, I at 3.64, I at 3.68, I at 3.81 Å. The tries that converged had saddles at 1.402, 1.401 and 1.401 eV.

| Path (Å) | x | y | z | Energy (eV) |
| --- | --- | --- | --- | --- |
| 0.00 | 0.645 | -0.043 | 0.621 | 0.469 |
| 0.63 | 0.633 | -0.005 | 0.622 | 0.588 |
| 1.25 | 0.620 | 0.043 | 0.627 | 0.883 |
| 1.85 | 0.599 | 0.095 | 0.629 | 1.220 |
| 2.44 | 0.571 | 0.147 | 0.632 | 1.401 |
| 3.07 | 0.544 | 0.204 | 0.629 | 1.212 |
| 3.70 | 0.510 | 0.260 | 0.626 | 0.856 |
| 4.32 | 0.473 | 0.312 | 0.621 | 0.566 |
| 4.92 | 0.449 | 0.346 | 0.621 | 0.469 |

Hop 22 takes the ion from the site of atom 21 in cell [0 0 0] to that of atom 9. At the highest image its neighbours are Mg at 2.64, Mg at 3.66, Mg at 3.69, I at 3.71, I at 3.73, I at 3.83 Å. The tries that converged had saddles at 1.410, 1.410 and 1.408 eV.

| Path (Å) | x | y | z | Energy (eV) |
| --- | --- | --- | --- | --- |
| 0.00 | 0.058 | 0.153 | 0.621 | 0.472 |
| 0.62 | 0.089 | 0.173 | 0.624 | 0.582 |
| 1.23 | 0.126 | 0.204 | 0.631 | 0.873 |
| 1.85 | 0.176 | 0.232 | 0.635 | 1.219 |
| 2.46 | 0.233 | 0.255 | 0.639 | 1.408 |
| 3.08 | 0.285 | 0.285 | 0.636 | 1.241 |
| 3.71 | 0.345 | 0.312 | 0.631 | 0.895 |
| 4.33 | 0.406 | 0.332 | 0.625 | 0.596 |
| 4.94 | 0.450 | 0.347 | 0.620 | 0.474 |

Hop 23 takes the ion from the site of atom 17 in cell [−1 0 0] to that of atom 10. At the highest image its neighbours are Mg at 2.63, I at 3.60, Mg at 3.68, I at 3.70, Mg at 3.72, I at 3.84 Å. The tries that converged had saddles at 1.365, 1.363 and 1.364 eV.

| Path (Å) | x | y | z | Energy (eV) |
| --- | --- | --- | --- | --- |
| 0.00 | -0.045 | 0.843 | 0.379 | 0.484 |
| 0.63 | -0.034 | 0.807 | 0.377 | 0.593 |
| 1.26 | -0.019 | 0.758 | 0.371 | 0.881 |
| 1.88 | 0.006 | 0.704 | 0.366 | 1.215 |
| 2.49 | 0.037 | 0.652 | 0.363 | 1.363 |
| 3.10 | 0.060 | 0.597 | 0.366 | 1.180 |
| 3.70 | 0.091 | 0.542 | 0.370 | 0.845 |
| 4.31 | 0.127 | 0.489 | 0.376 | 0.572 |
| 4.92 | 0.151 | 0.455 | 0.378 | 0.476 |

Hop 24 takes the ion from the site of atom 27 in cell [0 1 0] to that of atom 17. At the highest image its neighbours are Mg at 2.64, Mg at 3.65, Mg at 3.68, I at 3.72, I at 3.73, I at 3.83 Å. The tries that converged had saddles at 1.423, 1.422 and 1.422 eV.

| Path (Å) | x | y | z | Energy (eV) |
| --- | --- | --- | --- | --- |
| 0.00 | 0.353 | 1.044 | 0.378 | 0.476 |
| 0.63 | 0.408 | 1.031 | 0.375 | 0.588 |
| 1.27 | 0.489 | 1.017 | 0.368 | 0.897 |
| 1.91 | 0.575 | 0.994 | 0.364 | 1.250 |
| 2.54 | 0.658 | 0.965 | 0.361 | 1.422 |
| 3.16 | 0.740 | 0.939 | 0.365 | 1.226 |
| 3.78 | 0.820 | 0.906 | 0.369 | 0.874 |
| 4.40 | 0.891 | 0.870 | 0.376 | 0.579 |
| 5.03 | 0.943 | 0.848 | 0.379 | 0.470 |

Hop 25 takes the ion from the site of atom 28 in cell [−1 −1 0] to that of atom 21. At the highest image its neighbours are Mg at 2.63, I at 3.60, Mg at 3.65, Mg at 3.68, I at 3.71, I at 3.82 Å. The tries that converged had saddles at 1.429, 1.428 and 1.429 eV.

| Path (Å) | x | y | z | Energy (eV) |
| --- | --- | --- | --- | --- |
| 0.00 | -0.342 | -0.048 | 0.621 | 0.474 |
| 0.62 | -0.310 | -0.027 | 0.622 | 0.582 |
| 1.24 | -0.269 | 0.003 | 0.627 | 0.889 |
| 1.88 | -0.217 | 0.032 | 0.630 | 1.253 |
| 2.51 | -0.158 | 0.056 | 0.633 | 1.428 |
| 3.12 | -0.106 | 0.086 | 0.630 | 1.242 |
| 3.73 | -0.048 | 0.112 | 0.626 | 0.892 |
| 4.33 | 0.011 | 0.132 | 0.621 | 0.585 |
| 4.93 | 0.052 | 0.147 | 0.620 | 0.468 |

Hop 26 takes the ion from the site of atom 28 in cell [−1 0 0] to that of atom 25. At the highest image its neighbours are Mg at 2.64, Mg at 3.69, I at 3.71, I at 3.73, Mg at 3.77, I at 3.85 Å. The tries that converged had saddles at 1.393, 1.396 and 1.394 eV.

| Path (Å) | x | y | z | Energy (eV) |
| --- | --- | --- | --- | --- |
| 0.00 | -0.342 | 0.954 | 0.621 | 0.488 |
| 0.64 | -0.289 | 0.930 | 0.625 | 0.598 |
| 1.26 | -0.218 | 0.894 | 0.632 | 0.883 |
| 1.88 | -0.138 | 0.862 | 0.637 | 1.213 |
| 2.49 | -0.057 | 0.837 | 0.642 | 1.393 |
| 3.12 | 0.026 | 0.808 | 0.639 | 1.237 |
| 3.75 | 0.110 | 0.783 | 0.633 | 0.887 |
| 4.38 | 0.190 | 0.768 | 0.626 | 0.583 |
| 5.01 | 0.246 | 0.756 | 0.623 | 0.468 |

Hop 27 takes the ion from the site of atom 21 in cell [1 0 0] to that of atom 9. At the highest image its neighbours are Mg at 2.63, I at 3.61, Mg at 3.63, Mg at 3.66, I at 3.70, I at 3.81 Å. The tries that converged had saddles at 1.432, 1.432 and 1.430 eV.

| Path (Å) | x | y | z | Energy (eV) |
| --- | --- | --- | --- | --- |
| 0.00 | 1.047 | 0.157 | 0.620 | 0.471 |
| 0.63 | 0.996 | 0.172 | 0.621 | 0.573 |
| 1.25 | 0.917 | 0.187 | 0.626 | 0.878 |
| 1.87 | 0.833 | 0.210 | 0.629 | 1.233 |
| 2.50 | 0.749 | 0.239 | 0.632 | 1.430 |
| 3.13 | 0.666 | 0.265 | 0.629 | 1.254 |
| 3.76 | 0.583 | 0.297 | 0.626 | 0.889 |
| 4.40 | 0.509 | 0.332 | 0.620 | 0.577 |
| 5.03 | 0.457 | 0.352 | 0.620 | 0.476 |

Hop 28 takes the ion from the site of atom 25 in cell [1 0 0] to that of atom 24. At the highest image its neighbours are Mg at 2.64, I at 3.49, I at 3.74, Mg at 3.75, Mg at 3.80, I at 3.84 Å. The tries that converged had saddles at 1.338, 1.338 and 1.336 eV.

| Path (Å) | x | y | z | Energy (eV) |
| --- | --- | --- | --- | --- |
| 0.00 | 1.248 | 0.746 | 0.622 | 0.484 |
| 0.80 | 1.182 | 0.721 | 0.629 | 0.696 |
| 1.59 | 1.106 | 0.688 | 0.637 | 1.113 |
| 2.37 | 1.039 | 0.649 | 0.643 | 1.336 |
| 2.89 | 0.992 | 0.629 | 0.639 | 1.219 |
| 3.40 | 0.947 | 0.609 | 0.634 | 0.959 |
| 3.90 | 0.910 | 0.585 | 0.630 | 0.711 |
| 4.39 | 0.881 | 0.562 | 0.624 | 0.531 |
| 4.88 | 0.858 | 0.550 | 0.623 | 0.491 |

Hop 29 takes the ion from the site of atom 24 in cell [−1 0 0] to that of atom 9. At the highest image its neighbours are Mg at 2.63, I at 3.67, I at 3.72, Mg at 3.72, Mg at 3.72, I at 3.84 Å. The tries that converged had saddles at 1.395, 1.398 and 1.397 eV.

| Path (Å) | x | y | z | Energy (eV) |
| --- | --- | --- | --- | --- |
| 0.00 | -0.142 | 0.552 | 0.622 | 0.469 |
| 0.62 | -0.090 | 0.531 | 0.624 | 0.569 |
| 1.24 | -0.018 | 0.496 | 0.630 | 0.854 |
| 1.86 | 0.063 | 0.465 | 0.635 | 1.203 |
| 2.49 | 0.147 | 0.438 | 0.638 | 1.395 |
| 3.10 | 0.228 | 0.409 | 0.634 | 1.242 |
| 3.72 | 0.312 | 0.385 | 0.629 | 0.902 |
| 4.35 | 0.391 | 0.370 | 0.623 | 0.597 |
| 4.97 | 0.446 | 0.356 | 0.620 | 0.483 |

Hop 30 takes the ion from the site of atom 26 in cell [0 0 0] to that of atom 13. At the highest image its neighbours are I at 3.30, I at 3.58, Te at 3.87, I at 3.95, I at 3.98, I at 4.28 Å.

| Path (Å) | x | y | z | Energy (eV) |
| --- | --- | --- | --- | --- |
| 0.00 | 0.750 | 0.249 | 0.376 | 0.143 |
| 0.69 | 0.725 | 0.281 | 0.354 | 0.291 |
| 1.38 | 0.695 | 0.331 | 0.318 | 0.884 |
| 2.08 | 0.678 | 0.366 | 0.277 | 1.741 |
| 2.77 | 0.652 | 0.381 | 0.246 | 1.728 |
| 3.46 | 0.622 | 0.421 | 0.202 | 1.828 |
| 4.09 | 0.605 | 0.473 | 0.173 | 1.133 |
| 4.72 | 0.566 | 0.520 | 0.143 | 0.560 |
| 5.33 | 0.527 | 0.547 | 0.124 | 0.491 |

Hop 31 takes the ion from the site of atom 12 in cell [0 0 0] to that of atom 10. At the highest image its neighbours are Mg at 2.63, Mg at 3.71, I at 3.72, I at 3.74, Mg at 3.78, I at 3.85 Å. The tries that converged had saddles at 1.401, 1.398 and 1.400 eV.

| Path (Å) | x | y | z | Energy (eV) |
| --- | --- | --- | --- | --- |
| 0.00 | 0.541 | 0.650 | 0.379 | 0.485 |
| 0.63 | 0.511 | 0.630 | 0.375 | 0.589 |
| 1.25 | 0.473 | 0.600 | 0.368 | 0.876 |
| 1.88 | 0.420 | 0.572 | 0.362 | 1.219 |
| 2.51 | 0.362 | 0.550 | 0.357 | 1.398 |
| 3.12 | 0.311 | 0.519 | 0.360 | 1.244 |
| 3.74 | 0.255 | 0.491 | 0.365 | 0.900 |
| 4.35 | 0.195 | 0.470 | 0.372 | 0.599 |
| 4.96 | 0.150 | 0.454 | 0.377 | 0.472 |

Hop 32 takes the ion from the site of atom 26 in cell [0 0 0] to that of atom 10. At the highest image its neighbours are Mg at 2.64, I at 3.47, I at 3.74, Mg at 3.78, Mg at 3.79, I at 3.85 Å. The tries that converged had saddles at 1.341, 1.340 and 1.341 eV.

| Path (Å) | x | y | z | Energy (eV) |
| --- | --- | --- | --- | --- |
| 0.00 | 0.742 | 0.250 | 0.377 | 0.485 |
| 0.63 | 0.687 | 0.272 | 0.374 | 0.585 |
| 1.25 | 0.614 | 0.307 | 0.367 | 0.863 |
| 1.86 | 0.533 | 0.338 | 0.361 | 1.190 |
| 2.48 | 0.451 | 0.364 | 0.357 | 1.340 |
| 3.09 | 0.370 | 0.392 | 0.361 | 1.190 |
| 3.70 | 0.288 | 0.416 | 0.366 | 0.865 |
| 4.30 | 0.211 | 0.431 | 0.374 | 0.595 |
| 4.90 | 0.156 | 0.444 | 0.378 | 0.488 |

Hop 33 takes the ion from the site of atom 26 in cell [0 1 0] to that of atom 17. At the highest image its neighbours are Mg at 2.64, I at 3.59, Mg at 3.70, I at 3.71, Mg at 3.73, I at 3.83 Å. The tries that converged had saddles at 1.387, 1.388 and 1.389 eV.

| Path (Å) | x | y | z | Energy (eV) |
| --- | --- | --- | --- | --- |
| 0.00 | 0.757 | 1.245 | 0.377 | 0.475 |
| 0.62 | 0.768 | 1.211 | 0.374 | 0.575 |
| 1.24 | 0.782 | 1.162 | 0.368 | 0.866 |
| 1.88 | 0.808 | 1.107 | 0.363 | 1.222 |
| 2.51 | 0.840 | 1.052 | 0.360 | 1.387 |
| 3.12 | 0.861 | 0.997 | 0.364 | 1.211 |
| 3.71 | 0.889 | 0.942 | 0.369 | 0.880 |
| 4.32 | 0.925 | 0.890 | 0.376 | 0.598 |
| 4.93 | 0.950 | 0.852 | 0.380 | 0.489 |

Hop 34 takes the ion from the site of atom 11 in cell [0 0 0] to that of atom 10. At the highest image its neighbours are I at 3.10, I at 3.68, Mg at 3.77, I at 4.00, I at 4.06, Te at 4.09 Å. The tries that converged had saddles at 1.718, 1.812 and 1.811 eV.

| Path (Å) | x | y | z | Energy (eV) |
| --- | --- | --- | --- | --- |
| 0.00 | 0.125 | 0.353 | 0.125 | 0.486 |
| 0.54 | 0.134 | 0.357 | 0.135 | 0.506 |
| 1.08 | 0.164 | 0.357 | 0.155 | 0.647 |
| 1.63 | 0.197 | 0.357 | 0.180 | 0.977 |
| 2.19 | 0.213 | 0.367 | 0.210 | 1.494 |
| 2.74 | 0.216 | 0.378 | 0.240 | 1.718 |
| 3.73 | 0.200 | 0.395 | 0.298 | 1.192 |
| 4.73 | 0.160 | 0.428 | 0.347 | 0.411 |
| 5.73 | 0.149 | 0.450 | 0.377 | 0.142 |

Hop 35 takes the ion from the site of atom 19 in cell [0 1 0] to that of atom 16. At the highest image its neighbours are Mg at 2.70, Te at 3.53, Te at 3.59, I at 3.64, I at 3.82, I at 3.86 Å. The tries that converged had saddles at 0.425, 0.423 and 0.423 eV.

| Path (Å) | x | y | z | Energy (eV) |
| --- | --- | --- | --- | --- |
| 0.00 | 0.092 | 1.232 | 0.876 | 0.001 |
| 0.55 | 0.123 | 1.196 | 0.873 | 0.040 |
| 1.10 | 0.164 | 1.153 | 0.870 | 0.165 |
| 1.65 | 0.202 | 1.105 | 0.869 | 0.332 |
| 2.20 | 0.232 | 1.056 | 0.869 | 0.423 |
| 2.78 | 0.253 | 1.004 | 0.869 | 0.349 |
| 3.36 | 0.264 | 0.954 | 0.870 | 0.173 |
| 3.93 | 0.268 | 0.906 | 0.873 | 0.040 |
| 4.49 | 0.274 | 0.866 | 0.876 | 0.001 |

Hop 36 takes the ion from the site of atom 27 in cell [0 0 0] to that of atom 26. At the highest image its neighbours are Mg at 2.62, I at 3.65, I at 3.73, Mg at 3.74, Mg at 3.75, I at 3.85 Å. The tries that converged had saddles at 1.412, 1.411 and 1.411 eV.

| Path (Å) | x | y | z | Energy (eV) |
| --- | --- | --- | --- | --- |
| 0.00 | 0.349 | 0.052 | 0.380 | 0.488 |
| 0.60 | 0.391 | 0.067 | 0.375 | 0.606 |
| 1.21 | 0.451 | 0.087 | 0.369 | 0.908 |
| 1.83 | 0.509 | 0.116 | 0.363 | 1.255 |
| 2.46 | 0.560 | 0.148 | 0.359 | 1.411 |
| 3.08 | 0.618 | 0.172 | 0.362 | 1.226 |
| 3.70 | 0.670 | 0.199 | 0.367 | 0.873 |
| 4.33 | 0.711 | 0.229 | 0.373 | 0.576 |
| 4.97 | 0.743 | 0.250 | 0.376 | 0.470 |

Hop 37 takes the ion from the site of atom 26 in cell [0 0 0] to that of atom 12. At the highest image its neighbours are Mg at 2.63, I at 3.69, I at 3.73, Mg at 3.74, Mg at 3.83, I at 3.83 Å. The tries that converged had saddles at 1.416, 1.417 and 1.414 eV.

| Path (Å) | x | y | z | Energy (eV) |
| --- | --- | --- | --- | --- |
| 0.00 | 0.754 | 0.253 | 0.377 | 0.471 |
| 0.64 | 0.726 | 0.292 | 0.374 | 0.590 |
| 1.28 | 0.690 | 0.347 | 0.366 | 0.903 |
| 1.92 | 0.663 | 0.405 | 0.360 | 1.264 |
| 2.54 | 0.640 | 0.462 | 0.357 | 1.414 |
| 3.18 | 0.605 | 0.516 | 0.363 | 1.216 |
| 3.81 | 0.579 | 0.568 | 0.369 | 0.862 |
| 4.42 | 0.565 | 0.615 | 0.377 | 0.580 |
| 5.03 | 0.555 | 0.645 | 0.380 | 0.490 |

Hop 38 takes the ion from the site of atom 27 in cell [0 0 0] to that of atom 10. At the highest image its neighbours are Mg at 2.63, I at 3.69, I at 3.73, Mg at 3.76, I at 3.84, Mg at 3.85 Å. The tries that converged had saddles at 1.424, 1.422 and 1.420 eV.

| Path (Å) | x | y | z | Energy (eV) |
| --- | --- | --- | --- | --- |
| 0.00 | 0.351 | 0.051 | 0.380 | 0.484 |
| 0.61 | 0.328 | 0.085 | 0.376 | 0.586 |
| 1.23 | 0.292 | 0.138 | 0.368 | 0.874 |
| 1.85 | 0.265 | 0.195 | 0.361 | 1.229 |
| 2.48 | 0.245 | 0.252 | 0.355 | 1.420 |
| 3.10 | 0.212 | 0.306 | 0.359 | 1.274 |
| 3.74 | 0.183 | 0.360 | 0.365 | 0.909 |
| 4.40 | 0.166 | 0.411 | 0.373 | 0.590 |
| 5.06 | 0.155 | 0.446 | 0.378 | 0.470 |

Hop 39 takes the ion from the site of atom 16 in cell [0 0 −1] to that of atom 15. At the highest image its neighbours are Mg at 2.67, Te at 3.11, Te at 3.48, I at 3.69, I at 3.81, I at 4.16 Å. The tries that converged had saddles at 0.900, 0.900 and 0.900 eV.

| Path (Å) | x | y | z | Energy (eV) |
| --- | --- | --- | --- | --- |
| 0.00 | 0.280 | 0.852 | -0.120 | 0.349 |
| 0.73 | 0.275 | 0.876 | -0.106 | 0.447 |
| 1.46 | 0.266 | 0.907 | -0.091 | 0.623 |
| 2.18 | 0.262 | 0.938 | -0.062 | 0.818 |
| 2.91 | 0.260 | 0.954 | -0.023 | 0.900 |
| 3.69 | 0.267 | 0.957 | 0.027 | 0.762 |
| 4.46 | 0.278 | 0.953 | 0.074 | 0.431 |
| 5.22 | 0.290 | 0.946 | 0.107 | 0.147 |
| 5.96 | 0.297 | 0.943 | 0.129 | 0.000 |

Hop 40 takes the ion from the site of atom 23 in cell [0 1 −1] to that of atom 14. At the highest image its neighbours are Mg at 2.67, Te at 3.11, Te at 3.50, I at 3.69, I at 3.80, I at 4.15 Å. The tries that converged had saddles at 0.899, 0.899 and 0.899 eV.

| Path (Å) | x | y | z | Energy (eV) |
| --- | --- | --- | --- | --- |
| 0.00 | 0.708 | 1.047 | -0.129 | 0.000 |
| 0.77 | 0.722 | 1.031 | -0.105 | 0.153 |
| 1.53 | 0.741 | 1.011 | -0.072 | 0.445 |
| 2.30 | 0.767 | 0.977 | -0.024 | 0.772 |
| 3.06 | 0.796 | 0.934 | 0.025 | 0.899 |
| 3.79 | 0.827 | 0.885 | 0.064 | 0.810 |
| 4.51 | 0.864 | 0.832 | 0.091 | 0.613 |
| 5.23 | 0.892 | 0.790 | 0.107 | 0.439 |
| 5.95 | 0.914 | 0.756 | 0.120 | 0.348 |

Hop 41 takes the ion from the site of atom 23 in cell [0 0 0] to that of atom 20. At the highest image its neighbours are Te at 2.78, I at 3.54, I at 3.68, Mg at 3.73, I at 3.86, I at 3.93 Å. The tries that converged had saddles at 0.916, 0.919 and 0.917 eV.

| Path (Å) | x | y | z | Energy (eV) |
| --- | --- | --- | --- | --- |
| 0.00 | 0.701 | 0.055 | 0.874 | 0.144 |
| 0.67 | 0.700 | 0.080 | 0.872 | 0.227 |
| 1.34 | 0.691 | 0.130 | 0.864 | 0.519 |
| 2.00 | 0.667 | 0.189 | 0.857 | 0.798 |
| 2.65 | 0.632 | 0.250 | 0.851 | 0.916 |
| 3.33 | 0.594 | 0.312 | 0.851 | 0.800 |
| 4.02 | 0.555 | 0.370 | 0.855 | 0.568 |
| 4.71 | 0.512 | 0.419 | 0.864 | 0.394 |
| 5.40 | 0.473 | 0.451 | 0.872 | 0.349 |

Hop 42 takes the ion from the site of atom 23 in cell [0 1 0] to that of atom 22. At the highest image its neighbours are Te at 2.77, I at 3.53, I at 3.67, Mg at 3.70, I at 3.87, I at 3.92 Å. The tries that converged had saddles at 0.932, 0.931 and 0.933 eV.

| Path (Å) | x | y | z | Energy (eV) |
| --- | --- | --- | --- | --- |
| 0.00 | 0.704 | 1.045 | 0.874 | 0.140 |
| 0.63 | 0.728 | 1.024 | 0.871 | 0.212 |
| 1.27 | 0.766 | 0.979 | 0.864 | 0.495 |
| 1.92 | 0.798 | 0.926 | 0.857 | 0.795 |
| 2.58 | 0.822 | 0.869 | 0.852 | 0.931 |
| 3.24 | 0.845 | 0.808 | 0.852 | 0.823 |
| 3.91 | 0.866 | 0.748 | 0.856 | 0.589 |
| 4.59 | 0.877 | 0.692 | 0.863 | 0.401 |
| 5.28 | 0.875 | 0.650 | 0.872 | 0.349 |

Hop 43 takes the ion from the site of atom 22 in cell [0 0 −1] to that of atom 14. At the highest image its neighbours are Te at 2.74, I at 3.70, I at 3.71, Mg at 3.73, I at 3.95, I at 3.95 Å. The tries that converged had saddles at 0.710, 0.712 and 0.712 eV.

| Path (Å) | x | y | z | Energy (eV) |
| --- | --- | --- | --- | --- |
| 0.00 | 0.880 | 0.637 | -0.124 | 0.001 |
| 0.75 | 0.912 | 0.637 | -0.094 | 0.071 |
| 1.48 | 0.944 | 0.646 | -0.059 | 0.285 |
| 2.21 | 0.964 | 0.661 | -0.020 | 0.581 |
| 2.93 | 0.975 | 0.680 | 0.020 | 0.710 |
| 3.55 | 0.973 | 0.699 | 0.051 | 0.599 |
| 4.15 | 0.960 | 0.719 | 0.081 | 0.375 |
| 4.74 | 0.934 | 0.737 | 0.109 | 0.194 |
| 5.32 | 0.913 | 0.750 | 0.130 | 0.141 |

Hop 44 takes the ion from the site of atom 20 in cell [0 0 −1] to that of atom 18. At the highest image its neighbours are Te at 2.74, I at 3.70, I at 3.70, Mg at 3.77, I at 3.94, I at 3.98 Å. The tries that converged had saddles at 0.708, 0.708 and 0.709 eV.

| Path (Å) | x | y | z | Energy (eV) |
| --- | --- | --- | --- | --- |
| 0.00 | 0.467 | 0.463 | -0.124 | 0.001 |
| 0.72 | 0.511 | 0.440 | -0.096 | 0.063 |
| 1.44 | 0.563 | 0.406 | -0.062 | 0.259 |
| 2.16 | 0.615 | 0.360 | -0.024 | 0.550 |
| 2.87 | 0.661 | 0.310 | 0.015 | 0.708 |
| 3.48 | 0.691 | 0.267 | 0.046 | 0.626 |
| 4.09 | 0.709 | 0.224 | 0.076 | 0.411 |
| 4.69 | 0.716 | 0.182 | 0.106 | 0.213 |
| 5.29 | 0.715 | 0.149 | 0.128 | 0.144 |

Hop 45 takes the ion from the site of atom 27 in cell [0 1 0] to that of atom 15. At the highest image its neighbours are Te at 3.27, Mg at 3.70, I at 3.83, I at 3.87, I at 3.90, I at 3.90 Å. The tries that converged had saddles at 1.703, 1.704 and 1.703 eV.

| Path (Å) | x | y | z | Energy (eV) |
| --- | --- | --- | --- | --- |
| 0.00 | 0.350 | 1.046 | 0.379 | 0.349 |
| 0.69 | 0.348 | 1.044 | 0.368 | 0.402 |
| 1.37 | 0.340 | 1.031 | 0.343 | 0.709 |
| 2.07 | 0.325 | 1.023 | 0.306 | 1.303 |
| 2.77 | 0.324 | 1.023 | 0.263 | 1.703 |
| 3.53 | 0.319 | 1.005 | 0.222 | 1.527 |
| 4.30 | 0.314 | 0.982 | 0.183 | 1.089 |
| 5.09 | 0.300 | 0.961 | 0.148 | 0.575 |
| 5.88 | 0.296 | 0.948 | 0.131 | 0.468 |

Hop 46 takes the ion from the site of atom 22 in cell [−1 0 −1] to that of atom 11. At the highest image its neighbours are Te at 3.14, Te at 3.17, I at 3.87, I at 3.89, I at 3.90, I at 3.91 Å. The tries that converged had saddles at 0.823, 0.823 and 0.823 eV.

| Path (Å) | x | y | z | Energy (eV) |
| --- | --- | --- | --- | --- |
| 0.00 | -0.127 | 0.645 | -0.123 | 0.142 |
| 0.65 | -0.106 | 0.614 | -0.095 | 0.187 |
| 1.30 | -0.079 | 0.578 | -0.063 | 0.334 |
| 1.95 | -0.045 | 0.541 | -0.030 | 0.574 |
| 2.61 | -0.002 | 0.500 | 0.001 | 0.823 |
| 3.25 | 0.041 | 0.461 | 0.029 | 0.585 |
| 3.91 | 0.076 | 0.423 | 0.063 | 0.340 |
| 4.56 | 0.105 | 0.386 | 0.096 | 0.187 |
| 5.22 | 0.128 | 0.354 | 0.124 | 0.142 |

Hop 47 takes the ion from the site of atom 20 in cell [0 0 −1] to that of atom 13. At the highest image its neighbours are Te at 3.14, Te at 3.16, I at 3.88, I at 3.88, I at 3.90, I at 3.91 Å. The tries that converged had saddles at 0.814, 0.814 and 0.814 eV.

| Path (Å) | x | y | z | Energy (eV) |
| --- | --- | --- | --- | --- |
| 0.00 | 0.468 | 0.453 | -0.123 | 0.142 |
| 0.67 | 0.470 | 0.462 | -0.095 | 0.189 |
| 1.34 | 0.474 | 0.473 | -0.062 | 0.338 |
| 2.00 | 0.484 | 0.484 | -0.028 | 0.579 |
| 2.65 | 0.499 | 0.500 | 0.002 | 0.814 |
| 3.32 | 0.515 | 0.516 | 0.032 | 0.560 |
| 3.98 | 0.526 | 0.527 | 0.066 | 0.325 |
| 4.64 | 0.530 | 0.538 | 0.098 | 0.185 |
| 5.29 | 0.530 | 0.547 | 0.124 | 0.144 |

Hop 48 takes the ion from the site of atom 25 in cell [0 0 0] to that of atom 16. At the highest image its neighbours are I at 3.10, I at 3.70, Mg at 3.96, I at 3.98, Te at 4.03, I at 4.06 Å. The tries that converged had saddles at 1.573, 1.573 and 1.573 eV.

| Path (Å) | x | y | z | Energy (eV) |
| --- | --- | --- | --- | --- |
| 0.00 | 0.249 | 0.752 | 0.623 | 0.001 |
| 0.78 | 0.261 | 0.758 | 0.640 | 0.101 |
| 1.57 | 0.290 | 0.772 | 0.675 | 0.615 |
| 2.36 | 0.323 | 0.772 | 0.719 | 1.269 |
| 3.15 | 0.328 | 0.778 | 0.765 | 1.573 |
| 3.85 | 0.338 | 0.791 | 0.803 | 1.270 |
| 4.54 | 0.320 | 0.814 | 0.837 | 0.814 |
| 5.24 | 0.286 | 0.839 | 0.864 | 0.552 |
| 5.96 | 0.281 | 0.848 | 0.877 | 0.489 |

A hop's forward barrier is its saddle less its start, and its backward one the saddle less its end. The last column is the furthest that any other atom ends from where it began, which is large when the hop rearranges its surroundings.

| Hop | Length (Å) | Start (eV) | Saddle (eV) | End (eV) | Forward (eV) | Back (eV) | Steps | Others move (Å) |
| --- | --- | --- | --- | --- | --- | --- | --- | --- |
| 1 | 4.01 | 0.349 | 0.805 | 0.000 | 0.457 | 0.805 | 54 | 0.53 |
| 2 | 4.02 | 0.000 | 0.814 | 0.349 | 0.814 | 0.465 | 43 | 0.52 |
| 3 | 4.07 | 0.475 | 1.483 | 0.468 | 1.008 | 1.014 | 63 | 0.43 |
| 4 | 4.07 | 0.471 | 1.468 | 0.470 | 0.997 | 0.997 | 62 | 0.43 |
| 5 | 4.07 | 0.471 | 1.474 | 0.468 | 1.003 | 1.006 | 53 | 0.42 |
| 6 | 4.08 | 0.470 | 1.485 | 0.483 | 1.015 | 1.002 | 47 | 0.42 |
| 7 | 4.08 | 0.142 | 0.574 | 0.144 | 0.432 | 0.430 | 50 | 0.57 |
| 8 | 4.08 | 0.473 | 1.498 | 0.485 | 1.025 | 1.013 | 72 | 0.44 |
| 9 | 4.09 | 0.472 | 1.513 | 0.489 | 1.041 | 1.023 | 63 | 0.45 |
| 10 | 4.09 | 0.473 | 1.502 | 0.491 | 1.028 | 1.011 | 48 | 0.44 |
| 11 | 4.09 | 0.475 | 1.714 | 0.349 | 1.239 | 1.365 | 58 | 0.36 |
| 12 | 4.09 | 0.490 | 1.520 | 0.469 | 1.029 | 1.051 | 59 | 0.45 |
| 13 | 4.09 | 0.001 | 0.613 | 0.144 | 0.612 | 0.469 | 47 | 0.45 |
| 14 | 4.09 | 0.000 | 0.617 | 0.142 | 0.617 | 0.475 | 60 | 0.46 |
| 15 | 4.10 | 0.483 | 1.530 | 0.483 | 1.047 | 1.047 | 63 | 0.46 |
| 16 | 4.11 | 0.000 | 0.372 | 0.000 | 0.372 | 0.372 | 43 | 0.59 |
| 17 | 4.11 | 0.142 | 0.822 | 0.000 | 0.680 | 0.822 | 62 | 0.42 |
| 18 | 4.11 | 0.142 | 0.998 | 0.143 | 0.857 | 0.855 | 78 | 0.34 |
| 19 | 4.12 | 0.143 | 0.827 | 0.000 | 0.684 | 0.827 | 123 | 0.41 |
| 20 | 4.12 | 0.141 | 0.993 | 0.143 | 0.852 | 0.850 | 72 | 0.35 |
| 21 | 4.12 | 0.469 | 1.401 | 0.469 | 0.931 | 0.932 | 53 | 0.54 |
| 22 | 4.12 | 0.472 | 1.408 | 0.474 | 0.937 | 0.934 | 45 | 0.52 |
| 23 | 4.13 | 0.484 | 1.363 | 0.476 | 0.879 | 0.887 | 71 | 0.54 |
| 24 | 4.13 | 0.476 | 1.422 | 0.470 | 0.946 | 0.951 | 45 | 0.54 |
| 25 | 4.14 | 0.474 | 1.428 | 0.468 | 0.954 | 0.960 | 46 | 0.53 |
| 26 | 4.14 | 0.488 | 1.393 | 0.468 | 0.904 | 0.924 | 42 | 0.54 |
| 27 | 4.14 | 0.471 | 1.430 | 0.476 | 0.960 | 0.955 | 58 | 0.55 |
| 28 | 4.14 | 0.484 | 1.336 | 0.491 | 0.852 | 0.845 | 61 | 0.54 |
| 29 | 4.14 | 0.469 | 1.395 | 0.483 | 0.926 | 0.912 | 58 | 0.54 |
| 30 | 4.14 | 0.143 | 1.828 | 0.491 | 1.685 | 1.337 | 85 | 0.38 |
| 31 | 4.14 | 0.485 | 1.398 | 0.472 | 0.913 | 0.925 | 47 | 0.53 |
| 32 | 4.15 | 0.485 | 1.340 | 0.488 | 0.854 | 0.851 | 61 | 0.52 |
| 33 | 4.15 | 0.475 | 1.387 | 0.489 | 0.913 | 0.898 | 42 | 0.55 |
| 34 | 4.15 | 0.486 | 1.718 | 0.142 | 1.232 | 1.576 | 101 | 0.36 |
| 35 | 4.15 | 0.001 | 0.423 | 0.001 | 0.422 | 0.422 | 43 | 0.57 |
| 36 | 4.15 | 0.488 | 1.411 | 0.470 | 0.923 | 0.941 | 49 | 0.54 |
| 37 | 4.16 | 0.471 | 1.414 | 0.490 | 0.942 | 0.923 | 58 | 0.56 |
| 38 | 4.16 | 0.484 | 1.420 | 0.470 | 0.936 | 0.949 | 72 | 0.54 |
| 39 | 4.16 | 0.349 | 0.900 | 0.000 | 0.551 | 0.899 | 58 | 0.52 |
| 40 | 4.16 | 0.000 | 0.899 | 0.348 | 0.899 | 0.550 | 50 | 0.54 |
| 41 | 4.17 | 0.144 | 0.916 | 0.349 | 0.772 | 0.567 | 57 | 0.39 |
| 42 | 4.17 | 0.140 | 0.931 | 0.349 | 0.791 | 0.582 | 50 | 0.39 |
| 43 | 4.18 | 0.001 | 0.710 | 0.141 | 0.709 | 0.570 | 53 | 0.50 |
| 44 | 4.18 | 0.001 | 0.708 | 0.144 | 0.707 | 0.564 | 55 | 0.49 |
| 45 | 4.18 | 0.349 | 1.703 | 0.468 | 1.353 | 1.234 | 71 | 0.35 |
| 46 | 4.19 | 0.142 | 0.823 | 0.142 | 0.681 | 0.681 | 83 | 0.32 |
| 47 | 4.19 | 0.142 | 0.814 | 0.144 | 0.672 | 0.671 | 69 | 0.32 |
| 48 | 4.19 | 0.001 | 1.573 | 0.489 | 1.572 | 1.084 | 65 | 0.39 |

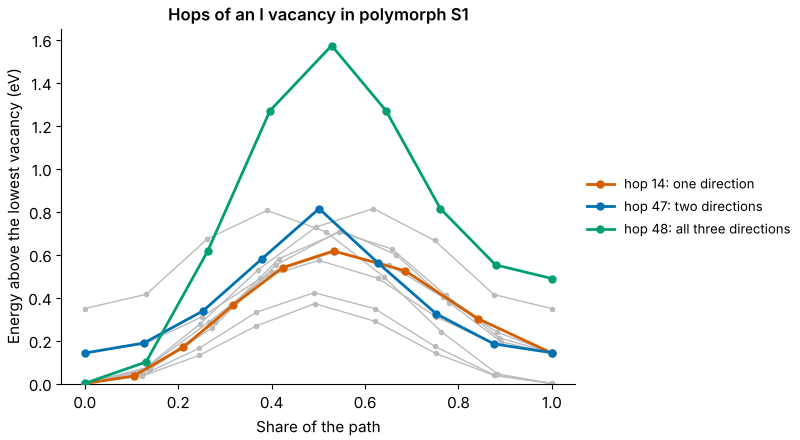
The energy along the ten lowest hops of an I vacancy in polymorph S1, and 1 more that opens a way across, with a point for each image of the band. The coloured ones are those that first open a way across the crystal.

The ends also give a vacancy's energy on each kind of site. Where the lowest and highest differ, the vacancy can relax in more than one way.

| Atoms | Lowest end (eV) | Highest end (eV) |
| --- | --- | --- |
| 14 and 19 | 0.000 | 0.001 |
| 16 and 18 | 0.000 | 0.001 |
| 11 and 22 | 0.140 | 0.142 |
| 13 and 20 | 0.142 | 0.144 |
| 15 and 23 | 0.348 | 0.349 |
| 27 and 28 | 0.468 | 0.471 |
| 9 and 12 | 0.469 | 0.472 |
| 17 and 21 | 0.473 | 0.476 |
| 10 and 24 | 0.483 | 0.486 |
| 25 and 26 | 0.488 | 0.491 |

An easy hop may only rattle a vacancy between two sites. So the hops and their copies under the symmetry were added in order of their saddles, until they joined a site to its own image in another cell. That saddle, measured from the lowest vacancy, is the barrier to crossing the crystal.

| Crosses | Barrier (eV) | Set by hop |
| --- | --- | --- |
| along [1 0 0] | 0.617 | 14 |
| within the (0 0 1) planes | 0.814 | 47 |
| in all three directions | 1.573 | 48 |

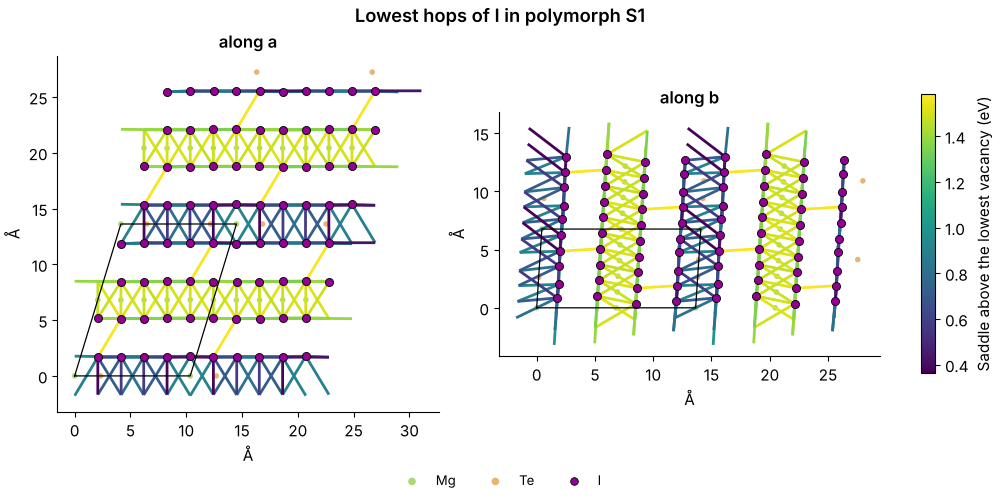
The I sites of polymorph S1 (outlined) and the hops between them whose saddles lie at most 1.57 eV above the lowest vacancy, drawn as straight lines and coloured by that height. They cross the crystal in all three directions. The black outline is the smallest cell (a, b, c = 7.17, 10.96, 14.43 Å; α, β, γ = 71°, 81°, 71°), whose axes needn't be the conventional cell's. Hops that overlap in projection may lie at different depths.

A vacancy's strain and charge reach its images, so the limiting hops were found again in 3×2×2 cells (336 sites, 19.8 Å wide). The largest of the changes in a hop's forward barrier, its backward barrier and its saddle's height above the band's lowest point is taken as the error, or 0.01 eV if it's less.

| Hop | The band's energies in the larger box (eV) | Forward and back there (eV) | In the first box (eV) |
| --- | --- | --- | --- |
| 14 | 0.000, 0.072, 0.296, 0.535, 0.616, 0.549, 0.407, 0.251, 0.164 | 0.616, 0.452 | 0.617, 0.475 |
| 47 | 0.000, 0.052, 0.202, 0.455, 0.607, 0.429, 0.187, 0.046, 0.002 | 0.607, 0.605 | 0.672, 0.671 |
| 48 | 0.000, 0.067, 0.533, 1.176, 1.494, 1.234, 0.782, 0.526, 0.465 | 1.494, 1.029 | 1.572, 1.084 |

An I vacancy crosses the crystal along [1 0 0] over 0.62 ± 0.02 eV, within the (0 0 1) planes over 0.81 ± 0.07 eV and in all three directions over 1.57 ± 0.08 eV. The error is the change in the limiting hop's own barrier in a larger box,
  though a way in more directions may need an earlier row's hop too, and share its error. It leaves out any change in that hop's height above the lowest vacancy, and the potential's own error.

With no vacancies put in, no diffusion of I through the framework was resolved in 40 ps at up to 975 K.

### A check in DFT

Hop 14, which sets a crossing, was found again in 2×1×1 cells (55 atoms, 9.9 Å wide). VASP then gave the energies of its lower end and its saddle in r²SCAN+rVV10, at 600 eV on a 2×2×2 mesh, with the same charge and without relaxing again. The forces that DFT finds there show how far the geometries are from its own.

| Point | Energy (eV) | Gap (eV) | Largest force (eV/Å) | Root mean square (eV/Å) | On the ion (eV/Å) |
| --- | --- | --- | --- | --- | --- |
| Lower end | -1146.8699 | 1.46 | 0.311 | 0.129 | 0.207 |
| Saddle | -1146.2785 | 1.09 | 0.230 | 0.117 | 0.193 |

In the potential, that box's band has energies of 0.000, 0.063, 0.278, 0.512, 0.598, 0.534, 0.388, 0.232, 0.150 eV, so its barrier is 0.598 − (0.000) = 0.598 eV. DFT's is -1146.2785 − (-1146.8699) = 0.591 eV.

For one limiting hop in a box of 55 atoms, r²SCAN+rVV10 gives 0.59 eV at the potential's geometries, where the potential gives 0.60. This is the hop's own barrier, from its lower end, which in the first box was 0.62 eV.

### Diffusion of I with vacancies

A perfect crystal this small has no vacancies, so 5 of its 240 I ions were taken out, the first at random and the rest far from it, and the cell was given a charge of +5. That stands for a doped sample whose dopants don't trap the vacancies. Each run had the lattice of the perfect crystal at its temperature, settled for 10 ps and was followed for 120 ps. D is a sixth of the slope of the mean squared displacement, between a tenth and four tenths of the run, with an error from resampling the ions. A hop is a move of over 1.8 Å in 2 ps. A run counts if under a tenth of the other atoms ended over 2 Å from where they began, and either D is over three times its error with ten ions beyond 2 Å, or over twice its error with five beyond 6 Å.

| Time (ps) | 700 K (Å²) | 770 K (Å²) | 840 K (Å²) | 910 K (Å²) | 980 K (Å²) |
| --- | --- | --- | --- | --- | --- |
| 0.1 | 0.116 | 0.130 | 0.143 | 0.155 | 0.166 |
| 0.2 | 0.302 | 0.341 | 0.376 | 0.411 | 0.442 |
| 0.3 | 0.412 | 0.472 | 0.525 | 0.584 | 0.635 |
| 0.6 | 0.476 | 0.565 | 0.626 | 0.736 | 0.823 |
| 1.1 | 0.447 | 0.569 | 0.598 | 0.755 | 0.887 |
| 2.0 | 0.457 | 0.594 | 0.592 | 0.799 | 0.932 |
| 3.7 | 0.397 | 0.497 | 0.554 | 0.767 | 0.952 |
| 6.6 | 0.445 | 0.583 | 0.594 | 0.881 | 1.058 |
| 12.0 | 0.460 | 0.578 | 0.581 | 0.950 | 1.231 |
| 18.0 | 0.468 | 0.623 | 0.627 | 1.068 | 1.388 |
| 24.0 | 0.480 | 0.620 | 0.609 | 1.105 | 1.580 |
| 30.0 | 0.505 | 0.630 | 0.633 | 1.202 | 1.740 |
| 36.0 | 0.502 | 0.672 | 0.648 | 1.352 | 1.921 |
| 42.0 | 0.504 | 0.653 | 0.643 | 1.465 | 2.050 |
| 48.0 | 0.522 | 0.690 | 0.666 | 1.519 | 2.238 |

The Nernst–Einstein conductivity is σ = n q² D / kT, which takes the ions to move independently. The second conductivity uses the displacement of all the ions together over 5 ps, which includes their correlations but is noisier, and counts hops that are later undone. Where under two ions went beyond 6 Å, the motion may be only local, and both are upper limits.

| T (K) | Hops | Ions beyond 2 Å | Beyond 6 Å | Other atoms moved (%) | D (cm²/s) | Principal values of D (cm²/s) | σ, independent (S/cm) | σ, together (S/cm) |
| --- | --- | --- | --- | --- | --- | --- | --- | --- |
| 700 | 7 | 5 | 0 | 0 | not resolved |  |  |  |
| 770 | 9 | 7 | 0 | 0 | not resolved |  |  |  |
| 840 | 12 | 5 | 0 | 0 | not resolved |  |  |  |
| 910 | 62 | 23 | 1 | 0 | at most 2.72e-7 ± 5.62e-8 | 3.71e-7, 2.93e-7, 1.53e-7 | 9.79e-3 | 1.02e-1 ± 2.17e-2 |
| 980 | 109 | 30 | 3 | 2 | 4.65e-7 ± 1.10e-7 | 6.13e-7, 4.08e-7, 3.73e-7 | 1.53e-2 | 9.18e-2 ± 1.33e-2 |

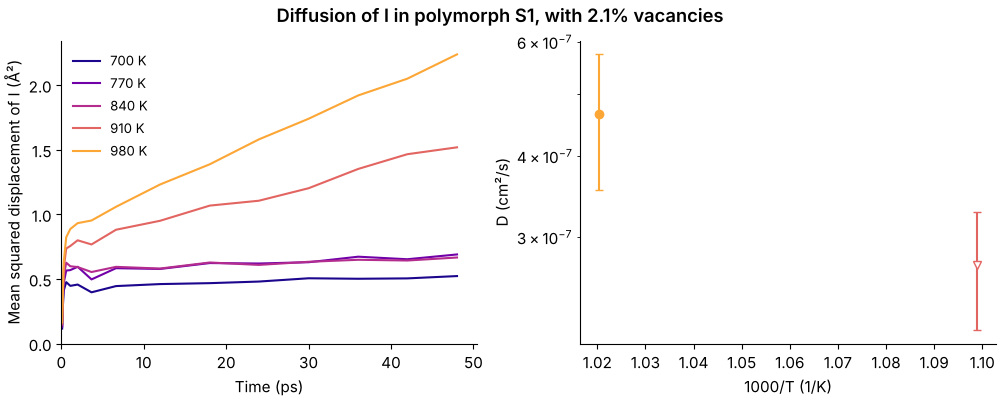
The mean squared displacement of I in polymorph S1 with 2.1% of its sites empty, and its diffusion coefficient against inverse temperature in the runs with a resolved D and an intact framework. Open triangles are upper limits, from runs in which under two ions went 6 Å, and no line is fitted to them.

At 980 K the slope is 0.02787 Å²/ps, so D = 0.02787/6 Å²/ps = 4.65 × 10⁻⁷ cm²/s. There n = 235/13506 Å³ = 1.74 × 10²² cm⁻³, q = e and kT = 0.0844 eV. So σ = 1.74 × 10²² × 1.602 × 10⁻¹⁹ × 4.65 × 10⁻⁷ / 0.0844 = 1.53 × 10⁻² S/cm.

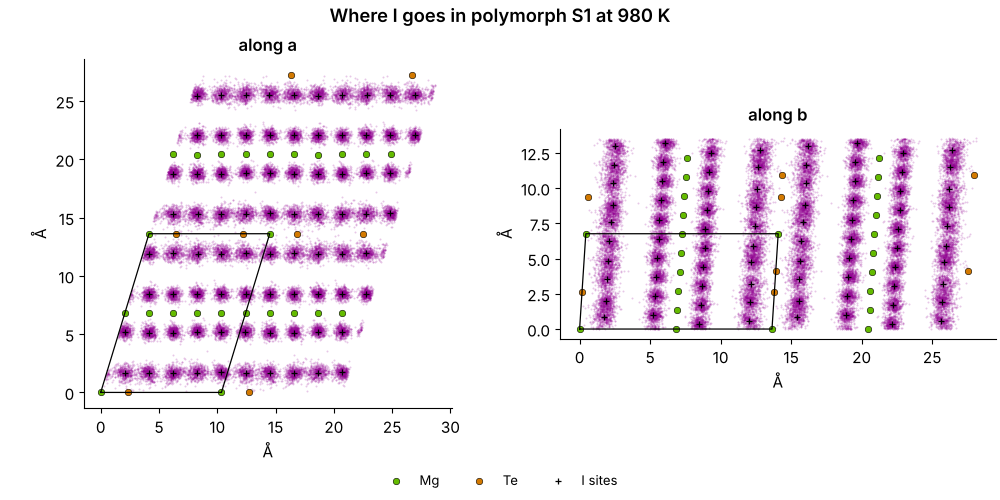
The positions that I took in polymorph S1 at 980 K (small dots), from 41 frames folded into one cell and repeated. Crosses are its sites at rest, and circles the other atoms.

With 5 vacancies on 240 I sites (2.1%), I has a D of 4.6 × 10⁻⁷ cm²/s at 980 K, which by Nernst and Einstein is a conductivity of 1.5 × 10⁻² S/cm. Under three of the runs that count showed ions travelling beyond 6 Å, which is too few for an activation energy. The number of vacancies was chosen and not calculated, and an undoped crystal would usually have far fewer and conduct less.

Further known sources of error: forms, sites, paths or phases that the search missed.

## NMR shieldings of Mg3TeI10, polymorph S1

A magnetic field drives currents in the electrons, whose own field at a nucleus is −σB. The shielding tensor σ has principal values σ₁₁ ≤ σ₂₂ ≤ σ₃₃. Their mean is the isotropic shielding, which places a line under fast spinning. The span σ₃₃ − σ₁₁ and the skew, 3(mean − σ₂₂)/span, give the shape of a powder's line at rest. A spectrum shows shifts and not shieldings, δ = σ(reference) − σ, so each reference here is calculated too.

VASP finds the currents by linear response with gauge-including projectors (GIPAW), at a cutoff of 600 eV and with scalar relativity. It has that response neither for hybrids nor with the kinetic-energy density, so the functional is r²SCAN-L, the form of r²SCAN that takes the density's Laplacian in its place, on the structures as r²SCAN+rVV10 relaxed them. Its gaps are too narrow, which tends to stretch the differences between sites. The k-meshes are moved off Γ, which makes them converge faster, and each crystal is run on two. Their difference is the error bar, which leaves out the functional's error, vibrations and spin–orbit coupling. That last omission matters at and beside Te, I.

VASP lists each atom's tensor without and with the field of the sample's own magnetisation. The first is used here, and that field is added for a sphere from the valence electrons' susceptibility, since spherical cores add nothing to another nucleus's isotropic shielding. VASP has two approximations to that susceptibility, and this is the one called vGv, whereas its own second column takes pGv. The tensors are then averaged over the crystal's symmetry, of which VASP may use only a part.

Polymorph S1 has the space group P-1 and 28 atoms in its cell.

For reference, MgI2 and TeI4 are relaxed in the same way and put through the same calculation. They made up the lowest mixture of competing phases at 0 K in the learned potential of the structure search. DFT may favour another mixture, so a sample that split could hold other phases, with other spectra.

### Mg3TeI10, polymorph S1

Within 0.02 Å its space group is P-1, and its cell of 28 atoms has these vectors in Å, which fix x, y and z: a₁ = (-7.2247, 0.0000, 0.0000); a₂ = (-3.6115, -10.4396, 0.0000); a₃ = (2.4398, 4.2126, 13.7915). Each atom's number in VASP's tables for this cell (a supercell has its own), its site and its fractional coordinates are:

```
  1 Mg1   0.59940 0.79993 0.49891
  2 Mg2   0.20098 0.59966 0.49945
  3 Mg2   0.79902 0.40034 0.50055
  4 Mg3   0.00000 0.00000 0.50000
  5 Mg4   0.00000 0.00000 0.00000
  6 Mg1   0.40060 0.20007 0.50109
  7 Te1   0.61365 0.77270 0.99999
  8 Te1   0.38635 0.22730 0.00001
  9 I1    0.54921 0.64923 0.61935
 10 I2    0.85044 0.55068 0.37874
 11 I3    0.87732 0.64851 0.12551
 12 I1    0.45079 0.35077 0.38065
 13 I4    0.47467 0.45315 0.12558
 14 I5    0.08294 0.24894 0.12360
 15 I6    0.70055 0.05156 0.12740
 16 I7    0.71802 0.14820 0.87608
 17 I8    0.05054 0.15236 0.38045
 18 I7    0.28198 0.85180 0.12392
 19 I5    0.91706 0.75106 0.87641
 20 I4    0.52533 0.54685 0.87442
 21 I8    0.94946 0.84764 0.61955
 22 I3    0.12267 0.35149 0.87449
 23 I6    0.29945 0.94844 0.87260
 24 I2    0.14956 0.44932 0.62126
 25 I9    0.75082 0.24925 0.62211
 26 I9    0.24918 0.75075 0.37789
 27 I10   0.65043 0.95292 0.38028
 28 I10   0.34957 0.04709 0.61972
```

| Site | Atoms in the cell | Neighbours (within 1.2 times either atom's nearest, as they are or scaled by covalent radii, with no atom but hydrogen between; a cation among anions lists only those) |
| --- | --- | --- |
| Mg1 | 2 | 6 I at 2.92–2.93 Å |
| Mg2 | 2 | 6 I at 2.92–2.94 Å |
| Mg3 | 1 | 6 I at 2.92–2.94 Å |
| Mg4 | 1 | 6 I at 2.88–2.94 Å |
| Te1 | 2 | 6 I at 2.77–3.24 Å |
| I1 | 2 | 3 Mg at 2.92 Å |
| I2 | 2 | 3 Mg at 2.93–2.94 Å |
| I3 | 2 | 1 Te at 2.77 Å |
| I4 | 2 | 1 Te at 2.77 Å |
| I5 | 2 | 1 Mg at 2.94 Å; 1 Te at 2.97 Å |
| I6 | 2 | 1 Mg at 2.88 Å; 2 Te at 3.23 Å |
| I7 | 2 | 1 Mg at 2.94 Å; 1 Te at 2.97 Å |
| I8 | 2 | 3 Mg at 2.93 Å |
| I9 | 2 | 3 Mg at 2.93–2.94 Å |
| I10 | 2 | 3 Mg at 2.92–2.92 Å |

The main mesh makes the crystal repeat after at least 28.9 Å, with 24 k-points. On it r²SCAN-L's least direct gap is 1.97 eV. VASP's susceptibility, in 10⁻⁶ cm³ per mole of cells, and its tensors, in ppm, are:

```
Approximate magnetic susceptibility, vGv (10^-6 cm^3/mole)
     1       -559.693884         -0.344085          2.770176
     2         -0.486002       -560.111412          0.024159
     3          4.176454          0.149735       -560.013330

CSA tensor (J. Mason, Solid State Nucl. Magn. Reson. 2, 285 (1993))
  for chemical shielding  (including the isotropic core contribution)
  BDIR labels direction of applied magnetic field (i.e. B0)
  For BDIR==1, B0 along x-axis, etc.
  Induced field listed along cartesian directions for each BDIR
 ------------------------------------------------------------------------------------------
                 EXCLUDING G=0 CONTRIBUTION              INCLUDING G=0 CONTRIBUTION
 ------------------------------------------------------------------------------------------
  ion  BDIR            X           Y           Z                X           Y           Z
          (   iso_shield        span        skew ) (   iso_shield        span        skew )
 ------------------------------------------------------------------------------------------
    1     1     566.9691      0.0895      0.3208         578.6485      0.0947      0.3364
          2       0.0746    567.2248      0.1067           0.0818    578.9102      0.1067
          3       0.3622      0.1442    564.0509           0.3342      0.1444    575.7166
          (     566.0816      3.2574     -0.8207 ) (     577.7584      3.2784     -0.8137 )
    2     1     567.0987     -0.2089     -0.0796         578.7780     -0.2037     -0.0640
          2      -0.2280    567.2346     -0.4291          -0.2208    578.9200     -0.4292
          3      -0.0171     -0.4106    563.8597          -0.0451     -0.4104    575.5253
          (     566.0643      3.6171     -0.7452 ) (     577.7411      3.6286     -0.7516 )
    3     1     567.0987     -0.2089     -0.0796         578.7780     -0.2037     -0.0640
          2      -0.2280    567.2346     -0.4291          -0.2208    578.9200     -0.4292
          3      -0.0171     -0.4106    563.8597          -0.0451     -0.4104    575.5253
          (     566.0643      3.6171     -0.7452 ) (     577.7411      3.6286     -0.7516 )
    4     1     567.2503      0.1537     -0.5662         578.9297      0.1589     -0.5506
          2       0.2070    566.6621      0.5420           0.2142    578.3475      0.5419
          3      -0.4705      0.4221    563.8011          -0.4985      0.4222    575.4667
          (     565.9045      3.7047     -0.6659 ) (     577.5813      3.7233     -0.6677 )
    5     1     558.0217      0.0591     -8.8070         569.7011      0.0643     -8.7914
          2       0.0429    565.5014      0.0662           0.0500    577.1868      0.0661
          3      -6.7600      0.1025    558.4578          -6.7880      0.1026    570.1234
          (     560.6603     15.5749     -0.9324 ) (     572.3371     15.5866     -0.9334 )
    6     1     566.9691      0.0895      0.3208         578.6485      0.0947      0.3364
          2       0.0746    567.2248      0.1067           0.0818    578.9102      0.1067
          3       0.3622      0.1442    564.0509           0.3342      0.1444    575.7166
          (     566.0816      3.2574     -0.8207 ) (     577.7584      3.2784     -0.8137 )
    7     1    1465.7008      4.1170   -198.1913        1477.3802      4.1223   -198.1757
          2       3.3584   1877.4436     -0.7866           3.3655   1889.1290     -0.7866
          3    -154.5373      1.5419   1559.1264        -154.5653      1.5420   1570.7920
          (    1634.0903    547.5344     -0.3328 ) (    1645.7671    547.5517     -0.3328 )
    8     1    1465.7008      4.1170   -198.1913        1477.3802      4.1223   -198.1757
          2       3.3584   1877.4436     -0.7866           3.3655   1889.1290     -0.7866
          3    -154.5373      1.5419   1559.1264        -154.5653      1.5420   1570.7920
          (    1634.0903    547.5344     -0.3328 ) (    1645.7671    547.5517     -0.3328 )
    9     1    4216.2593    -20.6992      5.6841        4227.9387    -20.6940      5.6997
          2     -27.9754   4218.3388     -0.8672         -27.9682   4230.0242     -0.8672
          3      11.6452     16.5852   4117.0686          11.6172     16.5853   4128.7343
          (    4183.8889    126.3529     -0.2567 ) (    4195.5657    126.3617     -0.2569 )
   10     1    4174.7806      0.1826     -2.7742        4186.4600      0.1878     -2.7586
          2       7.0145   4196.7121      0.4331           7.0217   4208.3975      0.4331
          3      -6.9603      3.3745   4137.8216          -6.9882      3.3746   4149.4872
          (    4169.7714     60.2104     -0.2559 ) (    4181.4483     60.2332     -0.2559 )
   11     1    2347.5760   -544.6372   -688.6679        2359.2554   -544.6320   -688.6523
          2    -470.4224   2926.8710    700.1340        -470.4152   2938.5564    700.1340
          3    -724.8392    857.7969   2928.7728        -724.8672    857.7970   2940.4385
          (    2734.4066   2250.4700      0.7053 ) (    2746.0834   2250.4770      0.7053 )
   12     1    4216.2593    -20.6992      5.6841        4227.9387    -20.6940      5.6997
          2     -27.9754   4218.3388     -0.8672         -27.9682   4230.0242     -0.8672
          3      11.6452     16.5852   4117.0686          11.6172     16.5853   4128.7343
          (    4183.8889    126.3529     -0.2567 ) (    4195.5657    126.3617     -0.2569 )
   13     1    2330.1674    545.4732   -694.5614        2341.8468    545.4784   -694.5458
          2     468.3786   2934.0354   -711.8918         468.3858   2945.7208   -711.8919
          3    -722.5832   -867.8084   2923.3092        -722.6112   -867.8083   2934.9748
          (    2729.1707   2272.6474      0.7003 ) (    2740.8475   2272.6605      0.7003 )
   14     1    3849.2501    194.3470    674.7558        3860.9295    194.3522    674.7714
          2     255.2636   2802.9856    276.7170         255.2708   2814.6710    276.7170
          3     749.7384    226.6942   3153.7864         749.7104    226.6943   3165.4521
          (    3268.6740   1732.9304      0.7844 ) (    3280.3508   1732.9231      0.7844 )
   15     1    3475.9718      0.9715   -341.6354        3487.6512      0.9768   -341.6198
          2      -0.1969   3877.9874     -3.5609          -0.1897   3889.6728     -3.5609
          3    -363.0184     -2.4699   3584.1255        -363.0464     -2.4698   3595.7911
          (    3646.0282    713.6101     -0.9722 ) (    3657.7050    713.6228     -0.9722 )
   16     1    3852.6366   -200.7064    667.2690        3864.3160   -200.7012    667.2846
          2    -260.3194   2818.0621   -274.4647        -260.3123   2829.7475   -274.4648
          3     736.3228   -229.4468   3174.0219         736.2948   -229.4467   3185.6876
          (    3281.5736   1711.6743      0.7915 ) (    3293.2504   1711.6670      0.7914 )
   17     1    4183.0326     13.4572    -19.0007        4194.7120     13.4624    -18.9851
          2      14.9351   4155.5279     -2.9179          14.9423   4167.2133     -2.9180
          3     -18.0749    -11.9778   4128.4130         -18.1029    -11.9777   4140.0786
          (    4155.6578     72.6149      0.2536 ) (    4167.3347     72.6372      0.2534 )
   18     1    3852.6366   -200.7064    667.2690        3864.3160   -200.7012    667.2846
          2    -260.3194   2818.0621   -274.4647        -260.3123   2829.7475   -274.4648
          3     736.3228   -229.4468   3174.0219         736.2948   -229.4467   3185.6876
          (    3281.5736   1711.6743      0.7915 ) (    3293.2504   1711.6670      0.7914 )
   19     1    3849.2501    194.3470    674.7558        3860.9295    194.3522    674.7714
          2     255.2636   2802.9856    276.7170         255.2708   2814.6710    276.7170
          3     749.7384    226.6942   3153.7864         749.7104    226.6943   3165.4521
          (    3268.6740   1732.9304      0.7844 ) (    3280.3508   1732.9231      0.7844 )
   20     1    2330.1674    545.4732   -694.5614        2341.8468    545.4784   -694.5458
          2     468.3786   2934.0354   -711.8918         468.3858   2945.7208   -711.8919
          3    -722.5832   -867.8084   2923.3092        -722.6112   -867.8083   2934.9748
          (    2729.1707   2272.6474      0.7003 ) (    2740.8475   2272.6605      0.7003 )
   21     1    4183.0326     13.4572    -19.0007        4194.7120     13.4624    -18.9851
          2      14.9351   4155.5279     -2.9179          14.9423   4167.2133     -2.9180
          3     -18.0749    -11.9778   4128.4130         -18.1029    -11.9777   4140.0786
          (    4155.6578     72.6149      0.2536 ) (    4167.3347     72.6372      0.2534 )
   22     1    2347.5760   -544.6372   -688.6679        2359.2554   -544.6320   -688.6523
          2    -470.4224   2926.8710    700.1340        -470.4152   2938.5564    700.1340
          3    -724.8392    857.7969   2928.7728        -724.8672    857.7970   2940.4385
          (    2734.4066   2250.4700      0.7053 ) (    2746.0834   2250.4770      0.7053 )
   23     1    3475.9718      0.9715   -341.6354        3487.6512      0.9768   -341.6198
          2      -0.1969   3877.9874     -3.5609          -0.1897   3889.6728     -3.5609
          3    -363.0184     -2.4699   3584.1255        -363.0464     -2.4698   3595.7911
          (    3646.0282    713.6101     -0.9722 ) (    3657.7050    713.6228     -0.9722 )
   24     1    4174.7806      0.1826     -2.7742        4186.4600      0.1878     -2.7586
          2       7.0145   4196.7121      0.4331           7.0217   4208.3975      0.4331
          3      -6.9603      3.3745   4137.8216          -6.9882      3.3746   4149.4872
          (    4169.7714     60.2104     -0.2559 ) (    4181.4483     60.2332     -0.2559 )
   25     1    4217.4161     -2.8860     -1.8943        4229.0955     -2.8807     -1.8787
          2     -12.2525   4198.7336     -8.1237         -12.2454   4210.4190     -8.1238
          3       6.2263     -9.3533   4151.9823           6.1984     -9.3531   4163.6479
          (    4189.3773     70.0766     -0.3379 ) (    4201.0541     70.0853     -0.3383 )
   26     1    4217.4161     -2.8860     -1.8943        4229.0955     -2.8807     -1.8787
          2     -12.2525   4198.7336     -8.1237         -12.2454   4210.4190     -8.1238
          3       6.2263     -9.3533   4151.9823           6.1984     -9.3531   4163.6479
          (    4189.3773     70.0766     -0.3379 ) (    4201.0541     70.0853     -0.3383 )
   27     1    4191.3769      6.1636      5.6346        4203.0562      6.1688      5.6502
          2      13.9905   4230.2720      3.7925          13.9977   4241.9574      3.7925
          3      -2.2020     -6.3135   4114.7554          -2.2299     -6.3134   4126.4210
          (    4178.8014    118.0357     -0.2585 ) (    4190.4782    118.0577     -0.2585 )
   28     1    4191.3769      6.1636      5.6346        4203.0562      6.1688      5.6502
          2      13.9905   4230.2720      3.7925          13.9977   4241.9574      3.7925
          3      -2.2020     -6.3135   4114.7554          -2.2299     -6.3134   4126.4210
          (    4178.8014    118.0357     -0.2585 ) (    4190.4782    118.0577     -0.2585 )
```

The susceptibility's mean is -559.9. For a cell of 1040.2 Å³ that is -0.894×10⁻⁶ by volume, so the sample's own field adds −(8π/3) × (-0.894) = 7.49 ppm. Atom 1's tensor without that term has the diagonal 566.97, 567.22, 564.05, whose mean is 566.08. With the term, and averaged over like atoms, Mg1 has 573.57 ppm. Like atoms differ by at most 0.00 ppm before they are averaged.

| Site | σ₁₁ | σ₂₂ | σ₃₃ | Isotropic |
| --- | --- | --- | --- | --- |
| Mg1 | 571.5 | 574.4 | 574.8 | 573.6 |
| Mg2 | 571.3 | 574.5 | 574.9 | 573.6 |
| Mg3 | 571.1 | 574.2 | 574.8 | 573.4 |
| Mg4 | 557.9 | 573.0 | 573.6 | 568.1 |
| Te1 | 1337.4 | 1702.4 | 1885.0 | 1641.6 |
| I1 | 4122.8 | 4202.2 | 4249.1 | 4191.4 |
| I2 | 4144.6 | 4182.4 | 4204.8 | 4177.3 |
| I3 | 1881.2 | 2212.8 | 4131.7 | 2741.9 |
| I4 | 1865.6 | 2206.1 | 4138.3 | 2736.7 |
| I5 | 2636.3 | 2823.1 | 4369.2 | 3276.2 |
| I6 | 3181.0 | 3884.8 | 3894.7 | 3653.5 |
| I7 | 2659.0 | 2837.5 | 4370.6 | 3289.1 |
| I8 | 4129.9 | 4157.0 | 4202.5 | 4163.1 |
| I9 | 4157.9 | 4204.8 | 4227.9 | 4196.9 |
| I10 | 4122.2 | 4196.5 | 4240.2 | 4186.3 |

The coarser mesh makes the crystal repeat after at least 21.7 Å, with 12 k-points. On it r²SCAN-L's least direct gap is 1.99 eV. VASP's susceptibility, in 10⁻⁶ cm³ per mole of cells, and its tensors, in ppm, are:

```
Approximate magnetic susceptibility, vGv (10^-6 cm^3/mole)
     1       -555.677002          0.597311          1.370274
     2          1.224948       -557.958585         -0.949134
     3          3.125727         -0.739775       -541.459089

CSA tensor (J. Mason, Solid State Nucl. Magn. Reson. 2, 285 (1993))
  for chemical shielding  (including the isotropic core contribution)
  BDIR labels direction of applied magnetic field (i.e. B0)
  For BDIR==1, B0 along x-axis, etc.
  Induced field listed along cartesian directions for each BDIR
 ------------------------------------------------------------------------------------------
                 EXCLUDING G=0 CONTRIBUTION              INCLUDING G=0 CONTRIBUTION
 ------------------------------------------------------------------------------------------
  ion  BDIR            X           Y           Z                X           Y           Z
          (   iso_shield        span        skew ) (   iso_shield        span        skew )
 ------------------------------------------------------------------------------------------
    1     1     567.2803      0.0015      0.3800         578.9034     -0.0063      0.4223
          2      -0.2085    567.4536     -0.0003          -0.2269    579.1034      0.0153
          3       0.4431     -0.4075    564.7256           0.4113     -0.3944    576.0972
          (     566.4865      2.9035     -0.7980 ) (     578.0347      3.1720     -0.7974 )
    2     1     567.3606     -0.3648     -0.0297         578.9837     -0.3725      0.0126
          2      -0.3171    567.3599     -0.4622          -0.3355    579.0096     -0.4466
          3       0.0556     -0.7864    564.4338           0.0237     -0.7733    575.8054
          (     566.3848      3.4619     -0.6043 ) (     577.9329      3.7186     -0.6148 )
    3     1     567.3606     -0.3648     -0.0297         578.9837     -0.3725      0.0126
          2      -0.3171    567.3599     -0.4622          -0.3355    579.0096     -0.4466
          3       0.0556     -0.7864    564.4338           0.0237     -0.7733    575.8054
          (     566.3848      3.4619     -0.6043 ) (     577.9329      3.7186     -0.6148 )
    4     1     567.2747     -0.0469     -0.2748         578.8978     -0.0546     -0.2325
          2       0.5900    566.5972      0.6676           0.5715    578.2469      0.6832
          3      -0.2296      0.0686    564.1919          -0.2615      0.0816    575.5636
          (     566.0213      3.2645     -0.5126 ) (     577.5694      3.5046     -0.5653 )
    5     1     558.2658     -0.0285     -8.7312         569.8889     -0.0362     -8.6889
          2      -0.0154    566.0633      0.0584          -0.0338    577.7130      0.0741
          3      -5.8411      0.6356    560.6917          -5.8730      0.6487    572.0633
          (     561.6736     14.8637     -0.8689 ) (     573.2217     14.8453     -0.8842 )
    6     1     567.2803      0.0015      0.3800         578.9034     -0.0063      0.4223
          2      -0.2085    567.4536     -0.0003          -0.2269    579.1034      0.0153
          3       0.4431     -0.4075    564.7256           0.4113     -0.3944    576.0972
          (     566.4865      2.9035     -0.7980 ) (     578.0347      3.1720     -0.7974 )
    7     1    1488.5855     15.4964   -200.0458        1500.2086     15.4887   -200.0035
          2       1.9391   1899.2854     -1.9445           1.9206   1910.9351     -1.9288
          3    -153.1027     38.6672   1521.0413        -153.1346     38.6802   1532.4130
          (    1636.3040    573.2983     -0.2384 ) (    1647.8522    573.4348     -0.2380 )
    8     1    1488.5855     15.4964   -200.0458        1500.2086     15.4887   -200.0035
          2       1.9391   1899.2854     -1.9445           1.9206   1910.9351     -1.9288
          3    -153.1027     38.6672   1521.0413        -153.1346     38.6802   1532.4130
          (    1636.3040    573.2983     -0.2384 ) (    1647.8522    573.4348     -0.2380 )
    9     1    4216.2558    -21.4684      7.7711        4227.8789    -21.4761      7.8134
          2     -31.2080   4220.0617     -1.5583         -31.2264   4231.7114     -1.5427
          3       7.5116     14.4580   4165.0322           7.4797     14.4711   4176.4038
          (    4200.4499     82.8597      0.1947 ) (    4211.9981     83.1216      0.1920 )
   10     1    4163.6202      0.3096     -4.8250        4175.2433      0.3019     -4.7827
          2       2.3500   4196.7193     -1.3457           2.3316   4208.3690     -1.3300
          3      -7.1108      4.8306   4183.1348          -7.1427      4.8436   4194.5064
          (    4181.1581     35.0983     -0.3004 ) (    4192.7062     35.1393     -0.2864 )
   11     1    2366.6581   -495.4542   -732.4835        2378.2812   -495.4620   -732.4412
          2    -430.5975   2936.1414    661.7630        -430.6160   2947.7911    661.7787
          3    -740.8090    892.6614   3083.8329        -740.8409    892.6744   3095.2046
          (    2795.5441   2289.4107      0.6667 ) (    2807.0923   2289.3849      0.6667 )
   12     1    4216.2558    -21.4684      7.7711        4227.8789    -21.4761      7.8134
          2     -31.2080   4220.0617     -1.5583         -31.2264   4231.7114     -1.5427
          3       7.5116     14.4580   4165.0322           7.4797     14.4711   4176.4038
          (    4200.4499     82.8597      0.1947 ) (    4211.9981     83.1216      0.1920 )
   13     1    2336.7818    523.0539   -703.9533        2348.4049    523.0462   -703.9110
          2     448.6087   2928.5104   -715.9013         448.5903   2940.1601   -715.8857
          3    -680.0591   -850.9919   3090.4975        -680.0909   -850.9788   3101.8692
          (    2785.2633   2255.3043      0.7114 ) (    2796.8114   2255.2287      0.7114 )
   14     1    3809.2034    179.5644    721.3611        3820.8265    179.5566    721.4034
          2     240.2215   2812.3338    259.7560         240.2031   2823.9835    259.7717
          3     906.4971    228.4675   3013.6288         906.4652    228.4806   3025.0005
          (    3211.7220   1904.3712      0.6741 ) (    3223.2702   1904.4919      0.6739 )
   15     1    3447.5213     36.1435   -334.3869        3459.1444     36.1358   -334.3446
          2      13.9003   3852.3110     -8.4846          13.8819   3863.9607     -8.4690
          3    -354.4961     19.6140   3568.0959        -354.5280     19.6271   3579.4676
          (    3622.6427    709.9187     -0.9322 ) (    3634.1909    709.9229     -0.9324 )
   16     1    3855.8180   -179.5122    695.6528        3867.4411   -179.5199    695.6951
          2    -242.5372   2825.3421   -258.0074        -242.5556   2836.9918   -257.9918
          3     791.7070   -244.1227   3121.7996         791.6751   -244.1096   3133.1712
          (    3267.6532   1782.2505      0.7476 ) (    3279.2014   1782.3180      0.7475 )
   17     1    4178.2117     15.1111    -23.5933        4189.8348     15.1034    -23.5510
          2      13.5809   4170.9486     -4.4124          13.5625   4182.5983     -4.3967
          3     -18.4032    -15.0396   4173.8516         -18.4351    -15.0265   4185.2232
          (    4174.3373     51.3239      0.6619 ) (    4185.8854     51.3265      0.6588 )
   18     1    3855.8180   -179.5122    695.6528        3867.4411   -179.5199    695.6951
          2    -242.5372   2825.3421   -258.0074        -242.5556   2836.9918   -257.9918
          3     791.7070   -244.1227   3121.7996         791.6751   -244.1096   3133.1712
          (    3267.6532   1782.2505      0.7476 ) (    3279.2014   1782.3180      0.7475 )
   19     1    3809.2034    179.5644    721.3611        3820.8265    179.5566    721.4034
          2     240.2215   2812.3338    259.7560         240.2031   2823.9835    259.7717
          3     906.4971    228.4675   3013.6288         906.4652    228.4806   3025.0005
          (    3211.7220   1904.3712      0.6741 ) (    3223.2702   1904.4919      0.6739 )
   20     1    2336.7818    523.0539   -703.9533        2348.4049    523.0462   -703.9110
          2     448.6087   2928.5104   -715.9013         448.5903   2940.1601   -715.8857
          3    -680.0591   -850.9919   3090.4975        -680.0909   -850.9788   3101.8692
          (    2785.2633   2255.3043      0.7114 ) (    2796.8114   2255.2287      0.7114 )
   21     1    4178.2117     15.1111    -23.5933        4189.8348     15.1034    -23.5510
          2      13.5809   4170.9486     -4.4124          13.5625   4182.5983     -4.3967
          3     -18.4032    -15.0396   4173.8516         -18.4351    -15.0265   4185.2232
          (    4174.3373     51.3239      0.6619 ) (    4185.8854     51.3265      0.6588 )
   22     1    2366.6581   -495.4542   -732.4835        2378.2812   -495.4620   -732.4412
          2    -430.5975   2936.1414    661.7630        -430.6160   2947.7911    661.7787
          3    -740.8090    892.6614   3083.8329        -740.8409    892.6744   3095.2046
          (    2795.5441   2289.4107      0.6667 ) (    2807.0923   2289.3849      0.6667 )
   23     1    3447.5213     36.1435   -334.3869        3459.1444     36.1358   -334.3446
          2      13.9003   3852.3110     -8.4846          13.8819   3863.9607     -8.4690
          3    -354.4961     19.6140   3568.0959        -354.5280     19.6271   3579.4676
          (    3622.6427    709.9187     -0.9322 ) (    3634.1909    709.9229     -0.9324 )
   24     1    4163.6202      0.3096     -4.8250        4175.2433      0.3019     -4.7827
          2       2.3500   4196.7193     -1.3457           2.3316   4208.3690     -1.3300
          3      -7.1108      4.8306   4183.1348          -7.1427      4.8436   4194.5064
          (    4181.1581     35.0983     -0.3004 ) (    4192.7062     35.1393     -0.2864 )
   25     1    4215.6597      0.8095      0.2631        4227.2828      0.8017      0.3054
          2      -6.8950   4193.1274     -9.3724          -6.9135   4204.7771     -9.3567
          3       4.8270    -10.2566   4197.1284           4.7951    -10.2435   4208.5000
          (    4201.9718     31.8687     -0.1778 ) (    4213.5200     31.9336     -0.1705 )
   26     1    4215.6597      0.8095      0.2631        4227.2828      0.8017      0.3054
          2      -6.8950   4193.1274     -9.3724          -6.9135   4204.7771     -9.3567
          3       4.8270    -10.2566   4197.1284           4.7951    -10.2435   4208.5000
          (    4201.9718     31.8687     -0.1778 ) (    4213.5200     31.9336     -0.1705 )
   27     1    4189.6304      5.9547      6.3657        4201.2535      5.9470      6.4080
          2      12.2067   4231.4768      8.0030          12.1882   4243.1265      8.0186
          3      -6.2753     -4.8620   4161.6639          -6.3072     -4.8489   4173.0355
          (    4194.2570     71.7681      0.2721 ) (    4205.8052     72.0408      0.2677 )
   28     1    4189.6304      5.9547      6.3657        4201.2535      5.9470      6.4080
          2      12.2067   4231.4768      8.0030          12.1882   4243.1265      8.0186
          3      -6.2753     -4.8620   4161.6639          -6.3072     -4.8489   4173.0355
          (    4194.2570     71.7681      0.2721 ) (    4205.8052     72.0408      0.2677 )
```

The susceptibility's mean is -551.7. For a cell of 1040.2 Å³ that is -0.881×10⁻⁶ by volume, so the sample's own field adds −(8π/3) × (-0.881) = 7.38 ppm. Atom 1's tensor without that term has the diagonal 567.28, 567.45, 564.73, whose mean is 566.49. With the term, and averaged over like atoms, Mg1 has 573.86 ppm. Like atoms differ by at most 0.00 ppm before they are averaged.

| Site | σ₁₁ | σ₂₂ | σ₃₃ | Isotropic |
| --- | --- | --- | --- | --- |
| Mg1 | 571.9 | 574.7 | 575.0 | 573.9 |
| Mg2 | 571.6 | 574.5 | 575.2 | 573.8 |
| Mg3 | 571.3 | 574.0 | 574.8 | 573.4 |
| Mg4 | 559.4 | 573.4 | 574.3 | 569.1 |
| Te1 | 1334.2 | 1689.2 | 1907.6 | 1643.7 |
| I1 | 4169.0 | 4202.5 | 4252.0 | 4207.8 |
| I2 | 4169.3 | 4191.9 | 4204.4 | 4188.5 |
| I3 | 1912.6 | 2294.1 | 4202.0 | 2802.9 |
| I4 | 1932.4 | 2257.9 | 4187.7 | 2792.6 |
| I5 | 2480.8 | 2791.3 | 4385.2 | 3219.1 |
| I6 | 3164.7 | 3850.7 | 3874.7 | 3630.0 |
| I7 | 2606.0 | 2830.9 | 4388.2 | 3275.0 |
| I8 | 4161.7 | 4170.4 | 4213.0 | 4181.7 |
| I9 | 4192.5 | 4211.2 | 4224.4 | 4209.4 |
| I10 | 4168.9 | 4195.2 | 4240.9 | 4201.6 |

| Site | Atoms | Isotropic shielding (ppm) | Span (ppm) | Skew |
| --- | --- | --- | --- | --- |
| Mg1 | 2 | 573.6 ± 0.3 | 3.2 ± 0.1 | -0.81 |
| Mg2 | 2 | 573.6 ± 0.2 | 3.6 ± <0.1 | -0.76 |
| Mg3 | 1 | 573.4 ± <0.1 | 3.7 ± 0.3 | -0.66 |
| Mg4 | 1 | 568.1 ± 0.9 | 15.7 ± 0.8 | -0.93 |
| Te1 | 2 | 1641.6 ± 2.1 | 547.6 ± 25.9 | -0.33 |
| I1 | 2 | 4191.4 ± 16.5 | 126.3 ± 43.3 | -0.26 |
| I2 | 2 | 4177.3 ± 11.3 | 60.2 ± 25.1 | -0.26 |
| I3 | 2 | 2741.9 ± 61.0 | 2250.5 ± 38.9 | +0.71 |
| I4 | 2 | 2736.7 ± 56.0 | 2272.7 ± 17.4 | +0.70 |
| I5 | 2 | 3276.2 ± 57.1 | 1732.9 ± 171.5 | +0.78 |
| I6 | 2 | 3653.5 ± 23.5 | 713.7 ± 3.7 | -0.97 |
| I7 | 2 | 3289.1 ± 14.0 | 1711.6 ± 70.6 | +0.79 |
| I8 | 2 | 4163.1 ± 18.6 | 72.7 ± 21.3 | +0.25 |
| I9 | 2 | 4196.9 ± 12.5 | 70.1 ± 38.2 | -0.34 |
| I10 | 2 | 4186.3 ± 15.3 | 118.0 ± 46.1 | -0.26 |

### MgI2, a competing phase

Within 0.02 Å its space group is P-3m1, and its cell of 3 atoms has these vectors in Å, which fix x, y and z: a₁ = (4.1564, 0.0000, 0.0000); a₂ = (-2.0782, 3.5995, 0.0000); a₃ = (0.0000, 0.0000, 6.8998). Each atom's number in VASP's tables for this cell (a supercell has its own), its site and its fractional coordinates are:

```
  1 Mg1   0.00000 0.00000 0.00000
  2 I1    0.33333 0.66667 0.24155
  3 I1    0.66667 0.33333 0.75844
```

| Site | Atoms in the cell | Neighbours (within 1.2 times either atom's nearest, as they are or scaled by covalent radii, with no atom but hydrogen between; a cation among anions lists only those) |
| --- | --- | --- |
| Mg1 | 1 | 6 I at 2.92 Å |
| I1 | 2 | 3 Mg at 2.92 Å |

The main mesh makes the crystal repeat after at least 29.1 Å, with 245 k-points. On it r²SCAN-L's least direct gap is 4.52 eV. VASP's susceptibility, in 10⁻⁶ cm³ per mole of cells, and its tensors, in ppm, are:

```
Approximate magnetic susceptibility, vGv (10^-6 cm^3/mole)
     1        -57.125192          0.000000          0.000000
     2          0.000000        -57.580831          0.251933
     3          0.000000          0.298365        -53.287706

CSA tensor (J. Mason, Solid State Nucl. Magn. Reson. 2, 285 (1993))
  for chemical shielding  (including the isotropic core contribution)
  BDIR labels direction of applied magnetic field (i.e. B0)
  For BDIR==1, B0 along x-axis, etc.
  Induced field listed along cartesian directions for each BDIR
 ------------------------------------------------------------------------------------------
                 EXCLUDING G=0 CONTRIBUTION              INCLUDING G=0 CONTRIBUTION
 ------------------------------------------------------------------------------------------
  ion  BDIR            X           Y           Z                X           Y           Z
          (   iso_shield        span        skew ) (   iso_shield        span        skew )
 ------------------------------------------------------------------------------------------
    1     1     567.0136     -0.0000      0.0000         578.3993     -0.0000      0.0000
          2      -0.0000    566.7138     -0.1124          -0.0000    578.1549     -0.1780
          3       0.0000     -0.1448    563.5992           0.0000     -0.1862    574.6064
          (     565.7755      3.4197     -0.8277 ) (     577.0536      3.8022     -0.8764 )
    2     1    4261.4842      0.0000      0.0000        4272.8700      0.0000      0.0000
          2       0.0000   4257.2428     -0.5049          -0.0000   4268.6840     -0.5706
          3       0.0000     -0.2153   4155.5322           0.0000     -0.2567   4166.5395
          (    4224.7531    105.9533     -0.9200 ) (    4236.0311    106.3322     -0.9213 )
    3     1    4261.4842      0.0000      0.0000        4272.8700      0.0000      0.0000
          2       0.0000   4257.2428     -0.5049          -0.0000   4268.6840     -0.5706
          3       0.0000     -0.2153   4155.5322           0.0000     -0.2567   4166.5395
          (    4224.7531    105.9533     -0.9200 ) (    4236.0311    106.3322     -0.9213 )
```

The susceptibility's mean is -56.0. For a cell of 103.2 Å³ that is -0.901×10⁻⁶ by volume, so the sample's own field adds −(8π/3) × (-0.901) = 7.55 ppm. Atom 1's tensor without that term has the diagonal 567.01, 566.71, 563.60, whose mean is 565.78. With the term, and averaged over like atoms, Mg1 has 573.32 ppm. Like atoms differ by at most 0.00 ppm before they are averaged.

| Site | σ₁₁ | σ₂₂ | σ₃₃ | Isotropic |
| --- | --- | --- | --- | --- |
| Mg1 | 570.8 | 574.6 | 574.6 | 573.3 |
| I1 | 4162.7 | 4267.1 | 4267.1 | 4232.3 |

The coarser mesh makes the crystal repeat after at least 20.7 Å, with 75 k-points. On it r²SCAN-L's least direct gap is 4.52 eV. VASP's susceptibility, in 10⁻⁶ cm³ per mole of cells, and its tensors, in ppm, are:

```
Approximate magnetic susceptibility, vGv (10^-6 cm^3/mole)
     1        -55.560672          0.000000          0.000000
     2          0.000000        -58.877913          1.298650
     3          0.000000          1.031732        -32.738174

CSA tensor (J. Mason, Solid State Nucl. Magn. Reson. 2, 285 (1993))
  for chemical shielding  (including the isotropic core contribution)
  BDIR labels direction of applied magnetic field (i.e. B0)
  For BDIR==1, B0 along x-axis, etc.
  Induced field listed along cartesian directions for each BDIR
 ------------------------------------------------------------------------------------------
                 EXCLUDING G=0 CONTRIBUTION              INCLUDING G=0 CONTRIBUTION
 ------------------------------------------------------------------------------------------
  ion  BDIR            X           Y           Z                X           Y           Z
          (   iso_shield        span        skew ) (   iso_shield        span        skew )
 ------------------------------------------------------------------------------------------
    1     1     569.9951      0.0000      0.0000         581.3163      0.0000      0.0000
          2       0.0000    566.6632     -1.3188           0.0000    578.5368     -1.5368
          3       0.0000     -1.5619    564.5445           0.0000     -1.6815    572.5945
          (     567.0676      6.1792     -0.1574 ) (     577.4825      9.1296     -0.4804 )
    2     1    4297.0334      0.0000      0.0000        4308.3546      0.0000      0.0000
          2       0.0000   4263.2502     -6.5592           0.0000   4275.1238     -6.7771
          3      -0.0000     -3.7638   4173.0427          -0.0000     -3.8835   4181.0927
          (    4244.4421    124.2850     -0.4611 ) (    4254.8570    127.5631     -0.4837 )
    3     1    4297.0334      0.0000      0.0000        4308.3546      0.0000      0.0000
          2       0.0000   4263.2502     -6.5592           0.0000   4275.1238     -6.7771
          3      -0.0000     -3.7638   4173.0427          -0.0000     -3.8835   4181.0927
          (    4244.4421    124.2850     -0.4611 ) (    4254.8570    127.5631     -0.4837 )
```

The susceptibility's mean is -49.1. For a cell of 103.2 Å³ that is -0.789×10⁻⁶ by volume, so the sample's own field adds −(8π/3) × (-0.789) = 6.61 ppm. Atom 1's tensor without that term has the diagonal 570.00, 566.66, 564.54, whose mean is 567.07. With the term, and averaged over like atoms, Mg1 has 573.68 ppm. Like atoms differ by at most 0.00 ppm before they are averaged.

| Site | σ₁₁ | σ₂₂ | σ₃₃ | Isotropic |
| --- | --- | --- | --- | --- |
| Mg1 | 569.0 | 576.0 | 576.0 | 573.7 |
| I1 | 4177.5 | 4287.9 | 4287.9 | 4251.1 |

| Site | Atoms | Isotropic shielding (ppm) | Span (ppm) | Skew |
| --- | --- | --- | --- | --- |
| Mg1 | 1 | 573.3 ± 0.4 | 3.8 ± 3.3 | -1.00 |
| I1 | 2 | 4232.3 ± 18.8 | 104.4 ± 6.0 | -1.00 |

### TeI4, a competing phase

Within 0.02 Å its space group is Pnma, and its cell of 80 atoms has these vectors in Å, which fix x, y and z: a₁ = (-13.6678, 0.0000, 0.0000); a₂ = (0.0000, 0.0000, -14.6455); a₃ = (0.0000, -16.9078, 0.0000). Each atom's number in VASP's tables for this cell (a supercell has its own), its site and its fractional coordinates are:

```
  1 Te1   0.35833 0.16840 0.39112
  2 Te1   0.35833 0.16840 0.10888
  3 Te2   0.36025 0.43931 0.25000
  4 Te3   0.85469 0.60063 0.25000
  5 Te1   0.14167 0.66840 0.89112
  6 Te3   0.14531 0.39937 0.75000
  7 Te2   0.13975 0.93931 0.75000
  8 Te3   0.35469 0.89937 0.25000
  9 Te1   0.64167 0.83160 0.60888
 10 Te1   0.64167 0.83160 0.89112
 11 Te1   0.85833 0.33160 0.39112
 12 Te3   0.64531 0.10063 0.75000
 13 Te1   0.85833 0.33160 0.10888
 14 Te2   0.86025 0.06069 0.25000
 15 Te1   0.14167 0.66840 0.60888
 16 Te2   0.63975 0.56069 0.75000
 17 I1    0.22928 0.08846 0.49791
 18 I2    0.01312 0.50694 0.88024
 19 I1    0.72928 0.41154 0.00209
 20 I3    0.47943 0.24834 0.50443
 21 I4    0.26769 0.83629 0.87965
 22 I1    0.77073 0.91154 0.50209
 23 I5    0.26090 0.33017 0.87122
 24 I3    0.52057 0.75166 0.49558
 25 I6    0.52253 0.48948 0.87300
 26 I7    0.22584 0.58152 0.25000
 27 I8    0.27219 0.58445 0.75000
 28 I2    0.98689 0.49306 0.38025
 29 I3    0.97943 0.25166 0.50443
 30 I6    0.47747 0.51052 0.37300
 31 I2    0.01312 0.50694 0.61976
 32 I3    0.52057 0.75166 0.00443
 33 I6    0.02253 0.01052 0.87300
 34 I5    0.76090 0.16983 0.87122
 35 I5    0.23910 0.83017 0.37122
 36 I4    0.23231 0.33629 0.12035
 37 I1    0.27072 0.58846 0.99791
 38 I9    0.00491 0.26152 0.75000
 39 I4    0.76769 0.66371 0.62035
 40 I2    0.51312 0.99306 0.88024
 41 I10   0.99036 0.24370 0.25000
 42 I4    0.73231 0.16371 0.12035
 43 I10   0.49036 0.25630 0.25000
 44 I2    0.48688 0.00694 0.11976
 45 I8    0.77219 0.91555 0.75000
 46 I7    0.72584 0.91848 0.25000
 47 I2    0.98689 0.49306 0.11976
 48 I6    0.47747 0.51052 0.12700
 49 I10   0.50964 0.74370 0.75000
 50 I7    0.27416 0.08152 0.75000
 51 I9    0.50491 0.23848 0.75000
 52 I9    0.99509 0.73848 0.25000
 53 I3    0.47943 0.24834 0.99558
 54 I7    0.77416 0.41848 0.75000
 55 I5    0.76090 0.16983 0.62878
 56 I9    0.49509 0.76152 0.25000
 57 I5    0.73910 0.66983 0.37122
 58 I6    0.97747 0.98948 0.37300
 59 I5    0.73910 0.66983 0.12878
 60 I1    0.22928 0.08846 0.00209
 61 I4    0.76769 0.66371 0.87965
 62 I4    0.73231 0.16371 0.37965
 63 I6    0.52253 0.48948 0.62700
 64 I1    0.27072 0.58846 0.50209
 65 I5    0.26090 0.33017 0.62878
 66 I4    0.23231 0.33629 0.37965
 67 I1    0.77073 0.91154 0.99791
 68 I2    0.51312 0.99306 0.61976
 69 I3    0.02057 0.74834 0.00443
 70 I2    0.48688 0.00694 0.38025
 71 I4    0.26769 0.83629 0.62035
 72 I8    0.72781 0.41555 0.25000
 73 I3    0.02057 0.74834 0.49558
 74 I1    0.72928 0.41154 0.49791
 75 I3    0.97943 0.25166 0.99558
 76 I6    0.02253 0.01052 0.62700
 77 I5    0.23910 0.83017 0.12878
 78 I8    0.22781 0.08445 0.25000
 79 I6    0.97747 0.98948 0.12700
 80 I10   0.00964 0.75630 0.75000
```

| Site | Atoms in the cell | Neighbours (within 1.2 times either atom's nearest, as they are or scaled by covalent radii, with no atom but hydrogen between; a cation among anions lists only those) |
| --- | --- | --- |
| Te1 | 8 | 6 I at 2.78–3.26 Å |
| Te2 | 4 | 3 I at 2.78–2.82 Å; 3 I at 3.18–3.22 Å |
| Te3 | 4 | 3 I at 2.78–2.79 Å; 3 I at 3.22–3.26 Å |
| I1 | 8 | 1 Te at 2.78 Å |
| I2 | 8 | 2 Te at 2.95–3.26 Å |
| I3 | 8 | 1 Te at 2.79 Å |
| I4 | 8 | 2 Te at 3.01–3.18 Å |
| I5 | 8 | 1 Te at 2.78 Å |
| I6 | 8 | 1 Te at 2.82 Å |
| I7 | 4 | 1 Te at 2.78 Å |
| I8 | 4 | 3 Te at 3.22–3.22 Å |
| I9 | 4 | 1 Te at 2.79 Å |
| I10 | 4 | 3 Te at 3.22–3.26 Å |

The main mesh makes the crystal repeat after at least 27.3 Å, with 8 k-points. On it r²SCAN-L's least direct gap is 1.76 eV. VASP's susceptibility, in 10⁻⁶ cm³ per mole of cells, and its tensors, in ppm, are:

```
Approximate magnetic susceptibility, vGv (10^-6 cm^3/mole)
     1      -1681.650715          0.000000         -0.000000
     2          0.000000      -1666.136446          0.000000
     3          0.000000          0.000000      -1611.438124

CSA tensor (J. Mason, Solid State Nucl. Magn. Reson. 2, 285 (1993))
  for chemical shielding  (including the isotropic core contribution)
  BDIR labels direction of applied magnetic field (i.e. B0)
  For BDIR==1, B0 along x-axis, etc.
  Induced field listed along cartesian directions for each BDIR
 ------------------------------------------------------------------------------------------
                 EXCLUDING G=0 CONTRIBUTION              INCLUDING G=0 CONTRIBUTION
 ------------------------------------------------------------------------------------------
  ion  BDIR            X           Y           Z                X           Y           Z
          (   iso_shield        span        skew ) (   iso_shield        span        skew )
 ------------------------------------------------------------------------------------------
    1     1    1612.6871    -59.9675     73.0379        1624.2196    -59.9675     73.0379
          2    -101.8942   1870.0713    -83.3719        -101.8942   1881.5875    -83.3719
          3     123.4750    -68.1084   1559.2178         123.4750    -68.1084   1570.4767
          (    1680.6587    438.4832      0.3056 ) (    1692.0946    438.6264      0.3054 )
    2     1    1612.6871     59.9675     73.0379        1624.2196     59.9675     73.0379
          2     101.8942   1870.0713     83.3719         101.8942   1881.5875     83.3719
          3     123.4750     68.1084   1559.2178         123.4750     68.1084   1570.4767
          (    1680.6587    438.4832      0.3056 ) (    1692.0946    438.6264      0.3054 )
    3     1    1557.3245      0.0000    -11.0503        1568.8570      0.0000    -11.0503
          2       0.0000   1512.2086     -0.0000           0.0000   1523.7248     -0.0000
          3     -64.9159      0.0000   1808.6738         -64.9159      0.0000   1819.9327
          (    1626.0690    302.0797      0.7385 ) (    1637.5048    301.8282      0.7382 )
    4     1    1460.2176      0.0000    -94.4047        1471.7501      0.0000    -94.4047
          2       0.0000   1398.6642      0.0000           0.0000   1410.1804      0.0000
          3       4.2072      0.0000   1630.2001           4.2072      0.0000   1641.4589
          (    1496.3606    242.7600      0.5854 ) (    1507.7965    242.5187      0.5849 )
    5     1    1612.6871     59.9675    -73.0379        1624.2196     59.9675    -73.0379
          2     101.8942   1870.0713    -83.3719         101.8942   1881.5875    -83.3719
          3    -123.4750    -68.1084   1559.2178        -123.4750    -68.1084   1570.4767
          (    1680.6587    438.4832      0.3056 ) (    1692.0946    438.6264      0.3054 )
    6     1    1460.2176      0.0000    -94.4047        1471.7501      0.0000    -94.4047
          2       0.0000   1398.6642      0.0000           0.0000   1410.1804      0.0000
          3       4.2072      0.0000   1630.2001           4.2072      0.0000   1641.4589
          (    1496.3606    242.7600      0.5854 ) (    1507.7965    242.5187      0.5849 )
    7     1    1557.3245     -0.0000     11.0503        1568.8570     -0.0000     11.0503
          2       0.0000   1512.2086      0.0000           0.0000   1523.7248      0.0000
          3      64.9159      0.0000   1808.6738          64.9159      0.0000   1819.9327
          (    1626.0690    302.0797      0.7385 ) (    1637.5048    301.8282      0.7382 )
    8     1    1460.2176      0.0000     94.4047        1471.7501      0.0000     94.4047
          2      -0.0000   1398.6642     -0.0000          -0.0000   1410.1804     -0.0000
          3      -4.2072     -0.0000   1630.2001          -4.2072     -0.0000   1641.4589
          (    1496.3606    242.7600      0.5854 ) (    1507.7965    242.5187      0.5849 )
    9     1    1612.6871    -59.9675     73.0379        1624.2196    -59.9675     73.0379
          2    -101.8942   1870.0713    -83.3719        -101.8942   1881.5875    -83.3719
          3     123.4750    -68.1084   1559.2178         123.4750    -68.1084   1570.4767
          (    1680.6587    438.4832      0.3056 ) (    1692.0946    438.6264      0.3054 )
   10     1    1612.6871     59.9675     73.0379        1624.2196     59.9675     73.0379
          2     101.8942   1870.0713     83.3719         101.8942   1881.5875     83.3719
          3     123.4750     68.1084   1559.2178         123.4750     68.1084   1570.4767
          (    1680.6587    438.4832      0.3056 ) (    1692.0946    438.6264      0.3054 )
   11     1    1612.6871    -59.9675    -73.0379        1624.2196    -59.9675    -73.0379
          2    -101.8942   1870.0713     83.3719        -101.8942   1881.5875     83.3719
          3    -123.4750     68.1084   1559.2178        -123.4750     68.1084   1570.4767
          (    1680.6587    438.4832      0.3056 ) (    1692.0946    438.6264      0.3054 )
   12     1    1460.2176      0.0000     94.4047        1471.7501      0.0000     94.4047
          2      -0.0000   1398.6642     -0.0000          -0.0000   1410.1804     -0.0000
          3      -4.2072     -0.0000   1630.2001          -4.2072     -0.0000   1641.4589
          (    1496.3606    242.7600      0.5854 ) (    1507.7965    242.5187      0.5849 )
   13     1    1612.6871     59.9675    -73.0379        1624.2196     59.9675    -73.0379
          2     101.8942   1870.0713    -83.3719         101.8942   1881.5875    -83.3719
          3    -123.4750    -68.1084   1559.2178        -123.4750    -68.1084   1570.4767
          (    1680.6587    438.4832      0.3056 ) (    1692.0946    438.6264      0.3054 )
   14     1    1557.3245     -0.0000     11.0503        1568.8570     -0.0000     11.0503
          2       0.0000   1512.2086      0.0000           0.0000   1523.7248      0.0000
          3      64.9159      0.0000   1808.6738          64.9159      0.0000   1819.9327
          (    1626.0690    302.0797      0.7385 ) (    1637.5048    301.8282      0.7382 )
   15     1    1612.6871    -59.9675    -73.0379        1624.2196    -59.9675    -73.0379
          2    -101.8942   1870.0713     83.3719        -101.8942   1881.5875     83.3719
          3    -123.4750     68.1084   1559.2178        -123.4750     68.1084   1570.4767
          (    1680.6587    438.4832      0.3056 ) (    1692.0946    438.6264      0.3054 )
   16     1    1557.3245      0.0000    -11.0503        1568.8570      0.0000    -11.0503
          2       0.0000   1512.2086     -0.0000           0.0000   1523.7248     -0.0000
          3     -64.9159      0.0000   1808.6738         -64.9159      0.0000   1819.9327
          (    1626.0690    302.0797      0.7385 ) (    1637.5048    301.8282      0.7382 )
   17     1    2642.0216   -966.5016    745.4788        2653.5542   -966.5016    745.4788
          2    -858.4108   2527.4886   -553.7000        -858.4108   2539.0047   -553.7000
          3     711.9317   -612.8277   2058.9653         711.9317   -612.8277   2070.2242
          (    2409.4918   2394.0227      0.8758 ) (    2420.9277   2394.1257      0.8758 )
   18     1    2773.2154     20.7222    598.8869        2784.7479     20.7222    598.8869
          2     134.8751   2274.5770    240.9026         134.8751   2286.0931    240.9026
          3     648.6822    142.1641   3103.6835         648.6822    142.1641   3114.9424
          (    2717.1586   1404.0715      0.8301 ) (    2728.5945   1403.9629      0.8301 )
   19     1    2642.0216    966.5016   -745.4788        2653.5542    966.5016   -745.4788
          2     858.4108   2527.4886   -553.7000         858.4108   2539.0047   -553.7000
          3    -711.9317   -612.8277   2058.9653        -711.9317   -612.8277   2070.2242
          (    2409.4918   2394.0227      0.8758 ) (    2420.9277   2394.1257      0.8758 )
   20     1    2590.1571    877.1403    530.4689        2601.6896    877.1403    530.4689
          2     870.1845   2579.6382    655.7948         870.1845   2591.1544    655.7948
          3     566.3133    798.8186   2194.3768         566.3133    798.8186   2205.6357
          (    2454.7240   2326.6526      0.8025 ) (    2466.1599   2326.6992      0.8025 )
   21     1    2599.9423     87.0646    439.5758        2611.4748     87.0646    439.5758
          2      51.2776   2432.2361   -158.1524          51.2776   2443.7523   -158.1524
          3     456.8527   -123.8705   2999.9375         456.8527   -123.8705   3011.1964
          (    2677.3720   1077.7107      0.4576 ) (    2688.8078   1077.5869      0.4575 )
   22     1    2642.0216   -966.5016    745.4788        2653.5542   -966.5016    745.4788
          2    -858.4108   2527.4886   -553.7000        -858.4108   2539.0047   -553.7000
          3     711.9317   -612.8277   2058.9653         711.9317   -612.8277   2070.2242
          (    2409.4918   2394.0227      0.8758 ) (    2420.9277   2394.1257      0.8758 )
   23     1    2522.7897    937.3010   -435.0401        2534.3223    937.3010   -435.0401
          2     968.1148   3088.7677   -617.1916         968.1148   3100.2838   -617.1916
          3    -363.0428   -447.2468   1661.3410        -363.0428   -447.2468   1672.5998
          (    2424.2995   2518.3839      0.7295 ) (    2435.7353   2518.6074      0.7293 )
   24     1    2590.1571    877.1403    530.4689        2601.6896    877.1403    530.4689
          2     870.1845   2579.6382    655.7948         870.1845   2591.1544    655.7948
          3     566.3133    798.8186   2194.3768         566.3133    798.8186   2205.6357
          (    2454.7240   2326.6526      0.8025 ) (    2466.1599   2326.6992      0.8025 )
   25     1    2518.6107   -929.9785    423.8054        2530.1432   -929.9785    423.8054
          2    -890.0677   3086.6394   -619.5696        -890.0677   3098.1556   -619.5696
          3     415.0823   -527.5766   1950.9899         415.0823   -527.5766   1962.2488
          (    2518.7467   2297.3045      0.8742 ) (    2530.1825   2297.5113      0.8740 )
   26     1    2792.9652      0.0000  -1300.2540        2804.4977      0.0000  -1300.2540
          2       0.0000   1880.5317      0.0000           0.0000   1892.0479      0.0000
          3   -1099.3680      0.0000   2827.2385       -1099.3680      0.0000   2838.4973
          (    2500.2451   2399.8668      0.7747 ) (    2511.6810   2399.8629      0.7746 )
   27     1    3220.9306     -0.0000    -70.9304        3232.4632     -0.0000    -70.9304
          2       0.0000   3258.4916      0.0000           0.0000   3270.0078      0.0000
          3     -18.2016      0.0000   3144.0155         -18.2016      0.0000   3155.2743
          (    3207.8126    134.8838     -0.7457 ) (    3219.2484    135.0938     -0.7456 )
   28     1    2773.2154    -20.7222    598.8869        2784.7479    -20.7222    598.8869
          2    -134.8751   2274.5770   -240.9026        -134.8751   2286.0931   -240.9026
          3     648.6822   -142.1641   3103.6835         648.6822   -142.1641   3114.9424
          (    2717.1586   1404.0715      0.8301 ) (    2728.5945   1403.9629      0.8301 )
   29     1    2590.1571    877.1403   -530.4689        2601.6896    877.1403   -530.4689
          2     870.1845   2579.6382   -655.7948         870.1845   2591.1544   -655.7948
          3    -566.3133   -798.8186   2194.3768        -566.3133   -798.8186   2205.6357
          (    2454.7240   2326.6526      0.8025 ) (    2466.1599   2326.6992      0.8025 )
   30     1    2518.6107    929.9785    423.8054        2530.1432    929.9785    423.8054
          2     890.0677   3086.6394    619.5696         890.0677   3098.1556    619.5696
          3     415.0823    527.5766   1950.9899         415.0823    527.5766   1962.2488
          (    2518.7467   2297.3045      0.8742 ) (    2530.1825   2297.5113      0.8740 )
   31     1    2773.2154    -20.7222    598.8869        2784.7479    -20.7222    598.8869
          2    -134.8751   2274.5770   -240.9026        -134.8751   2286.0931   -240.9026
          3     648.6822   -142.1641   3103.6835         648.6822   -142.1641   3114.9424
          (    2717.1586   1404.0715      0.8301 ) (    2728.5945   1403.9629      0.8301 )
   32     1    2590.1571   -877.1403    530.4689        2601.6896   -877.1403    530.4689
          2    -870.1845   2579.6382   -655.7948        -870.1845   2591.1544   -655.7948
          3     566.3133   -798.8186   2194.3768         566.3133   -798.8186   2205.6357
          (    2454.7240   2326.6526      0.8025 ) (    2466.1599   2326.6992      0.8025 )
   33     1    2518.6107   -929.9785   -423.8054        2530.1432   -929.9785   -423.8054
          2    -890.0677   3086.6394    619.5696        -890.0677   3098.1556    619.5696
          3    -415.0823    527.5766   1950.9899        -415.0823    527.5766   1962.2488
          (    2518.7467   2297.3045      0.8742 ) (    2530.1825   2297.5113      0.8740 )
   34     1    2522.7897    937.3010    435.0401        2534.3223    937.3010    435.0401
          2     968.1148   3088.7677    617.1916         968.1148   3100.2838    617.1916
          3     363.0428    447.2468   1661.3410         363.0428    447.2468   1672.5998
          (    2424.2995   2518.3839      0.7295 ) (    2435.7353   2518.6074      0.7293 )
   35     1    2522.7897   -937.3010    435.0401        2534.3223   -937.3010    435.0401
          2    -968.1148   3088.7677   -617.1916        -968.1148   3100.2838   -617.1916
          3     363.0428   -447.2468   1661.3410         363.0428   -447.2468   1672.5998
          (    2424.2995   2518.3839      0.7295 ) (    2435.7353   2518.6074      0.7293 )
   36     1    2599.9423     87.0646   -439.5758        2611.4748     87.0646   -439.5758
          2      51.2776   2432.2361    158.1524          51.2776   2443.7523    158.1524
          3    -456.8527    123.8705   2999.9375        -456.8527    123.8705   3011.1964
          (    2677.3720   1077.7107      0.4576 ) (    2688.8078   1077.5869      0.4575 )
   37     1    2642.0216    966.5016   -745.4788        2653.5542    966.5016   -745.4788
          2     858.4108   2527.4886   -553.7000         858.4108   2539.0047   -553.7000
          3    -711.9317   -612.8277   2058.9653        -711.9317   -612.8277   2070.2242
          (    2409.4918   2394.0227      0.8758 ) (    2420.9277   2394.1257      0.8758 )
   38     1    2927.0887      0.0000   1270.4584        2938.6212      0.0000   1270.4584
          2      -0.0000   1962.2326      0.0000          -0.0000   1973.7488      0.0000
          3    1228.8196      0.0000   2676.2277        1228.8196      0.0000   2687.4866
          (    2521.8497   2511.8364      0.6684 ) (    2533.2855   2511.8637      0.6683 )
   39     1    2599.9423    -87.0646   -439.5758        2611.4748    -87.0646   -439.5758
          2     -51.2776   2432.2361   -158.1524         -51.2776   2443.7523   -158.1524
          3    -456.8527   -123.8705   2999.9375        -456.8527   -123.8705   3011.1964
          (    2677.3720   1077.7107      0.4576 ) (    2688.8078   1077.5869      0.4575 )
   40     1    2773.2154     20.7222   -598.8869        2784.7479     20.7222   -598.8869
          2     134.8751   2274.5770   -240.9026         134.8751   2286.0931   -240.9026
          3    -648.6822   -142.1641   3103.6835        -648.6822   -142.1641   3114.9424
          (    2717.1586   1404.0715      0.8301 ) (    2728.5945   1403.9629      0.8301 )
   41     1    3151.2357     -0.0000     11.0107        3162.7682     -0.0000     11.0107
          2      -0.0000   3227.6488      0.0000          -0.0000   3239.1650      0.0000
          3      25.3538     -0.0000   3203.0873          25.3538     -0.0000   3214.3462
          (    3193.9906     82.1535     -0.5418 ) (    3205.4265     82.1620     -0.5362 )
   42     1    2599.9423     87.0646    439.5758        2611.4748     87.0646    439.5758
          2      51.2776   2432.2361   -158.1524          51.2776   2443.7523   -158.1524
          3     456.8527   -123.8705   2999.9375         456.8527   -123.8705   3011.1964
          (    2677.3720   1077.7107      0.4576 ) (    2688.8078   1077.5869      0.4575 )
   43     1    3151.2357     -0.0000    -11.0107        3162.7682     -0.0000    -11.0107
          2      -0.0000   3227.6488     -0.0000          -0.0000   3239.1650     -0.0000
          3     -25.3538     -0.0000   3203.0873         -25.3538     -0.0000   3214.3462
          (    3193.9906     82.1535     -0.5418 ) (    3205.4265     82.1620     -0.5362 )
   44     1    2773.2154     20.7222   -598.8869        2784.7479     20.7222   -598.8869
          2     134.8751   2274.5770   -240.9026         134.8751   2286.0931   -240.9026
          3    -648.6822   -142.1641   3103.6835        -648.6822   -142.1641   3114.9424
          (    2717.1586   1404.0715      0.8301 ) (    2728.5945   1403.9629      0.8301 )
   45     1    3220.9306     -0.0000     70.9304        3232.4632     -0.0000     70.9304
          2       0.0000   3258.4916      0.0000           0.0000   3270.0078      0.0000
          3      18.2016     -0.0000   3144.0155          18.2016     -0.0000   3155.2743
          (    3207.8126    134.8838     -0.7457 ) (    3219.2484    135.0938     -0.7456 )
   46     1    2792.9652      0.0000   1300.2540        2804.4977      0.0000   1300.2540
          2      -0.0000   1880.5317      0.0000          -0.0000   1892.0479      0.0000
          3    1099.3680      0.0000   2827.2385        1099.3680      0.0000   2838.4973
          (    2500.2451   2399.8668      0.7747 ) (    2511.6810   2399.8629      0.7746 )
   47     1    2773.2154     20.7222    598.8869        2784.7479     20.7222    598.8869
          2     134.8751   2274.5770    240.9026         134.8751   2286.0931    240.9026
          3     648.6822    142.1641   3103.6835         648.6822    142.1641   3114.9424
          (    2717.1586   1404.0715      0.8301 ) (    2728.5945   1403.9629      0.8301 )
   48     1    2518.6107   -929.9785    423.8054        2530.1432   -929.9785    423.8054
          2    -890.0677   3086.6394   -619.5696        -890.0677   3098.1556   -619.5696
          3     415.0823   -527.5766   1950.9899         415.0823   -527.5766   1962.2488
          (    2518.7467   2297.3045      0.8742 ) (    2530.1825   2297.5113      0.8740 )
   49     1    3151.2357     -0.0000    -11.0107        3162.7682     -0.0000    -11.0107
          2      -0.0000   3227.6488     -0.0000          -0.0000   3239.1650     -0.0000
          3     -25.3538     -0.0000   3203.0873         -25.3538     -0.0000   3214.3462
          (    3193.9906     82.1535     -0.5418 ) (    3205.4265     82.1620     -0.5362 )
   50     1    2792.9652      0.0000   1300.2540        2804.4977      0.0000   1300.2540
          2       0.0000   1880.5317      0.0000           0.0000   1892.0479      0.0000
          3    1099.3680      0.0000   2827.2385        1099.3680      0.0000   2838.4973
          (    2500.2451   2399.8668      0.7747 ) (    2511.6810   2399.8629      0.7746 )
   51     1    2927.0887      0.0000  -1270.4584        2938.6212      0.0000  -1270.4584
          2       0.0000   1962.2326     -0.0000           0.0000   1973.7488     -0.0000
          3   -1228.8196      0.0000   2676.2277       -1228.8196      0.0000   2687.4866
          (    2521.8497   2511.8364      0.6684 ) (    2533.2855   2511.8637      0.6683 )
   52     1    2927.0887      0.0000   1270.4584        2938.6212      0.0000   1270.4584
          2       0.0000   1962.2326      0.0000           0.0000   1973.7488      0.0000
          3    1228.8196      0.0000   2676.2277        1228.8196      0.0000   2687.4866
          (    2521.8497   2511.8364      0.6684 ) (    2533.2855   2511.8637      0.6683 )
   53     1    2590.1571   -877.1403    530.4689        2601.6896   -877.1403    530.4689
          2    -870.1845   2579.6382   -655.7948        -870.1845   2591.1544   -655.7948
          3     566.3133   -798.8186   2194.3768         566.3133   -798.8186   2205.6357
          (    2454.7240   2326.6526      0.8025 ) (    2466.1599   2326.6992      0.8025 )
   54     1    2792.9652      0.0000  -1300.2540        2804.4977      0.0000  -1300.2540
          2       0.0000   1880.5317      0.0000           0.0000   1892.0479      0.0000
          3   -1099.3680      0.0000   2827.2385       -1099.3680      0.0000   2838.4973
          (    2500.2451   2399.8668      0.7747 ) (    2511.6810   2399.8629      0.7746 )
   55     1    2522.7897   -937.3010    435.0401        2534.3223   -937.3010    435.0401
          2    -968.1148   3088.7677   -617.1916        -968.1148   3100.2838   -617.1916
          3     363.0428   -447.2468   1661.3410         363.0428   -447.2468   1672.5998
          (    2424.2995   2518.3839      0.7295 ) (    2435.7353   2518.6074      0.7293 )
   56     1    2927.0887      0.0000  -1270.4584        2938.6212      0.0000  -1270.4584
          2       0.0000   1962.2326     -0.0000           0.0000   1973.7488     -0.0000
          3   -1228.8196      0.0000   2676.2277       -1228.8196      0.0000   2687.4866
          (    2521.8497   2511.8364      0.6684 ) (    2533.2855   2511.8637      0.6683 )
   57     1    2522.7897   -937.3010   -435.0401        2534.3223   -937.3010   -435.0401
          2    -968.1148   3088.7677    617.1916        -968.1148   3100.2838    617.1916
          3    -363.0428    447.2468   1661.3410        -363.0428    447.2468   1672.5998
          (    2424.2995   2518.3839      0.7295 ) (    2435.7353   2518.6074      0.7293 )
   58     1    2518.6107    929.9785   -423.8054        2530.1432    929.9785   -423.8054
          2     890.0677   3086.6394   -619.5696         890.0677   3098.1556   -619.5696
          3    -415.0823   -527.5766   1950.9899        -415.0823   -527.5766   1962.2488
          (    2518.7467   2297.3045      0.8742 ) (    2530.1825   2297.5113      0.8740 )
   59     1    2522.7897    937.3010   -435.0401        2534.3223    937.3010   -435.0401
          2     968.1148   3088.7677   -617.1916         968.1148   3100.2838   -617.1916
          3    -363.0428   -447.2468   1661.3410        -363.0428   -447.2468   1672.5998
          (    2424.2995   2518.3839      0.7295 ) (    2435.7353   2518.6074      0.7293 )
   60     1    2642.0216    966.5016    745.4788        2653.5542    966.5016    745.4788
          2     858.4108   2527.4886    553.7000         858.4108   2539.0047    553.7000
          3     711.9317    612.8277   2058.9653         711.9317    612.8277   2070.2242
          (    2409.4918   2394.0227      0.8758 ) (    2420.9277   2394.1257      0.8758 )
   61     1    2599.9423     87.0646   -439.5758        2611.4748     87.0646   -439.5758
          2      51.2776   2432.2361    158.1524          51.2776   2443.7523    158.1524
          3    -456.8527    123.8705   2999.9375        -456.8527    123.8705   3011.1964
          (    2677.3720   1077.7107      0.4576 ) (    2688.8078   1077.5869      0.4575 )
   62     1    2599.9423    -87.0646    439.5758        2611.4748    -87.0646    439.5758
          2     -51.2776   2432.2361    158.1524         -51.2776   2443.7523    158.1524
          3     456.8527    123.8705   2999.9375         456.8527    123.8705   3011.1964
          (    2677.3720   1077.7107      0.4576 ) (    2688.8078   1077.5869      0.4575 )
   63     1    2518.6107    929.9785    423.8054        2530.1432    929.9785    423.8054
          2     890.0677   3086.6394    619.5696         890.0677   3098.1556    619.5696
          3     415.0823    527.5766   1950.9899         415.0823    527.5766   1962.2488
          (    2518.7467   2297.3045      0.8742 ) (    2530.1825   2297.5113      0.8740 )
   64     1    2642.0216   -966.5016   -745.4788        2653.5542   -966.5016   -745.4788
          2    -858.4108   2527.4886    553.7000        -858.4108   2539.0047    553.7000
          3    -711.9317    612.8277   2058.9653        -711.9317    612.8277   2070.2242
          (    2409.4918   2394.0227      0.8758 ) (    2420.9277   2394.1257      0.8758 )
   65     1    2522.7897   -937.3010   -435.0401        2534.3223   -937.3010   -435.0401
          2    -968.1148   3088.7677    617.1916        -968.1148   3100.2838    617.1916
          3    -363.0428    447.2468   1661.3410        -363.0428    447.2468   1672.5998
          (    2424.2995   2518.3839      0.7295 ) (    2435.7353   2518.6074      0.7293 )
   66     1    2599.9423    -87.0646   -439.5758        2611.4748    -87.0646   -439.5758
          2     -51.2776   2432.2361   -158.1524         -51.2776   2443.7523   -158.1524
          3    -456.8527   -123.8705   2999.9375        -456.8527   -123.8705   3011.1964
          (    2677.3720   1077.7107      0.4576 ) (    2688.8078   1077.5869      0.4575 )
   67     1    2642.0216    966.5016    745.4788        2653.5542    966.5016    745.4788
          2     858.4108   2527.4886    553.7000         858.4108   2539.0047    553.7000
          3     711.9317    612.8277   2058.9653         711.9317    612.8277   2070.2242
          (    2409.4918   2394.0227      0.8758 ) (    2420.9277   2394.1257      0.8758 )
   68     1    2773.2154    -20.7222   -598.8869        2784.7479    -20.7222   -598.8869
          2    -134.8751   2274.5770    240.9026        -134.8751   2286.0931    240.9026
          3    -648.6822    142.1641   3103.6835        -648.6822    142.1641   3114.9424
          (    2717.1586   1404.0715      0.8301 ) (    2728.5945   1403.9629      0.8301 )
   69     1    2590.1571   -877.1403   -530.4689        2601.6896   -877.1403   -530.4689
          2    -870.1845   2579.6382    655.7948        -870.1845   2591.1544    655.7948
          3    -566.3133    798.8186   2194.3768        -566.3133    798.8186   2205.6357
          (    2454.7240   2326.6526      0.8025 ) (    2466.1599   2326.6992      0.8025 )
   70     1    2773.2154    -20.7222   -598.8869        2784.7479    -20.7222   -598.8869
          2    -134.8751   2274.5770    240.9026        -134.8751   2286.0931    240.9026
          3    -648.6822    142.1641   3103.6835        -648.6822    142.1641   3114.9424
          (    2717.1586   1404.0715      0.8301 ) (    2728.5945   1403.9629      0.8301 )
   71     1    2599.9423    -87.0646    439.5758        2611.4748    -87.0646    439.5758
          2     -51.2776   2432.2361    158.1524         -51.2776   2443.7523    158.1524
          3     456.8527    123.8705   2999.9375         456.8527    123.8705   3011.1964
          (    2677.3720   1077.7107      0.4576 ) (    2688.8078   1077.5869      0.4575 )
   72     1    3220.9306      0.0000    -70.9304        3232.4632      0.0000    -70.9304
          2       0.0000   3258.4916      0.0000           0.0000   3270.0078      0.0000
          3     -18.2016      0.0000   3144.0155         -18.2016      0.0000   3155.2743
          (    3207.8126    134.8838     -0.7457 ) (    3219.2484    135.0938     -0.7456 )
   73     1    2590.1571    877.1403   -530.4689        2601.6896    877.1403   -530.4689
          2     870.1845   2579.6382   -655.7948         870.1845   2591.1544   -655.7948
          3    -566.3133   -798.8186   2194.3768        -566.3133   -798.8186   2205.6357
          (    2454.7240   2326.6526      0.8025 ) (    2466.1599   2326.6992      0.8025 )
   74     1    2642.0216   -966.5016   -745.4788        2653.5542   -966.5016   -745.4788
          2    -858.4108   2527.4886    553.7000        -858.4108   2539.0047    553.7000
          3    -711.9317    612.8277   2058.9653        -711.9317    612.8277   2070.2242
          (    2409.4918   2394.0227      0.8758 ) (    2420.9277   2394.1257      0.8758 )
   75     1    2590.1571   -877.1403   -530.4689        2601.6896   -877.1403   -530.4689
          2    -870.1845   2579.6382    655.7948        -870.1845   2591.1544    655.7948
          3    -566.3133    798.8186   2194.3768        -566.3133    798.8186   2205.6357
          (    2454.7240   2326.6526      0.8025 ) (    2466.1599   2326.6992      0.8025 )
   76     1    2518.6107    929.9785   -423.8054        2530.1432    929.9785   -423.8054
          2     890.0677   3086.6394   -619.5696         890.0677   3098.1556   -619.5696
          3    -415.0823   -527.5766   1950.9899        -415.0823   -527.5766   1962.2488
          (    2518.7467   2297.3045      0.8742 ) (    2530.1825   2297.5113      0.8740 )
   77     1    2522.7897    937.3010    435.0401        2534.3223    937.3010    435.0401
          2     968.1148   3088.7677    617.1916         968.1148   3100.2838    617.1916
          3     363.0428    447.2468   1661.3410         363.0428    447.2468   1672.5998
          (    2424.2995   2518.3839      0.7295 ) (    2435.7353   2518.6074      0.7293 )
   78     1    3220.9306     -0.0000     70.9304        3232.4632     -0.0000     70.9304
          2       0.0000   3258.4916      0.0000           0.0000   3270.0078      0.0000
          3      18.2016     -0.0000   3144.0155          18.2016     -0.0000   3155.2743
          (    3207.8126    134.8838     -0.7457 ) (    3219.2484    135.0938     -0.7456 )
   79     1    2518.6107   -929.9785   -423.8054        2530.1432   -929.9785   -423.8054
          2    -890.0677   3086.6394    619.5696        -890.0677   3098.1556    619.5696
          3    -415.0823    527.5766   1950.9899        -415.0823    527.5766   1962.2488
          (    2518.7467   2297.3045      0.8742 ) (    2530.1825   2297.5113      0.8740 )
   80     1    3151.2357     -0.0000     11.0107        3162.7682     -0.0000     11.0107
          2      -0.0000   3227.6488      0.0000          -0.0000   3239.1650      0.0000
          3      25.3538      0.0000   3203.0873          25.3538      0.0000   3214.3462
          (    3193.9906     82.1535     -0.5418 ) (    3205.4265     82.1620     -0.5362 )
```

The susceptibility's mean is -1653.1. For a cell of 3384.5 Å³ that is -0.811×10⁻⁶ by volume, so the sample's own field adds −(8π/3) × (-0.811) = 6.79 ppm. Atom 1's tensor without that term has the diagonal 1612.69, 1870.07, 1559.22, whose mean is 1680.66. With the term, and averaged over like atoms, Te1 has 1687.45 ppm. Like atoms differ by at most 0.00 ppm before they are averaged.

| Site | σ₁₁ | σ₂₂ | σ₃₃ | Isotropic |
| --- | --- | --- | --- | --- |
| Te1 | 1490.5 | 1642.8 | 1929.1 | 1687.5 |
| Te2 | 1519.1 | 1558.6 | 1820.9 | 1632.9 |
| Te3 | 1405.5 | 1455.9 | 1648.1 | 1503.2 |
| I1 | 1568.7 | 1717.4 | 3962.8 | 2416.3 |
| I2 | 2216.2 | 2335.5 | 3620.2 | 2724.0 |
| I3 | 1609.4 | 1839.1 | 3936.1 | 2461.5 |
| I4 | 2227.5 | 2519.8 | 3305.1 | 2684.2 |
| I5 | 1477.9 | 1818.8 | 3996.5 | 2431.1 |
| I6 | 1711.5 | 1856.2 | 4008.9 | 2525.5 |
| I7 | 1616.9 | 1887.4 | 4016.8 | 2507.0 |
| I8 | 3130.3 | 3248.2 | 3265.3 | 3214.6 |
| I9 | 1552.5 | 1969.1 | 4064.4 | 2528.6 |
| I10 | 3152.4 | 3215.5 | 3234.5 | 3200.8 |

The coarser mesh makes the crystal repeat after at least 16.9 Å, with 4 k-points. On it r²SCAN-L's least direct gap is 1.81 eV. VASP's susceptibility, in 10⁻⁶ cm³ per mole of cells, and its tensors, in ppm, are:

```
Approximate magnetic susceptibility, vGv (10^-6 cm^3/mole)
     1      -1623.807985          0.000000          0.000000
     2          0.000000      -1681.237833          0.000000
     3          0.000000          0.000000      -1543.674404

CSA tensor (J. Mason, Solid State Nucl. Magn. Reson. 2, 285 (1993))
  for chemical shielding  (including the isotropic core contribution)
  BDIR labels direction of applied magnetic field (i.e. B0)
  For BDIR==1, B0 along x-axis, etc.
  Induced field listed along cartesian directions for each BDIR
 ------------------------------------------------------------------------------------------
                 EXCLUDING G=0 CONTRIBUTION              INCLUDING G=0 CONTRIBUTION
 ------------------------------------------------------------------------------------------
  ion  BDIR            X           Y           Z                X           Y           Z
          (   iso_shield        span        skew ) (   iso_shield        span        skew )
 ------------------------------------------------------------------------------------------
    1     1    1560.6629    -65.0610     87.3395        1571.8900    -65.0610     87.3395
          2    -105.7570   1881.4521    -85.6163        -105.7570   1893.0545    -85.6163
          3     140.1848    -67.6368   1493.2618         140.1848    -67.6368   1504.1012
          (    1645.1256    519.8587      0.2639 ) (    1656.3486    520.4120      0.2639 )
    2     1    1560.6629     65.0610     87.3395        1571.8900     65.0610     87.3395
          2     105.7570   1881.4521     85.6163         105.7570   1893.0545     85.6163
          3     140.1848     67.6368   1493.2618         140.1848     67.6368   1504.1012
          (    1645.1256    519.8587      0.2639 ) (    1656.3486    520.4120      0.2639 )
    3     1    1499.4080     -0.0000     11.8251        1510.6352     -0.0000     11.8251
          2       0.0000   1521.8746      0.0000           0.0000   1533.4770      0.0000
          3     -73.2079     -0.0000   1792.2450         -73.2079     -0.0000   1803.0844
          (    1604.5092    299.2012      0.8286 ) (    1615.7322    298.8216      0.8258 )
    4     1    1513.6642      0.0000     38.6720        1524.8914      0.0000     38.6720
          2       0.0000   1410.1985      0.0000           0.0000   1421.8008      0.0000
          3     125.7590      0.0000   1739.1452         125.7590      0.0000   1749.9845
          (    1554.3359    355.7404      0.5689 ) (    1565.5589    355.0147      0.5704 )
    5     1    1560.6629     65.0610    -87.3395        1571.8900     65.0610    -87.3395
          2     105.7570   1881.4521    -85.6163         105.7570   1893.0545    -85.6163
          3    -140.1848    -67.6368   1493.2618        -140.1848    -67.6368   1504.1012
          (    1645.1256    519.8587      0.2639 ) (    1656.3486    520.4120      0.2639 )
    6     1    1513.6642      0.0000     38.6720        1524.8914      0.0000     38.6720
          2       0.0000   1410.1985      0.0000           0.0000   1421.8008      0.0000
          3     125.7590      0.0000   1739.1452         125.7590      0.0000   1749.9845
          (    1554.3359    355.7404      0.5689 ) (    1565.5589    355.0147      0.5704 )
    7     1    1499.4080      0.0000    -11.8251        1510.6352      0.0000    -11.8251
          2       0.0000   1521.8746     -0.0000           0.0000   1533.4770     -0.0000
          3      73.2079      0.0000   1792.2450          73.2079      0.0000   1803.0844
          (    1604.5092    299.2012      0.8286 ) (    1615.7322    298.8216      0.8258 )
    8     1    1513.6642      0.0000    -38.6720        1524.8914      0.0000    -38.6720
          2       0.0000   1410.1985     -0.0000           0.0000   1421.8008     -0.0000
          3    -125.7590      0.0000   1739.1452        -125.7590      0.0000   1749.9845
          (    1554.3359    355.7404      0.5689 ) (    1565.5589    355.0147      0.5704 )
    9     1    1560.6629    -65.0610     87.3395        1571.8900    -65.0610     87.3395
          2    -105.7570   1881.4521    -85.6163        -105.7570   1893.0545    -85.6163
          3     140.1848    -67.6368   1493.2618         140.1848    -67.6368   1504.1012
          (    1645.1256    519.8587      0.2639 ) (    1656.3486    520.4120      0.2639 )
   10     1    1560.6629     65.0610     87.3395        1571.8900     65.0610     87.3395
          2     105.7570   1881.4521     85.6163         105.7570   1893.0545     85.6163
          3     140.1848     67.6368   1493.2618         140.1848     67.6368   1504.1012
          (    1645.1256    519.8587      0.2639 ) (    1656.3486    520.4120      0.2639 )
   11     1    1560.6629    -65.0610    -87.3395        1571.8900    -65.0610    -87.3395
          2    -105.7570   1881.4521     85.6163        -105.7570   1893.0545     85.6163
          3    -140.1848     67.6368   1493.2618        -140.1848     67.6368   1504.1012
          (    1645.1256    519.8587      0.2639 ) (    1656.3486    520.4120      0.2639 )
   12     1    1513.6642      0.0000    -38.6720        1524.8914      0.0000    -38.6720
          2       0.0000   1410.1985     -0.0000           0.0000   1421.8008     -0.0000
          3    -125.7590      0.0000   1739.1452        -125.7590      0.0000   1749.9845
          (    1554.3359    355.7404      0.5689 ) (    1565.5589    355.0147      0.5704 )
   13     1    1560.6629     65.0610    -87.3395        1571.8900     65.0610    -87.3395
          2     105.7570   1881.4521    -85.6163         105.7570   1893.0545    -85.6163
          3    -140.1848    -67.6368   1493.2618        -140.1848    -67.6368   1504.1012
          (    1645.1256    519.8587      0.2639 ) (    1656.3486    520.4120      0.2639 )
   14     1    1499.4080      0.0000    -11.8251        1510.6352      0.0000    -11.8251
          2       0.0000   1521.8746     -0.0000           0.0000   1533.4770     -0.0000
          3      73.2079      0.0000   1792.2450          73.2079      0.0000   1803.0844
          (    1604.5092    299.2012      0.8286 ) (    1615.7322    298.8216      0.8258 )
   15     1    1560.6629    -65.0610    -87.3395        1571.8900    -65.0610    -87.3395
          2    -105.7570   1881.4521     85.6163        -105.7570   1893.0545     85.6163
          3    -140.1848     67.6368   1493.2618        -140.1848     67.6368   1504.1012
          (    1645.1256    519.8587      0.2639 ) (    1656.3486    520.4120      0.2639 )
   16     1    1499.4080      0.0000     11.8251        1510.6352      0.0000     11.8251
          2       0.0000   1521.8746      0.0000           0.0000   1533.4770      0.0000
          3     -73.2079      0.0000   1792.2450         -73.2079      0.0000   1803.0844
          (    1604.5092    299.2012      0.8286 ) (    1615.7322    298.8216      0.8258 )
   17     1    2856.4309   -963.7649    675.6290        2867.6581   -963.7649    675.6290
          2    -871.9936   2514.7543   -549.3086        -871.9936   2526.3566   -549.3086
          3     651.4343   -628.7680   2114.5000         651.4343   -628.7680   2125.3394
          (    2495.2284   2337.5424      0.9392 ) (    2506.4514   2337.7553      0.9390 )
   18     1    2728.2934     29.5035    612.1627        2739.5205     29.5035    612.1627
          2     111.9694   2254.4358    253.3551         111.9694   2266.0382    253.3551
          3     609.1209    116.4363   3108.4364         609.1209    116.4363   3119.2758
          (    2697.0552   1390.5520      0.8327 ) (    2708.2782   1390.1101      0.8329 )
   19     1    2856.4309    963.7649   -675.6290        2867.6581    963.7649   -675.6290
          2     871.9936   2514.7543   -549.3086         871.9936   2526.3566   -549.3086
          3    -651.4343   -628.7680   2114.5000        -651.4343   -628.7680   2125.3394
          (    2495.2284   2337.5424      0.9392 ) (    2506.4514   2337.7553      0.9390 )
   20     1    2584.7579    870.5137    606.8020        2595.9850    870.5137    606.8020
          2     878.1720   2548.3273    696.7038         878.1720   2559.9297    696.7038
          3     619.5206    677.1106   2320.1689         619.5206    677.1106   2331.0083
          (    2484.4180   2287.1176      0.8636 ) (    2495.6410   2286.9809      0.8640 )
   21     1    2687.5746     86.3819    555.6689        2698.8017     86.3819    555.6689
          2      64.1563   2413.0764   -170.4676          64.1563   2424.6788   -170.4676
          3     539.5978    -96.7911   3117.4700         539.5978    -96.7911   3128.3093
          (    2739.3736   1278.8150      0.5461 ) (    2750.5966   1278.5152      0.5457 )
   22     1    2856.4309   -963.7649    675.6290        2867.6581   -963.7649    675.6290
          2    -871.9936   2514.7543   -549.3086        -871.9936   2526.3566   -549.3086
          3     651.4343   -628.7680   2114.5000         651.4343   -628.7680   2125.3394
          (    2495.2284   2337.5424      0.9392 ) (    2506.4514   2337.7553      0.9390 )
   23     1    2592.5096    997.6471   -369.2784        2603.7368    997.6471   -369.2784
          2     970.5074   3081.2139   -613.8280         970.5074   3092.8163   -613.8280
          3    -381.2300   -424.5616   1715.8231        -381.2300   -424.5616   1726.6625
          (    2463.1822   2491.3825      0.7687 ) (    2474.4052   2491.9048      0.7684 )
   24     1    2584.7579    870.5137    606.8020        2595.9850    870.5137    606.8020
          2     878.1720   2548.3273    696.7038         878.1720   2559.9297    696.7038
          3     619.5206    677.1106   2320.1689         619.5206    677.1106   2331.0083
          (    2484.4180   2287.1176      0.8636 ) (    2495.6410   2286.9809      0.8640 )
   25     1    2486.2527   -863.5252    358.4271        2497.4798   -863.5252    358.4271
          2    -895.3383   3085.6785   -634.1132        -895.3383   3097.2809   -634.1132
          3     352.1787   -521.6681   1915.3980         352.1787   -521.6681   1926.2374
          (    2495.7764   2263.2149      0.8321 ) (    2506.9994   2263.6730      0.8318 )
   26     1    2822.0550      0.0000  -1330.0755        2833.2822      0.0000  -1330.0755
          2       0.0000   1879.5597     -0.0000           0.0000   1891.1621     -0.0000
          3   -1172.9239      0.0000   2966.8387       -1172.9239      0.0000   2977.6781
          (    2556.1511   2507.1833      0.8096 ) (    2567.3741   2507.1609      0.8091 )
   27     1    3906.8993      0.0000    961.9286        3918.1264      0.0000    961.9286
          2      -0.0000   3234.4134     -0.0000          -0.0000   3246.0158     -0.0000
          3     834.9439      0.0000   4405.6637         834.9439      0.0000   4416.5031
          (    3848.9921   1864.8101      0.9887 ) (    3860.2151   1864.7064      0.9881 )
   28     1    2728.2934    -29.5035    612.1627        2739.5205    -29.5035    612.1627
          2    -111.9694   2254.4358   -253.3551        -111.9694   2266.0382   -253.3551
          3     609.1209   -116.4363   3108.4364         609.1209   -116.4363   3119.2758
          (    2697.0552   1390.5520      0.8327 ) (    2708.2782   1390.1101      0.8329 )
   29     1    2584.7579    870.5137   -606.8020        2595.9850    870.5137   -606.8020
          2     878.1720   2548.3273   -696.7038         878.1720   2559.9297   -696.7038
          3    -619.5206   -677.1106   2320.1689        -619.5206   -677.1106   2331.0083
          (    2484.4180   2287.1176      0.8636 ) (    2495.6410   2286.9809      0.8640 )
   30     1    2486.2527    863.5252    358.4271        2497.4798    863.5252    358.4271
          2     895.3383   3085.6785    634.1132         895.3383   3097.2809    634.1132
          3     352.1787    521.6681   1915.3980         352.1787    521.6681   1926.2374
          (    2495.7764   2263.2149      0.8321 ) (    2506.9994   2263.6730      0.8318 )
   31     1    2728.2934    -29.5035    612.1627        2739.5205    -29.5035    612.1627
          2    -111.9694   2254.4358   -253.3551        -111.9694   2266.0382   -253.3551
          3     609.1209   -116.4363   3108.4364         609.1209   -116.4363   3119.2758
          (    2697.0552   1390.5520      0.8327 ) (    2708.2782   1390.1101      0.8329 )
   32     1    2584.7579   -870.5137    606.8020        2595.9850   -870.5137    606.8020
          2    -878.1720   2548.3273   -696.7038        -878.1720   2559.9297   -696.7038
          3     619.5206   -677.1106   2320.1689         619.5206   -677.1106   2331.0083
          (    2484.4180   2287.1176      0.8636 ) (    2495.6410   2286.9809      0.8640 )
   33     1    2486.2527   -863.5252   -358.4271        2497.4798   -863.5252   -358.4271
          2    -895.3383   3085.6785    634.1132        -895.3383   3097.2809    634.1132
          3    -352.1787    521.6681   1915.3980        -352.1787    521.6681   1926.2374
          (    2495.7764   2263.2149      0.8321 ) (    2506.9994   2263.6730      0.8318 )
   34     1    2592.5096    997.6471    369.2784        2603.7368    997.6471    369.2784
          2     970.5074   3081.2139    613.8280         970.5074   3092.8163    613.8280
          3     381.2300    424.5616   1715.8231         381.2300    424.5616   1726.6625
          (    2463.1822   2491.3825      0.7687 ) (    2474.4052   2491.9048      0.7684 )
   35     1    2592.5096   -997.6471    369.2784        2603.7368   -997.6471    369.2784
          2    -970.5074   3081.2139   -613.8280        -970.5074   3092.8163   -613.8280
          3     381.2300   -424.5616   1715.8231         381.2300   -424.5616   1726.6625
          (    2463.1822   2491.3825      0.7687 ) (    2474.4052   2491.9048      0.7684 )
   36     1    2687.5746     86.3819   -555.6689        2698.8017     86.3819   -555.6689
          2      64.1563   2413.0764    170.4676          64.1563   2424.6788    170.4676
          3    -539.5978     96.7911   3117.4700        -539.5978     96.7911   3128.3093
          (    2739.3736   1278.8150      0.5461 ) (    2750.5966   1278.5152      0.5457 )
   37     1    2856.4309    963.7649   -675.6290        2867.6581    963.7649   -675.6290
          2     871.9936   2514.7543   -549.3086         871.9936   2526.3566   -549.3086
          3    -651.4343   -628.7680   2114.5000        -651.4343   -628.7680   2125.3394
          (    2495.2284   2337.5424      0.9392 ) (    2506.4514   2337.7553      0.9390 )
   38     1    2983.0788     -0.0000   1400.5588        2994.3060     -0.0000   1400.5588
          2       0.0000   1968.3163      0.0000           0.0000   1979.9187      0.0000
          3    1409.0513     -0.0000   2846.8001        1409.0513     -0.0000   2857.6395
          (    2599.3984   2812.9132      0.6731 ) (    2610.6214   2812.9320      0.6726 )
   39     1    2687.5746    -86.3819   -555.6689        2698.8017    -86.3819   -555.6689
          2     -64.1563   2413.0764   -170.4676         -64.1563   2424.6788   -170.4676
          3    -539.5978    -96.7911   3117.4700        -539.5978    -96.7911   3128.3093
          (    2739.3736   1278.8150      0.5461 ) (    2750.5966   1278.5152      0.5457 )
   40     1    2728.2934     29.5035   -612.1627        2739.5205     29.5035   -612.1627
          2     111.9694   2254.4358   -253.3551         111.9694   2266.0382   -253.3551
          3    -609.1209   -116.4363   3108.4364        -609.1209   -116.4363   3119.2758
          (    2697.0552   1390.5520      0.8327 ) (    2708.2782   1390.1101      0.8329 )
   41     1    3709.9780      0.0000    943.0985        3721.2052      0.0000    943.0985
          2       0.0000   3230.6221      0.0000           0.0000   3242.2245      0.0000
          3     926.2967     -0.0000   4510.2730         926.2967     -0.0000   4521.1123
          (    3816.9577   2033.4970      0.8650 ) (    3828.1807   2033.3444      0.8645 )
   42     1    2687.5746     86.3819    555.6689        2698.8017     86.3819    555.6689
          2      64.1563   2413.0764   -170.4676          64.1563   2424.6788   -170.4676
          3     539.5978    -96.7911   3117.4700         539.5978    -96.7911   3128.3093
          (    2739.3736   1278.8150      0.5461 ) (    2750.5966   1278.5152      0.5457 )
   43     1    3709.9780      0.0000   -943.0985        3721.2052      0.0000   -943.0985
          2       0.0000   3230.6221     -0.0000           0.0000   3242.2245     -0.0000
          3    -926.2967      0.0000   4510.2730        -926.2967      0.0000   4521.1123
          (    3816.9577   2033.4970      0.8650 ) (    3828.1807   2033.3444      0.8645 )
   44     1    2728.2934     29.5035   -612.1627        2739.5205     29.5035   -612.1627
          2     111.9694   2254.4358   -253.3551         111.9694   2266.0382   -253.3551
          3    -609.1209   -116.4363   3108.4364        -609.1209   -116.4363   3119.2758
          (    2697.0552   1390.5520      0.8327 ) (    2708.2782   1390.1101      0.8329 )
   45     1    3906.8993      0.0000   -961.9286        3918.1264      0.0000   -961.9286
          2       0.0000   3234.4134     -0.0000           0.0000   3246.0158     -0.0000
          3    -834.9439     -0.0000   4405.6637        -834.9439     -0.0000   4416.5031
          (    3848.9921   1864.8101      0.9887 ) (    3860.2151   1864.7064      0.9881 )
   46     1    2822.0550      0.0000   1330.0755        2833.2822      0.0000   1330.0755
          2       0.0000   1879.5597      0.0000           0.0000   1891.1621      0.0000
          3    1172.9239     -0.0000   2966.8387        1172.9239     -0.0000   2977.6781
          (    2556.1511   2507.1833      0.8096 ) (    2567.3741   2507.1609      0.8091 )
   47     1    2728.2934     29.5035    612.1627        2739.5205     29.5035    612.1627
          2     111.9694   2254.4358    253.3551         111.9694   2266.0382    253.3551
          3     609.1209    116.4363   3108.4364         609.1209    116.4363   3119.2758
          (    2697.0552   1390.5520      0.8327 ) (    2708.2782   1390.1101      0.8329 )
   48     1    2486.2527   -863.5252    358.4271        2497.4798   -863.5252    358.4271
          2    -895.3383   3085.6785   -634.1132        -895.3383   3097.2809   -634.1132
          3     352.1787   -521.6681   1915.3980         352.1787   -521.6681   1926.2374
          (    2495.7764   2263.2149      0.8321 ) (    2506.9994   2263.6730      0.8318 )
   49     1    3709.9780      0.0000   -943.0985        3721.2052      0.0000   -943.0985
          2       0.0000   3230.6221      0.0000           0.0000   3242.2245      0.0000
          3    -926.2967      0.0000   4510.2730        -926.2967      0.0000   4521.1123
          (    3816.9577   2033.4970      0.8650 ) (    3828.1807   2033.3444      0.8645 )
   50     1    2822.0550      0.0000   1330.0755        2833.2822      0.0000   1330.0755
          2       0.0000   1879.5597      0.0000           0.0000   1891.1621      0.0000
          3    1172.9239     -0.0000   2966.8387        1172.9239     -0.0000   2977.6781
          (    2556.1511   2507.1833      0.8096 ) (    2567.3741   2507.1609      0.8091 )
   51     1    2983.0788      0.0000  -1400.5588        2994.3060      0.0000  -1400.5588
          2       0.0000   1968.3163      0.0000           0.0000   1979.9187      0.0000
          3   -1409.0513      0.0000   2846.8001       -1409.0513      0.0000   2857.6395
          (    2599.3984   2812.9132      0.6731 ) (    2610.6214   2812.9320      0.6726 )
   52     1    2983.0788      0.0000   1400.5588        2994.3060      0.0000   1400.5588
          2       0.0000   1968.3163      0.0000           0.0000   1979.9187      0.0000
          3    1409.0513     -0.0000   2846.8001        1409.0513     -0.0000   2857.6395
          (    2599.3984   2812.9132      0.6731 ) (    2610.6214   2812.9320      0.6726 )
   53     1    2584.7579   -870.5137    606.8020        2595.9850   -870.5137    606.8020
          2    -878.1720   2548.3273   -696.7038        -878.1720   2559.9297   -696.7038
          3     619.5206   -677.1106   2320.1689         619.5206   -677.1106   2331.0083
          (    2484.4180   2287.1176      0.8636 ) (    2495.6410   2286.9809      0.8640 )
   54     1    2822.0550      0.0000  -1330.0755        2833.2822      0.0000  -1330.0755
          2       0.0000   1879.5597     -0.0000           0.0000   1891.1621     -0.0000
          3   -1172.9239      0.0000   2966.8387       -1172.9239      0.0000   2977.6781
          (    2556.1511   2507.1833      0.8096 ) (    2567.3741   2507.1609      0.8091 )
   55     1    2592.5096   -997.6471    369.2784        2603.7368   -997.6471    369.2784
          2    -970.5074   3081.2139   -613.8280        -970.5074   3092.8163   -613.8280
          3     381.2300   -424.5616   1715.8231         381.2300   -424.5616   1726.6625
          (    2463.1822   2491.3825      0.7687 ) (    2474.4052   2491.9048      0.7684 )
   56     1    2983.0788      0.0000  -1400.5588        2994.3060      0.0000  -1400.5588
          2       0.0000   1968.3163      0.0000           0.0000   1979.9187      0.0000
          3   -1409.0513      0.0000   2846.8001       -1409.0513      0.0000   2857.6395
          (    2599.3984   2812.9132      0.6731 ) (    2610.6214   2812.9320      0.6726 )
   57     1    2592.5096   -997.6471   -369.2784        2603.7368   -997.6471   -369.2784
          2    -970.5074   3081.2139    613.8280        -970.5074   3092.8163    613.8280
          3    -381.2300    424.5616   1715.8231        -381.2300    424.5616   1726.6625
          (    2463.1822   2491.3825      0.7687 ) (    2474.4052   2491.9048      0.7684 )
   58     1    2486.2527    863.5252   -358.4271        2497.4798    863.5252   -358.4271
          2     895.3383   3085.6785   -634.1132         895.3383   3097.2809   -634.1132
          3    -352.1787   -521.6681   1915.3980        -352.1787   -521.6681   1926.2374
          (    2495.7764   2263.2149      0.8321 ) (    2506.9994   2263.6730      0.8318 )
   59     1    2592.5096    997.6471   -369.2784        2603.7368    997.6471   -369.2784
          2     970.5074   3081.2139   -613.8280         970.5074   3092.8163   -613.8280
          3    -381.2300   -424.5616   1715.8231        -381.2300   -424.5616   1726.6625
          (    2463.1822   2491.3825      0.7687 ) (    2474.4052   2491.9048      0.7684 )
   60     1    2856.4309    963.7649    675.6290        2867.6581    963.7649    675.6290
          2     871.9936   2514.7543    549.3086         871.9936   2526.3566    549.3086
          3     651.4343    628.7680   2114.5000         651.4343    628.7680   2125.3394
          (    2495.2284   2337.5424      0.9392 ) (    2506.4514   2337.7553      0.9390 )
   61     1    2687.5746     86.3819   -555.6689        2698.8017     86.3819   -555.6689
          2      64.1563   2413.0764    170.4676          64.1563   2424.6788    170.4676
          3    -539.5978     96.7911   3117.4700        -539.5978     96.7911   3128.3093
          (    2739.3736   1278.8150      0.5461 ) (    2750.5966   1278.5152      0.5457 )
   62     1    2687.5746    -86.3819    555.6689        2698.8017    -86.3819    555.6689
          2     -64.1563   2413.0764    170.4676         -64.1563   2424.6788    170.4676
          3     539.5978     96.7911   3117.4700         539.5978     96.7911   3128.3093
          (    2739.3736   1278.8150      0.5461 ) (    2750.5966   1278.5152      0.5457 )
   63     1    2486.2527    863.5252    358.4271        2497.4798    863.5252    358.4271
          2     895.3383   3085.6785    634.1132         895.3383   3097.2809    634.1132
          3     352.1787    521.6681   1915.3980         352.1787    521.6681   1926.2374
          (    2495.7764   2263.2149      0.8321 ) (    2506.9994   2263.6730      0.8318 )
   64     1    2856.4309   -963.7649   -675.6290        2867.6581   -963.7649   -675.6290
          2    -871.9936   2514.7543    549.3086        -871.9936   2526.3566    549.3086
          3    -651.4343    628.7680   2114.5000        -651.4343    628.7680   2125.3394
          (    2495.2284   2337.5424      0.9392 ) (    2506.4514   2337.7553      0.9390 )
   65     1    2592.5096   -997.6471   -369.2784        2603.7368   -997.6471   -369.2784
          2    -970.5074   3081.2139    613.8280        -970.5074   3092.8163    613.8280
          3    -381.2300    424.5616   1715.8231        -381.2300    424.5616   1726.6625
          (    2463.1822   2491.3825      0.7687 ) (    2474.4052   2491.9048      0.7684 )
   66     1    2687.5746    -86.3819   -555.6689        2698.8017    -86.3819   -555.6689
          2     -64.1563   2413.0764   -170.4676         -64.1563   2424.6788   -170.4676
          3    -539.5978    -96.7911   3117.4700        -539.5978    -96.7911   3128.3093
          (    2739.3736   1278.8150      0.5461 ) (    2750.5966   1278.5152      0.5457 )
   67     1    2856.4309    963.7649    675.6290        2867.6581    963.7649    675.6290
          2     871.9936   2514.7543    549.3086         871.9936   2526.3566    549.3086
          3     651.4343    628.7680   2114.5000         651.4343    628.7680   2125.3394
          (    2495.2284   2337.5424      0.9392 ) (    2506.4514   2337.7553      0.9390 )
   68     1    2728.2934    -29.5035   -612.1627        2739.5205    -29.5035   -612.1627
          2    -111.9694   2254.4358    253.3551        -111.9694   2266.0382    253.3551
          3    -609.1209    116.4363   3108.4364        -609.1209    116.4363   3119.2758
          (    2697.0552   1390.5520      0.8327 ) (    2708.2782   1390.1101      0.8329 )
   69     1    2584.7579   -870.5137   -606.8020        2595.9850   -870.5137   -606.8020
          2    -878.1720   2548.3273    696.7038        -878.1720   2559.9297    696.7038
          3    -619.5206    677.1106   2320.1689        -619.5206    677.1106   2331.0083
          (    2484.4180   2287.1176      0.8636 ) (    2495.6410   2286.9809      0.8640 )
   70     1    2728.2934    -29.5035   -612.1627        2739.5205    -29.5035   -612.1627
          2    -111.9694   2254.4358    253.3551        -111.9694   2266.0382    253.3551
          3    -609.1209    116.4363   3108.4364        -609.1209    116.4363   3119.2758
          (    2697.0552   1390.5520      0.8327 ) (    2708.2782   1390.1101      0.8329 )
   71     1    2687.5746    -86.3819    555.6689        2698.8017    -86.3819    555.6689
          2     -64.1563   2413.0764    170.4676         -64.1563   2424.6788    170.4676
          3     539.5978     96.7911   3117.4700         539.5978     96.7911   3128.3093
          (    2739.3736   1278.8150      0.5461 ) (    2750.5966   1278.5152      0.5457 )
   72     1    3906.8993      0.0000    961.9286        3918.1264      0.0000    961.9286
          2      -0.0000   3234.4134     -0.0000          -0.0000   3246.0158     -0.0000
          3     834.9439      0.0000   4405.6637         834.9439      0.0000   4416.5031
          (    3848.9921   1864.8101      0.9887 ) (    3860.2151   1864.7064      0.9881 )
   73     1    2584.7579    870.5137   -606.8020        2595.9850    870.5137   -606.8020
          2     878.1720   2548.3273   -696.7038         878.1720   2559.9297   -696.7038
          3    -619.5206   -677.1106   2320.1689        -619.5206   -677.1106   2331.0083
          (    2484.4180   2287.1176      0.8636 ) (    2495.6410   2286.9809      0.8640 )
   74     1    2856.4309   -963.7649   -675.6290        2867.6581   -963.7649   -675.6290
          2    -871.9936   2514.7543    549.3086        -871.9936   2526.3566    549.3086
          3    -651.4343    628.7680   2114.5000        -651.4343    628.7680   2125.3394
          (    2495.2284   2337.5424      0.9392 ) (    2506.4514   2337.7553      0.9390 )
   75     1    2584.7579   -870.5137   -606.8020        2595.9850   -870.5137   -606.8020
          2    -878.1720   2548.3273    696.7038        -878.1720   2559.9297    696.7038
          3    -619.5206    677.1106   2320.1689        -619.5206    677.1106   2331.0083
          (    2484.4180   2287.1176      0.8636 ) (    2495.6410   2286.9809      0.8640 )
   76     1    2486.2527    863.5252   -358.4271        2497.4798    863.5252   -358.4271
          2     895.3383   3085.6785   -634.1132         895.3383   3097.2809   -634.1132
          3    -352.1787   -521.6681   1915.3980        -352.1787   -521.6681   1926.2374
          (    2495.7764   2263.2149      0.8321 ) (    2506.9994   2263.6730      0.8318 )
   77     1    2592.5096    997.6471    369.2784        2603.7368    997.6471    369.2784
          2     970.5074   3081.2139    613.8280         970.5074   3092.8163    613.8280
          3     381.2300    424.5616   1715.8231         381.2300    424.5616   1726.6625
          (    2463.1822   2491.3825      0.7687 ) (    2474.4052   2491.9048      0.7684 )
   78     1    3906.8993      0.0000   -961.9286        3918.1264      0.0000   -961.9286
          2       0.0000   3234.4134     -0.0000           0.0000   3246.0158     -0.0000
          3    -834.9439     -0.0000   4405.6637        -834.9439     -0.0000   4416.5031
          (    3848.9921   1864.8101      0.9887 ) (    3860.2151   1864.7064      0.9881 )
   79     1    2486.2527   -863.5252   -358.4271        2497.4798   -863.5252   -358.4271
          2    -895.3383   3085.6785    634.1132        -895.3383   3097.2809    634.1132
          3    -352.1787    521.6681   1915.3980        -352.1787    521.6681   1926.2374
          (    2495.7764   2263.2149      0.8321 ) (    2506.9994   2263.6730      0.8318 )
   80     1    3709.9780      0.0000    943.0985        3721.2052      0.0000    943.0985
          2       0.0000   3230.6221      0.0000           0.0000   3242.2245      0.0000
          3     926.2967     -0.0000   4510.2730         926.2967     -0.0000   4521.1123
          (    3816.9577   2033.4970      0.8650 ) (    3828.1807   2033.3444      0.8645 )
```

The susceptibility's mean is -1616.2. For a cell of 3384.5 Å³ that is -0.793×10⁻⁶ by volume, so the sample's own field adds −(8π/3) × (-0.793) = 6.64 ppm. Atom 1's tensor without that term has the diagonal 1560.66, 1881.45, 1493.26, whose mean is 1645.13. With the term, and averaged over like atoms, Te1 has 1651.77 ppm. Like atoms differ by at most 0.00 ppm before they are averaged.

| Site | σ₁₁ | σ₂₂ | σ₃₃ | Isotropic |
| --- | --- | --- | --- | --- |
| Te1 | 1414.5 | 1606.0 | 1934.8 | 1651.8 |
| Te2 | 1502.9 | 1528.8 | 1801.8 | 1611.2 |
| Te3 | 1417.1 | 1493.5 | 1772.3 | 1561.0 |
| I1 | 1698.9 | 1770.2 | 4036.6 | 2501.9 |
| I2 | 2201.5 | 2317.8 | 3591.8 | 2703.7 |
| I3 | 1676.8 | 1832.5 | 3963.9 | 2491.1 |
| I4 | 2223.0 | 2513.4 | 3501.6 | 2746.0 |
| I5 | 1543.1 | 1831.5 | 4034.9 | 2469.8 |
| I6 | 1684.5 | 1874.8 | 3948.0 | 2502.4 |
| I7 | 1647.4 | 1886.5 | 4154.5 | 2562.8 |
| I8 | 3230.4 | 3241.3 | 5095.2 | 3855.6 |
| I9 | 1515.0 | 1975.2 | 4327.9 | 2606.0 |
| I10 | 3100.0 | 3237.5 | 5133.3 | 3823.6 |

| Site | Atoms | Isotropic shielding (ppm) | Span (ppm) | Skew |
| --- | --- | --- | --- | --- |
| Te1 | 8 | 1687.5 ± 35.7 | 438.6 ± 81.7 | +0.31 |
| Te2 | 4 | 1632.9 ± 21.7 | 301.9 ± 3.0 | +0.74 |
| Te3 | 4 | 1503.2 ± 57.8 | 242.6 ± 112.7 | +0.58 |
| I1 | 8 | 2416.3 ± 85.6 | 2394.1 ± 56.4 | +0.88 |
| I2 | 8 | 2724.0 ± 20.3 | 1404.0 ± 13.8 | +0.83 |
| I3 | 8 | 2461.5 ± 29.5 | 2326.7 ± 39.7 | +0.80 |
| I4 | 8 | 2684.2 ± 61.9 | 1077.6 ± 201.0 | +0.46 |
| I5 | 8 | 2431.1 ± 38.7 | 2518.6 ± 26.8 | +0.73 |
| I6 | 8 | 2525.5 ± 23.1 | 2297.5 ± 33.9 | +0.87 |
| I7 | 4 | 2507.0 ± 55.8 | 2399.9 ± 107.3 | +0.77 |
| I8 | 4 | 3214.6 ± 641.0 | 135.1 ± 1729.7 | -0.75 |
| I9 | 4 | 2528.6 ± 77.4 | 2511.9 ± 301.1 | +0.67 |
| I10 | 4 | 3200.8 ± 622.8 | 82.1 ± 1951.3 | -0.54 |

### Shifts

Mg's mean shielding in MgI2 is 573.3 ppm, so Mg1 has a shift of 573.3 − (573.6) = -0.2 ppm. The others follow in the same way.

| Element | Reference | Its mean shielding (ppm) |
| --- | --- | --- |
| Mg | MgI2 | 573.3 |
| Te | TeI4 | 1627.7 |
| I | MgI2 | 4232.3 |

| Phase | Site | Reference | Shift (ppm) |
| --- | --- | --- | --- |
| S1 | Mg1 | MgI2 | -0.2 ± 0.1 |
| S1 | Mg2 | MgI2 | -0.2 ± 0.1 |
| S1 | Mg3 | MgI2 | -0.1 ± 0.4 |
| S1 | Mg4 | MgI2 | +5.2 ± 0.5 |
| S1 | Te1 | TeI4 | -13.8 ± 10.9 |
| TeI4 | Te1 | TeI4 | -59.7 ± 26.9 |
| TeI4 | Te2 | TeI4 | -5.1 ± 12.9 |
| TeI4 | Te3 | TeI4 | +124.6 ± 66.6 |
| S1 | I1 | MgI2 | +40.9 ± 2.3 |
| S1 | I2 | MgI2 | +55.0 ± 7.5 |
| S1 | I3 | MgI2 | +1490.4 ± 42.3 |
| S1 | I4 | MgI2 | +1495.6 ± 37.2 |
| S1 | I5 | MgI2 | +956.1 ± 75.8 |
| S1 | I6 | MgI2 | +578.8 ± 42.2 |
| S1 | I7 | MgI2 | +943.2 ± 32.8 |
| S1 | I8 | MgI2 | +69.2 ± 0.2 |
| S1 | I9 | MgI2 | +35.4 ± 6.3 |
| S1 | I10 | MgI2 | +46.0 ± 3.4 |
| TeI4 | I1 | MgI2 | +1816.0 ± 66.8 |
| TeI4 | I2 | MgI2 | +1508.3 ± 39.0 |
| TeI4 | I3 | MgI2 | +1770.8 ± 10.8 |
| TeI4 | I4 | MgI2 | +1548.1 ± 43.1 |
| TeI4 | I5 | MgI2 | +1801.2 ± 20.0 |
| TeI4 | I6 | MgI2 | +1706.8 ± 41.9 |
| TeI4 | I7 | MgI2 | +1725.3 ± 37.0 |
| TeI4 | I8 | MgI2 | +1017.7 ± 622.3 |
| TeI4 | I9 | MgI2 | +1703.7 ± 58.6 |
| TeI4 | I10 | MgI2 | +1031.5 ± 604.1 |

### Pictures

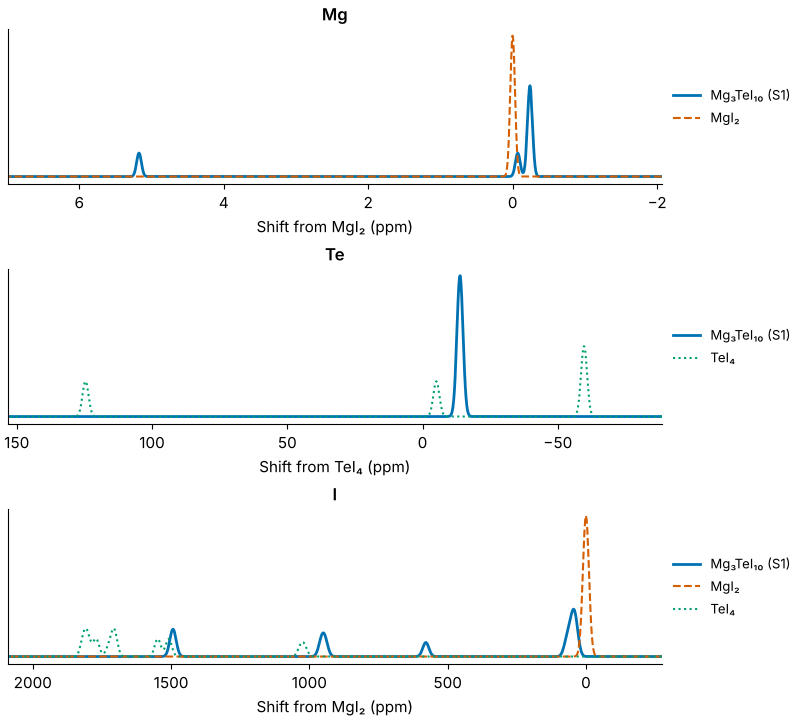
The isotropic NMR lines of Mg3TeI10 (S1) and of its competing phases, as fast spinning would leave them, in r²SCAN-L. Areas follow the numbers of atoms. The widths are only for drawing, and quadrupolar shifts and broadening are left out.

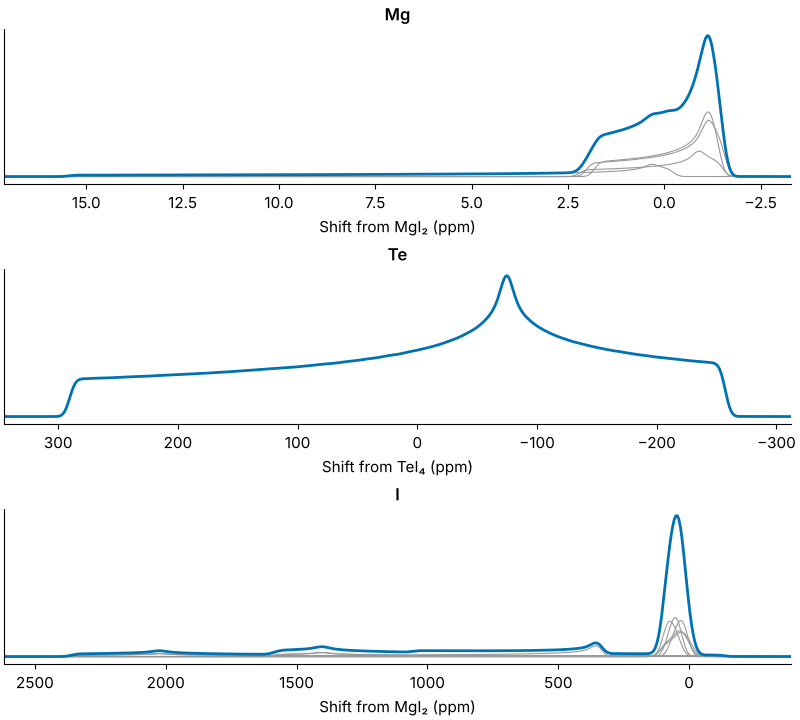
The lines of a powder of Mg3TeI10 (S1) at rest, from the shieldings' anisotropy alone. Thick lines are the sums, and thin ones single sites. Quadrupolar and dipolar broadening are left out.

Each is the whole time from the start to the converged result. Like runs can differ several times over from one machine to another.

```
```

## Field gradients at the nuclei of Mg3TeI10, polymorph S1

A nucleus with a spin above 1/2 isn't spherical, so its energy depends on its direction in the gradient of the electric field at its site. That gradient is a traceless tensor, zero at a cubic site, and comes mostly from the atom's own p and d electrons close to the nucleus. It is therefore a sensitive mark of how a site is bonded. Its principal values are ordered so that |Vxx| ≤ |Vyy| ≤ |Vzz|, and it is described by Vzz and the asymmetry η = |Vxx − Vyy|/|Vzz|. The sign of Vzz means little where η is near 1.

VASP finds the tensor from the all-electron density that the PAW method rebuilds inside each atom. The structures are held as they were relaxed in r²SCAN+rVV10, and the dispersion term, which hardly touches the density, is left out here. Each run is made in r²SCAN and again in LAK, a meta-GGA of another design, and the difference is the error bar. Each functional has its own zero of total energy, so the two energies can't be compared. The bar shows how far a value hangs on the functional, and leaves out the error of the structure, vibrations and spin–orbit coupling. Like atoms' values are averaged. A gradient under 0.005×10²¹ V/m² is within the numerical noise, and gets no η or coupling.

The coupling C_Q = eQVzz/h sets the levels of H = h C_Q [3Iz² − I(I + 1) + η(Ix² − Iy²)]/(4I(2I − 1)), whose transitions in no magnetic field are the lines of quadrupole resonance. Nuclear constants, which are inputs: ²⁵Mg, spin 5/2, Q = 199 mb; ¹²⁷I, spin 5/2, Q = -688 mb. The usual NMR nuclei of Te have no quadrupole moment, so their gradients split no NMR line.

Polymorph S1 has the space group P-1 and 28 atoms in its cell.

For reference, MgI2 and TeI4 are relaxed in the same way and put through the same calculation. They made up the lowest mixture of competing phases at 0 K in the learned potential of the structure search. DFT may favour another mixture, so a sample that split could hold other phases, with other spectra.

### Mg3TeI10, polymorph S1

Within 0.02 Å its space group is P-1, and its cell of 28 atoms has these vectors in Å, which fix x, y and z: a₁ = (7.2246, -0.0003, -0.0144); a₂ = (-3.6127, 10.4397, -0.0060); a₃ = (-2.4124, -4.1951, 13.8016). Each atom's number in VASP's tables for this cell (a supercell has its own), its site and its fractional coordinates are:

```
  1 Mg1   0.39933 0.79993 0.49891
  2 Mg2   0.80064 0.59966 0.49945
  3 Mg2   0.19936 0.40034 0.50055
  4 Mg3   0.00000 0.00000 0.50000
  5 Mg4   0.00000 0.00000 0.00000
  6 Mg1   0.60067 0.20007 0.50109
  7 Te1   0.38634 0.77270 0.99999
  8 Te1   0.61366 0.22730 0.00001
  9 I1    0.19844 0.64923 0.61935
 10 I2    0.40113 0.55069 0.37874
 11 I3    0.52584 0.64851 0.12551
 12 I1    0.80156 0.35077 0.38065
 13 I4    0.92782 0.45315 0.12558
 14 I5    0.33188 0.24894 0.12359
 15 I6    0.75211 0.05156 0.12740
 16 I7    0.86622 0.14820 0.87608
 17 I8    0.20290 0.15236 0.38045
 18 I7    0.13378 0.85180 0.12392
 19 I5    0.66812 0.75106 0.87641
 20 I4    0.07219 0.54685 0.87442
 21 I8    0.79710 0.84764 0.61955
 22 I3    0.47416 0.35149 0.87449
 23 I6    0.24789 0.94844 0.87260
 24 I2    0.59887 0.44932 0.62126
 25 I9    0.00006 0.24925 0.62211
 26 I9    0.99994 0.75075 0.37789
 27 I10   0.60334 0.95292 0.38028
 28 I10   0.39666 0.04708 0.61972
```

(This table is printed above, under “NMR shieldings of Mg3TeI10, polymorph S1”.)

The main run is in r²SCAN, on a 4×3×2 mesh of k-points. Its settings, its last cycles and its gradients are:

```
ENCUT = 600
LASPH = True
EDIFF = 5.6e-06
ISMEAR = 0
SIGMA = 0.03
METAGGA = R2SCAN
LEFG = True

       N       E                     dE             d eps       ncg     rms          rms(c)
DAV:   8    -0.675237658238E+03    0.66171E-04   -0.10839E-04  5280   0.382E-02    0.518E-02
DAV:   9    -0.675237644435E+03    0.13803E-04   -0.53319E-05  4680   0.210E-02    0.285E-02
DAV:  10    -0.675237639423E+03    0.50124E-05   -0.13722E-05  3465   0.167E-02
   1 F= -.67523764E+03 E0= -.67523764E+03  d E =-.509359E-41

Electric field gradients (V/A^2)
---------------------------------------------------------------------
 ion       V_xx      V_yy      V_zz      V_xy      V_xz      V_yz
---------------------------------------------------------------------
   1       0.130    -0.580     0.450    -0.154     0.444     0.235
   2      -0.329    -0.101     0.430     0.481    -0.193    -0.586
   3      -0.329    -0.101     0.430     0.481    -0.193    -0.586
   4      -0.926     0.420     0.506    -0.433    -0.986     0.522
   5      -0.852     1.332    -0.480     0.073     2.112     0.072
   6       0.130    -0.580     0.450    -0.154     0.444     0.235
   7      31.191   -63.470    32.278    -0.080     2.491     0.622
   8      31.191   -63.470    32.278    -0.080     2.491     0.622
   9      28.166    28.451   -56.617    -3.416    -1.121    -0.599
  10      21.954    20.822   -42.776    -1.790     2.815    -5.422
  11    -207.981   123.189    84.792  -376.916   375.982  -577.287
  12      28.166    28.451   -56.617    -3.416    -1.121    -0.599
  13    -211.475   128.278    83.196   376.667   373.078   579.117
  14     258.701  -253.447    -5.253   185.079  -373.542    60.121
  15     -34.213    77.185   -42.972    -0.344    79.059    -0.053
  16     254.931  -252.573    -2.358  -188.926  -371.411   -56.957
  17      20.748    25.794   -46.542    -0.269    -0.999     1.604
  18     254.931  -252.573    -2.358  -188.926  -371.411   -56.957
  19     258.701  -253.447    -5.253   185.079  -373.542    60.121
  20    -211.475   128.278    83.196   376.667   373.078   579.117
  21      20.748    25.794   -46.542    -0.269    -0.999     1.604
  22    -207.981   123.189    84.792  -376.916   375.982  -577.287
  23     -34.213    77.185   -42.972    -0.344    79.059    -0.053
  24      21.954    20.822   -42.776    -1.790     2.815    -5.422
  25      21.615    19.292   -40.907     0.710    -0.222     2.611
  26      21.615    19.292   -40.907     0.710    -0.222     2.611
  27      28.931    28.850   -57.781     3.278     1.513     0.905
  28      28.931    28.850   -57.781     3.278     1.513     0.905
```

For an error bar it is repeated in LAK, on a 4×3×2 mesh of k-points. Its settings, its last cycles and its gradients are:

```
ENCUT = 600
LASPH = True
EDIFF = 5.6e-06
ISMEAR = 0
SIGMA = 0.03
METAGGA = LAK
LEFG = True

       N       E                     dE             d eps       ncg     rms          rms(c)
DAV:   9     0.622603312602E+03   -0.76790E-04   -0.30853E-05  3975   0.223E-02    0.210E-02
DAV:  10     0.622603274765E+03   -0.37836E-04   -0.26531E-05  4530   0.159E-02    0.368E-02
DAV:  11     0.622603276059E+03    0.12933E-05   -0.14774E-06  2565   0.701E-03
   1 F= 0.62260328E+03 E0= 0.62260328E+03  d E =-.443833E-24

Electric field gradients (V/A^2)
---------------------------------------------------------------------
 ion       V_xx      V_yy      V_zz      V_xy      V_xz      V_yz
---------------------------------------------------------------------
   1       0.265    -0.496     0.231    -0.159     0.498     0.280
   2      -0.228     0.014     0.214     0.538    -0.164    -0.588
   3      -0.228     0.014     0.214     0.538    -0.164    -0.588
   4      -0.801     0.591     0.210    -0.426    -1.011     0.654
   5      -0.963     1.546    -0.583     0.118     2.371     0.116
   6       0.265    -0.496     0.231    -0.159     0.498     0.280
   7      27.429   -56.555    29.126     0.054    -0.922     0.589
   8      27.429   -56.555    29.126     0.054    -0.922     0.589
   9      29.356    29.506   -58.862    -3.527    -0.867    -0.410
  10      22.742    21.422   -44.164    -2.015     2.819    -5.527
  11    -210.726   119.811    90.915  -382.611   383.520  -586.238
  12      29.356    29.506   -58.862    -3.527    -0.867    -0.410
  13    -214.424   125.054    89.370   382.540   380.751   587.903
  14     260.618  -255.079    -5.539   188.623  -374.592    56.753
  15     -27.578    69.479   -41.901    -0.395    66.119    -0.086
  16     256.728  -253.968    -2.761  -192.442  -372.371   -53.756
  17      21.832    27.344   -49.176    -0.292    -1.886     1.628
  18     256.728  -253.968    -2.761  -192.442  -372.371   -53.756
  19     260.618  -255.079    -5.539   188.623  -374.592    56.753
  20    -214.424   125.054    89.370   382.540   380.751   587.903
  21      21.832    27.344   -49.176    -0.292    -1.886     1.628
  22    -210.726   119.811    90.915  -382.611   383.520  -586.238
  23     -27.578    69.479   -41.901    -0.395    66.119    -0.086
  24      22.742    21.422   -44.164    -2.015     2.819    -5.527
  25      22.487    20.017   -42.504     0.941    -0.287     2.350
  26      22.487    20.017   -42.504     0.941    -0.287     2.350
  27      30.215    30.005   -60.220     3.359     1.967     0.923
  28      30.215    30.005   -60.220     3.359     1.967     0.923
```

At I4, atom 13 of the table, the tensor's principal values are -454.78, -476.44 and 931.22 V/Å². As 1 V/Å² is 10²⁰ V/m², Vzz = 93.122×10²¹ V/m², and η = |-45.478 − (-47.644)|/93.122 = 0.02. Its coupling is C_Q = eQVzz/h = 0.02418 × (-688) × (93.122) = -1549.150 MHz.

| Site | Atoms | Vzz (10²¹ V/m²) | η |
| --- | --- | --- | --- |
| Mg1 | 2 | +0.077 ± 0.002 | 0.86 ± 0.04 |
| Mg2 | 2 | +0.095 ± 0.004 | 0.60 ± 0.02 |
| Mg3 | 1 | -0.144 ± 0.006 | 1.00 ± 0.10 |
| Mg4 | 1 | -0.279 ± 0.037 | 0.09 ± 0.02 |
| Te1 | 2 | -6.347 ± 0.692 | 0.08 ± 0.04 |
| I1 | 2 | -5.664 ± 0.224 | 0.12 ± <0.01 |
| I2 | 2 | -4.334 ± 0.139 | 0.09 ± 0.01 |
| I3 | 2 | +93.050 ± 1.505 | 0.02 ± <0.01 |
| I4 | 2 | +93.122 ± 1.510 | 0.02 ± <0.01 |
| I5 | 2 | +54.062 ± 0.358 | 0.57 ± 0.01 |
| I6 | 2 | -11.777 ± 1.653 | 0.31 ± 0.06 |
| I7 | 2 | +53.855 ± 0.340 | 0.57 ± 0.01 |
| I8 | 2 | -4.659 ± 0.267 | 0.11 ± <0.01 |
| I9 | 2 | -4.102 ± 0.157 | 0.06 ± 0.01 |
| I10 | 2 | -5.782 ± 0.246 | 0.11 ± <0.01 |

| Site | Nucleus | C_Q (MHz) | Lines with no applied or hyperfine field (MHz) |
| --- | --- | --- | --- |
| Mg1 | ²⁵Mg | +0.371 ± 0.009 | 0.089, 0.100 |
| Mg2 | ²⁵Mg | +0.459 ± 0.018 | 0.091, 0.130 |
| Mg3 | ²⁵Mg | -0.694 ± 0.029 | 0.183, 0.184 |
| Mg4 | ²⁵Mg | -1.34 ± 0.18 | 0.20, 0.40 |
| I1 | ¹²⁷I | +94.2 ± 3.7 | 14.4, 28.2 |
| I2 | ¹²⁷I | +72.1 ± 2.3 | 10.9, 21.6 |
| I3 | ¹²⁷I | -1548.0 ± 25.0 | 232.3, 464.3 |
| I4 | ¹²⁷I | -1549.2 ± 25.1 | 232.5, 464.7 |
| I5 | ¹²⁷I | -899.4 ± 6.0 | 176.1, 255.4 |
| I6 | ¹²⁷I | +195.9 ± 27.5 | 32.3, 57.7 |
| I7 | ¹²⁷I | -895.9 ± 5.7 | 175.6, 254.4 |
| I8 | ¹²⁷I | +77.5 ± 4.4 | 11.8, 23.2 |
| I9 | ¹²⁷I | +68.2 ± 2.6 | 10.3, 20.5 |
| I10 | ¹²⁷I | +96.2 ± 4.1 | 14.6, 28.8 |

### MgI2, a competing phase

Within 0.02 Å its space group is P-3m1, and its cell of 3 atoms has these vectors in Å, which fix x, y and z: a₁ = (4.1564, 0.0000, 0.0000); a₂ = (-2.0782, 3.5995, 0.0000); a₃ = (0.0000, 0.0000, 6.8998). Each atom's number in VASP's tables for this cell (a supercell has its own), its site and its fractional coordinates are:

```
  1 Mg1   0.00000 0.00000 0.00000
  2 I1    0.33333 0.66667 0.24155
  3 I1    0.66667 0.33333 0.75844
```

| Site | Atoms in the cell | Neighbours (within 1.2 times either atom's nearest, as they are or scaled by covalent radii, with no atom but hydrogen between; a cation among anions lists only those) |
| --- | --- | --- |
| Mg1 | 1 | 6 I at 2.92 Å |
| I1 | 2 | 3 Mg at 2.92 Å |

The main run is in r²SCAN, on a 7×7×4 mesh of k-points. Its settings, its last cycles and its gradients are:

```
ENCUT = 600
LASPH = True
EDIFF = 6e-07
ISMEAR = 0
SIGMA = 0.03
METAGGA = R2SCAN
LEFG = True

       N       E                     dE             d eps       ncg     rms          rms(c)
DAV:   8    -0.711195553723E+02   -0.20289E-05   -0.74014E-07  1060   0.606E-03    0.294E-03
DAV:   9    -0.711195540448E+02    0.13274E-05   -0.17450E-07   732   0.560E-03    0.761E-04
DAV:  10    -0.711195541245E+02   -0.79690E-07   -0.32211E-08   704   0.209E-03
   1 F= -.71119554E+02 E0= -.71119554E+02  d E =-.671267E-67

Electric field gradients (V/A^2)
---------------------------------------------------------------------
 ion       V_xx      V_yy      V_zz      V_xy      V_xz      V_yz
---------------------------------------------------------------------
   1      -0.030    -0.023     0.054     0.006     0.000     0.000
   2      21.992    21.992   -43.984    -0.000     0.000     0.000
   3      21.992    21.992   -43.984    -0.000     0.000     0.000
```

For an error bar it is repeated in LAK, on a 7×7×4 mesh of k-points. Its settings, its last cycles and its gradients are:

```
ENCUT = 600
LASPH = True
EDIFF = 6e-07
ISMEAR = 0
SIGMA = 0.03
METAGGA = LAK
LEFG = True

       N       E                     dE             d eps       ncg     rms          rms(c)
DAV:   8     0.488045235952E+02   -0.10950E-04   -0.20534E-06  1240   0.120E-02    0.139E-02
DAV:   9     0.488045151537E+02   -0.84416E-05   -0.65521E-07  1028   0.808E-03    0.144E-03
DAV:  10     0.488045150121E+02   -0.14157E-06   -0.57070E-08   724   0.337E-03
   1 F= 0.48804515E+02 E0= 0.48804515E+02  d E =-.363916E-29

Electric field gradients (V/A^2)
---------------------------------------------------------------------
 ion       V_xx      V_yy      V_zz      V_xy      V_xz      V_yz
---------------------------------------------------------------------
   1       0.121     0.128    -0.249     0.007     0.000     0.000
   2      22.491    22.491   -44.983    -0.000     0.000     0.000
   3      22.491    22.491   -44.983    -0.000     0.000     0.000
```

At I1, atom 2 of the table, the tensor's principal values are 21.99, 21.99 and -43.98 V/Å². As 1 V/Å² is 10²⁰ V/m², Vzz = -4.398×10²¹ V/m², and η = |2.199 − (2.199)|/4.398 = 0.00. Its coupling is C_Q = eQVzz/h = 0.02418 × (-688) × (-4.398) = 73.171 MHz.

| Site | Atoms | Vzz (10²¹ V/m²) | η |
| --- | --- | --- | --- |
| Mg1 | 1 | +0.005 ± 0.030 | 0.26 ± 0.19 |
| I1 | 2 | -4.398 ± 0.100 | 0.00 ± <0.01 |

| Site | Nucleus | C_Q (MHz) | Lines with no applied or hyperfine field (MHz) |
| --- | --- | --- | --- |
| Mg1 | ²⁵Mg | +0.026 ± 0.146 | 0.004, 0.008 |
| I1 | ¹²⁷I | +73.2 ± 1.7 | 11.0, 22.0 |

### TeI4, a competing phase

Within 0.02 Å its space group is Pnma, and its cell of 80 atoms has these vectors in Å, which fix x, y and z: a₁ = (-13.6678, 0.0000, 0.0000); a₂ = (0.0000, 0.0000, -14.6455); a₃ = (0.0000, -16.9078, 0.0000). Each atom's number in VASP's tables for this cell (a supercell has its own), its site and its fractional coordinates are:

(This output is printed above, under “NMR shieldings of Mg3TeI10, polymorph S1”.)

(This table is printed above, under “NMR shieldings of Mg3TeI10, polymorph S1”.)

The main run is in r²SCAN, on a 2×2×2 mesh of k-points. Its settings, its last cycles and its gradients are:

```
ENCUT = 600
LASPH = True
EDIFF = 2.4e-05
ISMEAR = 0
SIGMA = 0.03
METAGGA = R2SCAN
LEFG = True

       N       E                     dE             d eps       ncg     rms          rms(c)
DAV:  28    -0.198933528315E+04    0.80385E-04   -0.34589E-04  5850   0.273E-02    0.544E-01
DAV:  29    -0.198933525885E+04    0.24303E-04   -0.15108E-04  5895   0.164E-02    0.278E-01
DAV:  30    -0.198933525202E+04    0.68266E-05   -0.29847E-05  3555   0.757E-03
   1 F= -.19893353E+04 E0= -.19893353E+04  d E =-.449240E-20

Electric field gradients (V/A^2)
---------------------------------------------------------------------
 ion       V_xx      V_yy      V_zz      V_xy      V_xz      V_yz
---------------------------------------------------------------------
   1      31.778   -73.980    42.201    31.127   -23.314    31.577
   2      31.778   -73.980    42.201   -31.127   -23.314   -31.577
   3      23.825    52.770   -76.595    -0.000     6.754    -0.000
   4      37.430    31.736   -69.167    -0.000    63.732     0.000
   5      31.778   -73.980    42.201   -31.127    23.314    31.577
   6      37.430    31.736   -69.167     0.000    63.732     0.000
   7      23.825    52.770   -76.595    -0.000    -6.754     0.000
   8      37.430    31.736   -69.167    -0.000   -63.732     0.000
   9      31.778   -73.980    42.201    31.127   -23.314    31.577
  10      31.778   -73.980    42.201   -31.127   -23.314   -31.577
  11      31.778   -73.980    42.201    31.127    23.314   -31.577
  12      37.430    31.736   -69.167    -0.000   -63.732     0.000
  13      31.778   -73.980    42.201   -31.127    23.314    31.577
  14      23.825    52.770   -76.595     0.000    -6.754     0.000
  15      31.778   -73.980    42.201    31.127    23.314   -31.577
  16      23.825    52.770   -76.595    -0.000     6.754    -0.000
  17     110.294   114.150  -224.444  -589.086   379.057  -392.022
  18      39.247  -285.827   246.580  -137.314   358.285   203.886
  19     110.294   114.150  -224.444   589.086  -379.057  -392.022
  20      37.098   180.479  -217.577   526.867   326.259   419.117
  21      -9.333  -208.806   218.140   193.929   275.599  -225.520
  22     110.294   114.150  -224.444  -589.086   379.057  -392.022
  23       8.132   289.180  -297.312   593.573  -280.253  -371.430
  24      37.098   180.479  -217.577   526.867   326.259   419.117
  25       2.892   284.558  -287.450  -500.077   240.858  -369.882
  26     149.433  -458.367   308.935    -0.000  -681.610    -0.000
  27     -28.203    44.146   -15.942     0.000     0.150     0.000
  28      39.247  -285.827   246.580   137.314   358.285  -203.886
  29      37.098   180.479  -217.577   526.867  -326.259  -419.117
  30       2.892   284.558  -287.450   500.077   240.858   369.882
  31      39.247  -285.827   246.580   137.314   358.285  -203.886
  32      37.098   180.479  -217.577  -526.867   326.259  -419.117
  33       2.892   284.558  -287.450  -500.077  -240.858   369.882
  34       8.132   289.180  -297.312   593.573   280.253   371.430
  35       8.132   289.180  -297.312  -593.573   280.253  -371.430
  36      -9.333  -208.806   218.140   193.929  -275.599   225.520
  37     110.294   114.150  -224.444   589.086  -379.057  -392.022
  38     219.253  -454.972   235.719    -0.000   642.035     0.000
  39      -9.333  -208.806   218.140  -193.929  -275.599  -225.520
  40      39.247  -285.827   246.580  -137.314  -358.285  -203.886
  41     -29.773    21.405     8.368    -0.000    19.906     0.000
  42      -9.333  -208.806   218.140   193.929   275.599  -225.520
  43     -29.773    21.405     8.368     0.000   -19.906     0.000
  44      39.247  -285.827   246.580  -137.314  -358.285  -203.886
  45     -28.203    44.146   -15.942    -0.000    -0.150     0.000
  46     149.433  -458.367   308.935    -0.000   681.610    -0.000
  47      39.247  -285.827   246.580  -137.314   358.285   203.886
  48       2.892   284.558  -287.450  -500.077   240.858  -369.882
  49     -29.773    21.405     8.368    -0.000   -19.906     0.000
  50     149.433  -458.367   308.935    -0.000   681.610     0.000
  51     219.253  -454.972   235.719    -0.000  -642.035    -0.000
  52     219.253  -454.972   235.719     0.000   642.035     0.000
  53      37.098   180.479  -217.577  -526.867   326.259  -419.117
  54     149.433  -458.367   308.935     0.000  -681.610    -0.000
  55       8.132   289.180  -297.312  -593.573   280.253  -371.430
  56     219.253  -454.972   235.719    -0.000  -642.035    -0.000
  57       8.132   289.180  -297.312  -593.573  -280.253   371.430
  58       2.892   284.558  -287.450   500.077  -240.858  -369.882
  59       8.132   289.180  -297.312   593.573  -280.253  -371.430
  60     110.294   114.150  -224.444   589.086   379.057   392.022
  61      -9.333  -208.806   218.140   193.929  -275.599   225.520
  62      -9.333  -208.806   218.140  -193.929   275.599   225.520
  63       2.892   284.558  -287.450   500.077   240.858   369.882
  64     110.294   114.150  -224.444  -589.086  -379.057   392.022
  65       8.132   289.180  -297.312  -593.573  -280.253   371.430
  66      -9.333  -208.806   218.140  -193.929  -275.599  -225.520
  67     110.294   114.150  -224.444   589.086   379.057   392.022
  68      39.247  -285.827   246.580   137.314  -358.285   203.886
  69      37.098   180.479  -217.577  -526.867  -326.259   419.117
  70      39.247  -285.827   246.580   137.314  -358.285   203.886
  71      -9.333  -208.806   218.140  -193.929   275.599   225.520
  72     -28.203    44.146   -15.942     0.000     0.150     0.000
  73      37.098   180.479  -217.577   526.867  -326.259  -419.117
  74     110.294   114.150  -224.444  -589.086  -379.057   392.022
  75      37.098   180.479  -217.577  -526.867  -326.259   419.117
  76       2.892   284.558  -287.450   500.077  -240.858  -369.882
  77       8.132   289.180  -297.312   593.573   280.253   371.430
  78     -28.203    44.146   -15.942     0.000    -0.150    -0.000
  79       2.892   284.558  -287.450  -500.077  -240.858   369.882
  80     -29.773    21.405     8.368    -0.000    19.906     0.000
```

For an error bar it is repeated in LAK, on a 2×2×2 mesh of k-points. Its settings, its last cycles and its gradients are:

```
ENCUT = 600
LASPH = True
EDIFF = 1.6e-05
ISMEAR = 0
SIGMA = 0.03
METAGGA = LAK
LEFG = True

       N       E                     dE             d eps       ncg     rms          rms(c)
DAV:  10     0.263696026561E+04    0.19464E-04   -0.43301E-05  3870   0.101E-02    0.631E-02
DAV:  11     0.263696029185E+04    0.26246E-04   -0.34476E-05  3465   0.142E-02    0.310E-02
DAV:  12     0.263696029642E+04    0.45634E-05   -0.60778E-06  3120   0.515E-03
   1 F= 0.26369603E+04 E0= 0.26369603E+04  d E =-.342475E-15

Electric field gradients (V/A^2)
---------------------------------------------------------------------
 ion       V_xx      V_yy      V_zz      V_xy      V_xz      V_yz
---------------------------------------------------------------------
   1      27.732   -66.845    39.113    29.031   -23.792    28.195
   2      27.732   -66.845    39.113   -29.031   -23.792   -28.195
   3      21.691    47.836   -69.527     0.000     9.607     0.000
   4      33.966    29.461   -63.427    -0.000    58.648     0.000
   5      27.732   -66.845    39.113   -29.031    23.792    28.195
   6      33.966    29.461   -63.427     0.000    58.648     0.000
   7      21.691    47.836   -69.527    -0.000    -9.607     0.000
   8      33.966    29.461   -63.427    -0.000   -58.648     0.000
   9      27.732   -66.845    39.113    29.031   -23.792    28.195
  10      27.732   -66.845    39.113   -29.031   -23.792   -28.195
  11      27.732   -66.845    39.113    29.031    23.792   -28.195
  12      33.966    29.461   -63.427    -0.000   -58.648     0.000
  13      27.732   -66.845    39.113   -29.031    23.792    28.195
  14      21.691    47.836   -69.527     0.000    -9.607     0.000
  15      27.732   -66.845    39.113    29.031    23.792   -28.195
  16      21.691    47.836   -69.527    -0.000     9.607    -0.000
  17     116.038   110.961  -226.999  -593.366   384.888  -394.684
  18      38.012  -291.683   253.671  -124.222   367.758   201.819
  19     116.038   110.961  -226.999   593.366  -384.888  -394.684
  20      37.974   178.554  -216.528   537.924   334.193   422.839
  21     -13.435  -210.002   223.437   183.492   279.340  -223.888
  22     116.038   110.961  -226.999  -593.366   384.888  -394.684
  23       9.301   298.139  -307.440   603.387  -281.373  -374.626
  24      37.974   178.554  -216.528   537.924   334.193   422.839
  25      -1.805   294.186  -292.381  -515.828   245.865  -369.919
  26     156.255  -463.281   307.026    -0.000  -690.990     0.000
  27     -32.153    44.670   -12.518     0.000     0.687     0.000
  28      38.012  -291.683   253.671   124.222   367.758  -201.819
  29      37.974   178.554  -216.528   537.924  -334.193  -422.839
  30      -1.805   294.186  -292.381   515.828   245.865   369.919
  31      38.012  -291.683   253.671   124.222   367.758  -201.819
  32      37.974   178.554  -216.528  -537.924   334.193  -422.839
  33      -1.805   294.186  -292.381  -515.828  -245.865   369.919
  34       9.301   298.139  -307.440   603.387   281.373   374.626
  35       9.301   298.139  -307.440  -603.387   281.373  -374.626
  36     -13.435  -210.002   223.437   183.492  -279.340   223.888
  37     116.038   110.961  -226.999   593.366  -384.888  -394.684
  38     228.810  -461.858   233.048    -0.000   655.587     0.000
  39     -13.435  -210.002   223.437  -183.492  -279.340  -223.888
  40      38.012  -291.683   253.671  -124.222  -367.758  -201.819
  41     -33.511    22.429    11.083    -0.000    21.563     0.000
  42     -13.435  -210.002   223.437   183.492   279.340  -223.888
  43     -33.511    22.429    11.083     0.000   -21.563     0.000
  44      38.012  -291.683   253.671  -124.222  -367.758  -201.819
  45     -32.153    44.670   -12.518    -0.000    -0.687     0.000
  46     156.255  -463.281   307.026    -0.000   690.990    -0.000
  47      38.012  -291.683   253.671  -124.222   367.758   201.819
  48      -1.805   294.186  -292.381  -515.828   245.865  -369.919
  49     -33.511    22.429    11.083    -0.000   -21.563     0.000
  50     156.255  -463.281   307.026    -0.000   690.990     0.000
  51     228.810  -461.858   233.048    -0.000  -655.587    -0.000
  52     228.810  -461.858   233.048     0.000   655.587     0.000
  53      37.974   178.554  -216.528  -537.924   334.193  -422.839
  54     156.255  -463.281   307.026     0.000  -690.990    -0.000
  55       9.301   298.139  -307.440  -603.387   281.373  -374.626
  56     228.810  -461.858   233.048    -0.000  -655.587    -0.000
  57       9.301   298.139  -307.440  -603.387  -281.373   374.626
  58      -1.805   294.186  -292.381   515.828  -245.865  -369.919
  59       9.301   298.139  -307.440   603.387  -281.373  -374.626
  60     116.038   110.961  -226.999   593.366   384.888   394.684
  61     -13.435  -210.002   223.437   183.492  -279.340   223.888
  62     -13.435  -210.002   223.437  -183.492   279.340   223.888
  63      -1.805   294.186  -292.381   515.828   245.865   369.919
  64     116.038   110.961  -226.999  -593.366  -384.888   394.684
  65       9.301   298.139  -307.440  -603.387  -281.373   374.626
  66     -13.435  -210.002   223.437  -183.492  -279.340  -223.888
  67     116.038   110.961  -226.999   593.366   384.888   394.684
  68      38.012  -291.683   253.671   124.222  -367.758   201.819
  69      37.974   178.554  -216.528  -537.924  -334.193   422.839
  70      38.012  -291.683   253.671   124.222  -367.758   201.819
  71     -13.435  -210.002   223.437  -183.492   279.340   223.888
  72     -32.153    44.670   -12.518     0.000     0.687     0.000
  73      37.974   178.554  -216.528   537.924  -334.193  -422.839
  74     116.038   110.961  -226.999  -593.366  -384.888   394.684
  75      37.974   178.554  -216.528  -537.924  -334.193   422.839
  76      -1.805   294.186  -292.381   515.828  -245.865  -369.919
  77       9.301   298.139  -307.440   603.387   281.373   374.626
  78     -32.153    44.670   -12.518     0.000    -0.687    -0.000
  79      -1.805   294.186  -292.381  -515.828  -245.865   369.919
  80     -33.511    22.429    11.083    -0.000    21.563    -0.000
```

At I1, atom 17 of the table, the tensor's principal values are -469.33, -484.35 and 953.67 V/Å². As 1 V/Å² is 10²⁰ V/m², Vzz = 95.367×10²¹ V/m², and η = |-46.933 − (-48.435)|/95.367 = 0.02. Its coupling is C_Q = eQVzz/h = 0.02418 × (-688) × (95.367) = -1586.505 MHz.

| Site | Atoms | Vzz (10²¹ V/m²) | η |
| --- | --- | --- | --- |
| Te1 | 8 | -9.252 ± 0.818 | 0.32 ± 0.05 |
| Te2 | 4 | -7.705 ± 0.652 | 0.37 ± 0.01 |
| Te3 | 4 | -9.895 ± 0.799 | 0.36 ± 0.01 |
| I1 | 8 | +95.367 ± 0.868 | 0.02 ± <0.01 |
| I2 | 8 | +52.466 ± 1.430 | 0.89 ± 0.07 |
| I3 | 8 | +89.371 ± 1.471 | 0.08 ± 0.01 |
| I4 | 8 | -49.162 ± 0.656 | 0.69 ± 0.05 |
| I5 | 8 | +93.434 ± 1.446 | 0.02 ± <0.01 |
| I6 | 8 | +83.593 ± 1.842 | 0.12 ± 0.02 |
| I7 | 4 | +91.544 ± 1.129 | 0.00 ± <0.01 |
| I8 | 4 | +4.415 ± 0.052 | 0.28 ± 0.16 |
| I9 | 4 | +86.957 ± 1.695 | 0.05 ± <0.01 |
| I10 | 4 | -3.827 ± 0.396 | 0.12 ± 0.06 |

| Site | Nucleus | C_Q (MHz) | Lines with no applied or hyperfine field (MHz) |
| --- | --- | --- | --- |
| I1 | ¹²⁷I | -1586.5 ± 14.4 | 238.0, 475.9 |
| I2 | ¹²⁷I | -872.8 ± 23.8 | 214.3, 235.1 |
| I3 | ¹²⁷I | -1486.8 ± 24.5 | 224.6, 445.4 |
| I4 | ¹²⁷I | +817.8 ± 10.9 | 174.5, 227.7 |
| I5 | ¹²⁷I | -1554.3 ± 24.1 | 233.3, 466.2 |
| I6 | ¹²⁷I | -1390.6 ± 30.6 | 212.0, 415.9 |
| I7 | ¹²⁷I | -1522.9 ± 18.8 | 228.4, 456.9 |
| I8 | ¹²⁷I | -73.4 ± 0.9 | 11.9, 21.7 |
| I9 | ¹²⁷I | -1446.6 ± 28.2 | 217.5, 433.8 |
| I10 | ¹²⁷I | +63.7 ± 6.6 | 9.7, 19.0 |

### Mössbauer parameters from our DFT code

A Mössbauer spectrum senses three things at a nucleus. The electrons' density there moves the centre of the lines, which is the isomer shift. An electric field gradient splits them through the nucleus's quadrupole moment, and a magnetic field splits them through its magnetic moment.

The VASP runs don't give the electrons' total density at a nucleus, so a second plane-wave program, our DFT code, was given the same cell and atomic positions for S1, MgI2 and TeI4. It was set to use r²SCAN and HSE06, a cutoff of 500 eV, Gaussian smearing and no spin–orbit coupling, with the atoms held still. Its PAW datasets are its own defaults, not VASP's. It was given no Hubbard U.

Our DFT code returns values at every nucleus. Those at Te and I, which this study treats as Mössbauer elements, are listed below, rounded and with the atoms numbered as in VASP's tables. The column 'density' is the electrons' density at the nucleus in e/Å³. The last six columns are the Cartesian components of the electric field gradient in 10²¹ V/m².

```
S1, r²SCAN, 3×2×2 k-points, smearing of 0.03 eV
warnings on these values: gradients_without_spin_orbit
atom site       density       xx       yy       zz       xy       xz       yz
   7 Te1    1467943.005    3.207   -6.686    3.479   -0.037    0.437    0.060
   8 Te1    1467943.005    3.207   -6.686    3.479   -0.037    0.437    0.060
   9 I1     1602951.123    2.886    2.919   -5.805   -0.348   -0.110   -0.051
  10 I2     1602950.824    2.249    2.131   -4.380   -0.181    0.283   -0.555
  11 I3     1602975.262  -21.518   12.826    8.692  -38.897   38.750  -59.581
  12 I1     1602951.123    2.886    2.919   -5.805   -0.348   -0.110   -0.051
  13 I4     1602975.283  -21.893   13.390    8.503   38.878   38.420   59.765
  14 I5     1602965.698   26.622  -26.110   -0.511   19.111  -38.417    6.331
  15 I6     1602964.612   -3.400    7.775   -4.374   -0.031    7.893    0.012
  16 I7     1602965.616   26.201  -25.993   -0.208  -19.539  -38.190   -5.961
  17 I8     1602951.055    2.119    2.649   -4.768   -0.023   -0.094    0.164
  18 I7     1602965.616   26.201  -25.993   -0.208  -19.539  -38.190   -5.961
  19 I5     1602965.698   26.622  -26.110   -0.511   19.111  -38.417    6.331
  20 I4     1602975.283  -21.893   13.390    8.503   38.878   38.420   59.765
  21 I8     1602951.055    2.119    2.649   -4.768   -0.023   -0.094    0.164
  22 I3     1602975.262  -21.518   12.826    8.692  -38.897   38.750  -59.581
  23 I6     1602964.612   -3.400    7.775   -4.374   -0.031    7.893    0.012
  24 I2     1602950.824    2.249    2.131   -4.380   -0.181    0.283   -0.555
  25 I9     1602950.808    2.210    1.974   -4.184    0.083   -0.025    0.265
  26 I9     1602950.808    2.210    1.974   -4.184    0.083   -0.025    0.265
  27 I10    1602951.132    2.968    2.956   -5.924    0.346    0.158    0.087
  28 I10    1602951.132    2.968    2.956   -5.924    0.346    0.158    0.087

S1, HSE06, 3×2×2 k-points, smearing of 0.03 eV
warnings on these values: gradients_without_spin_orbit
atom site       density       xx       yy       zz       xy       xz       yz
   7 Te1    1466545.079    4.599   -8.453    3.854   -0.018   -0.686    0.072
   8 Te1    1466545.079    4.599   -8.453    3.854   -0.018   -0.686    0.072
   9 I1     1601359.936    3.095    3.131   -6.226   -0.356   -0.105   -0.092
  10 I2     1601359.514    2.443    2.299   -4.742   -0.207    0.282   -0.586
  11 I3     1601384.153  -23.018   13.366    9.653  -41.740   41.503  -63.777
  12 I1     1601359.936    3.095    3.131   -6.226   -0.356   -0.105   -0.092
  13 I4     1601384.176  -23.400   13.954    9.445   41.721   41.168   63.987
  14 I5     1601374.121   27.697  -27.109   -0.588   20.530  -40.028    6.577
  15 I6     1601372.153   -2.920    7.525   -4.605   -0.032    6.516    0.013
  16 I7     1601374.038   27.258  -26.986   -0.273  -20.965  -39.773   -6.208
  17 I8     1601359.886    2.347    2.881   -5.228   -0.021   -0.129    0.179
  18 I7     1601374.038   27.258  -26.986   -0.273  -20.965  -39.773   -6.208
  19 I5     1601374.121   27.697  -27.109   -0.588   20.530  -40.028    6.577
  20 I4     1601384.176  -23.400   13.954    9.445   41.721   41.168   63.987
  21 I8     1601359.886    2.347    2.881   -5.228   -0.021   -0.129    0.179
  22 I3     1601384.153  -23.018   13.366    9.653  -41.740   41.503  -63.777
  23 I6     1601372.153   -2.920    7.525   -4.605   -0.032    6.516    0.013
  24 I2     1601359.514    2.443    2.299   -4.742   -0.207    0.282   -0.586
  25 I9     1601359.489    2.387    2.140   -4.527    0.098   -0.010    0.270
  26 I9     1601359.489    2.387    2.140   -4.527    0.098   -0.010    0.270
  27 I10    1601359.935    3.183    3.165   -6.348    0.350    0.182    0.156
  28 I10    1601359.935    3.183    3.165   -6.348    0.350    0.182    0.156
```

```
MgI2, r²SCAN, 5×5×3 k-points, smearing of 0.03 eV
warnings on these values: gradients_without_spin_orbit
atom site       density       xx       yy       zz       xy       xz       yz
   2 I1     1602950.417    2.195    2.195   -4.389    0.000    0.000    0.000
   3 I1     1602950.417    2.195    2.195   -4.389    0.000    0.000    0.000

MgI2, HSE06, 5×5×3 k-points, smearing of 0.03 eV
warnings on these values: gradients_without_spin_orbit
atom site       density       xx       yy       zz       xy       xz       yz
   2 I1     1601359.199    2.393    2.393   -4.785    0.000    0.000    0.000
   3 I1     1601359.199    2.393    2.393   -4.785    0.000    0.000    0.000
```

```
TeI4, r²SCAN, 2×2×1 k-points, smearing of 0.03 eV
warnings on these values: gradients_without_spin_orbit
atom site       density       xx       yy       zz       xy       xz       yz
   1 Te1    1467941.632    3.532   -7.889    4.357    3.251   -2.142    3.307
   2 Te1    1467941.632    3.532   -7.889    4.357   -3.251   -2.142   -3.307
   3 Te2    1467940.916    2.744    5.267   -8.011    0.000    0.685    0.000
   4 Te3    1467934.348    4.253    3.049   -7.303    0.000    6.544    0.000
   5 Te1    1467941.632    3.532   -7.889    4.357   -3.251    2.142    3.307
   6 Te3    1467934.348    4.253    3.049   -7.303    0.000    6.544    0.000
   7 Te2    1467940.916    2.744    5.267   -8.011    0.000   -0.685    0.000
   8 Te3    1467934.348    4.253    3.049   -7.303    0.000   -6.544    0.000
   9 Te1    1467941.632    3.532   -7.889    4.357    3.251   -2.142    3.307
  10 Te1    1467941.632    3.532   -7.889    4.357   -3.251   -2.142   -3.307
  11 Te1    1467941.632    3.532   -7.889    4.357    3.251    2.142   -3.307
  12 Te3    1467934.348    4.253    3.049   -7.303    0.000   -6.544    0.000
  13 Te1    1467941.632    3.532   -7.889    4.357   -3.251    2.142    3.307
  14 Te2    1467940.916    2.744    5.267   -8.011    0.000   -0.685    0.000
  15 Te1    1467941.632    3.532   -7.889    4.357    3.251    2.142   -3.307
  16 Te2    1467940.916    2.744    5.267   -8.011    0.000    0.685    0.000
  17 I1     1602979.564   11.319   11.765  -23.084  -60.981   39.032  -40.599
  18 I2     1602974.510    4.126  -29.551   25.426  -14.188   36.986   20.988
  19 I1     1602979.564   11.319   11.765  -23.084   60.981  -39.032  -40.599
  20 I3     1602976.164    3.865   18.691  -22.556   54.453   33.540   43.307
  21 I4     1602974.401   -0.739  -21.843   22.583   20.062   28.402  -23.279
  22 I1     1602979.564   11.319   11.765  -23.084  -60.981   39.032  -40.599
  23 I5     1602977.828    0.862   29.637  -30.499   61.363  -29.027  -38.473
  24 I3     1602976.164    3.865   18.691  -22.556   54.453   33.540   43.307
  25 I6     1602974.335    0.404   29.197  -29.601  -51.640   24.879  -38.425
  26 I7     1602977.815   15.540  -47.723   32.183    0.000  -70.331    0.000
  27 I8     1602973.475   -2.102    3.385   -1.283    0.000   -0.381    0.000
  28 I2     1602974.510    4.126  -29.551   25.426   14.188   36.986  -20.988
  29 I3     1602976.164    3.865   18.691  -22.556   54.453  -33.540  -43.307
  30 I6     1602974.335    0.404   29.197  -29.601   51.640   24.879   38.425
  31 I2     1602974.510    4.126  -29.551   25.426   14.188   36.986  -20.988
  32 I3     1602976.164    3.865   18.691  -22.556  -54.453   33.540  -43.307
  33 I6     1602974.335    0.404   29.197  -29.601  -51.640  -24.879   38.425
  34 I5     1602977.828    0.862   29.637  -30.499   61.363   29.027   38.473
  35 I5     1602977.828    0.862   29.637  -30.499  -61.363   29.027  -38.473
  36 I4     1602974.401   -0.739  -21.843   22.583   20.062  -28.402   23.279
  37 I1     1602979.564   11.319   11.765  -23.084   60.981  -39.032  -40.599
  38 I9     1602976.887   22.639  -47.281   24.643    0.000   66.331    0.000
  39 I4     1602974.401   -0.739  -21.843   22.583  -20.062  -28.402  -23.279
  40 I2     1602974.510    4.126  -29.551   25.426  -14.188  -36.986  -20.988
  41 I10    1602972.446   -2.388    1.274    1.114    0.000    1.653    0.000
  42 I4     1602974.401   -0.739  -21.843   22.583   20.062   28.402  -23.279
  43 I10    1602972.446   -2.388    1.274    1.114    0.000   -1.653    0.000
  44 I2     1602974.510    4.126  -29.551   25.426  -14.188  -36.986  -20.988
  45 I8     1602973.475   -2.102    3.385   -1.283    0.000    0.381    0.000
  46 I7     1602977.815   15.540  -47.723   32.183    0.000   70.331    0.000
  47 I2     1602974.510    4.126  -29.551   25.426  -14.188   36.986   20.988
  48 I6     1602974.335    0.404   29.197  -29.601  -51.640   24.879  -38.425
  49 I10    1602972.446   -2.388    1.274    1.114    0.000   -1.653    0.000
  50 I7     1602977.815   15.540  -47.723   32.183    0.000   70.331    0.000
  51 I9     1602976.887   22.639  -47.281   24.643    0.000  -66.331    0.000
  52 I9     1602976.887   22.639  -47.281   24.643    0.000   66.331    0.000
  53 I3     1602976.164    3.865   18.691  -22.556  -54.453   33.540  -43.307
  54 I7     1602977.815   15.540  -47.723   32.183    0.000  -70.331    0.000
  55 I5     1602977.828    0.862   29.637  -30.499  -61.363   29.027  -38.473
  56 I9     1602976.887   22.639  -47.281   24.643    0.000  -66.331    0.000
  57 I5     1602977.828    0.862   29.637  -30.499  -61.363  -29.027   38.473
  58 I6     1602974.335    0.404   29.197  -29.601   51.640  -24.879  -38.425
  59 I5     1602977.828    0.862   29.637  -30.499   61.363  -29.027  -38.473
  60 I1     1602979.564   11.319   11.765  -23.084   60.981   39.032   40.599
  61 I4     1602974.401   -0.739  -21.843   22.583   20.062  -28.402   23.279
  62 I4     1602974.401   -0.739  -21.843   22.583  -20.062   28.402   23.279
  63 I6     1602974.335    0.404   29.197  -29.601   51.640   24.879   38.425
  64 I1     1602979.564   11.319   11.765  -23.084  -60.981  -39.032   40.599
  65 I5     1602977.828    0.862   29.637  -30.499  -61.363  -29.027   38.473
  66 I4     1602974.401   -0.739  -21.843   22.583  -20.062  -28.402  -23.279
  67 I1     1602979.564   11.319   11.765  -23.084   60.981   39.032   40.599
  68 I2     1602974.510    4.126  -29.551   25.426   14.188  -36.986   20.988
  69 I3     1602976.164    3.865   18.691  -22.556  -54.453  -33.540   43.307
  70 I2     1602974.510    4.126  -29.551   25.426   14.188  -36.986   20.988
  71 I4     1602974.401   -0.739  -21.843   22.583  -20.062   28.402   23.279
  72 I8     1602973.475   -2.102    3.385   -1.283    0.000   -0.381    0.000
  73 I3     1602976.164    3.865   18.691  -22.556   54.453  -33.540  -43.307
  74 I1     1602979.564   11.319   11.765  -23.084  -60.981  -39.032   40.599
  75 I3     1602976.164    3.865   18.691  -22.556  -54.453  -33.540   43.307
  76 I6     1602974.335    0.404   29.197  -29.601   51.640  -24.879  -38.425
  77 I5     1602977.828    0.862   29.637  -30.499   61.363   29.027   38.473
  78 I8     1602973.475   -2.102    3.385   -1.283    0.000    0.381    0.000
  79 I6     1602974.335    0.404   29.197  -29.601  -51.640  -24.879   38.425
  80 I10    1602972.446   -2.388    1.274    1.114    0.000    1.653    0.000

TeI4, HSE06, 1×1×1 k-points, smearing of 0.03 eV
warnings on these values: gradients_without_spin_orbit
atom site       density       xx       yy       zz       xy       xz       yz
   1 Te1    1466543.981    3.673   -9.182    5.510    3.366   -3.045    3.617
   2 Te1    1466543.981    3.673   -9.182    5.510   -3.366   -3.045   -3.617
   3 Te2    1466542.812    2.745    6.398   -9.143    0.000    0.939    0.000
   4 Te3    1466535.125    4.404    3.998   -8.402    0.000    7.342    0.000
   5 Te1    1466543.981    3.673   -9.182    5.510   -3.366    3.045    3.617
   6 Te3    1466535.125    4.404    3.998   -8.402    0.000    7.342    0.000
   7 Te2    1466542.812    2.745    6.398   -9.143    0.000   -0.939    0.000
   8 Te3    1466535.125    4.404    3.998   -8.402    0.000   -7.342    0.000
   9 Te1    1466543.981    3.673   -9.182    5.510    3.366   -3.045    3.617
  10 Te1    1466543.981    3.673   -9.182    5.510   -3.366   -3.045   -3.617
  11 Te1    1466543.981    3.673   -9.182    5.510    3.366    3.045   -3.617
  12 Te3    1466535.125    4.404    3.998   -8.402    0.000   -7.342    0.000
  13 Te1    1466543.981    3.673   -9.182    5.510   -3.366    3.045    3.617
  14 Te2    1466542.812    2.745    6.398   -9.143    0.000   -0.939    0.000
  15 Te1    1466543.981    3.673   -9.182    5.510    3.366    3.045   -3.617
  16 Te2    1466542.812    2.745    6.398   -9.143    0.000    0.939    0.000
  17 I1     1601388.254   11.933   12.622  -24.555  -65.471   42.340  -43.477
  18 I2     1601382.391    4.360  -31.542   27.182  -13.314   39.548   21.605
  19 I1     1601388.254   11.933   12.622  -24.555   65.471  -42.340  -43.477
  20 I3     1601384.754    4.698   19.533  -24.231   58.557   36.325   46.012
  21 I4     1601381.971   -1.379  -23.212   24.591   19.459   29.955  -24.067
  22 I1     1601388.254   11.933   12.622  -24.555  -65.471   42.340  -43.477
  23 I5     1601386.701    0.526   32.585  -33.111   66.149  -31.484  -41.226
  24 I3     1601384.754    4.698   19.533  -24.231   58.557   36.325   46.012
  25 I6     1601382.835    0.456   31.558  -32.014  -56.029   27.008  -40.613
  26 I7     1601386.588   16.619  -50.833   34.214    0.000  -75.509    0.000
  27 I8     1601380.431   -3.211    3.637   -0.426    0.000    0.187    0.000
  28 I2     1601382.391    4.360  -31.542   27.182   13.314   39.548  -21.605
  29 I3     1601384.754    4.698   19.533  -24.231   58.557  -36.325  -46.012
  30 I6     1601382.835    0.456   31.558  -32.014   56.029   27.008   40.613
  31 I2     1601382.391    4.360  -31.542   27.182   13.314   39.548  -21.605
  32 I3     1601384.754    4.698   19.533  -24.231  -58.557   36.325  -46.012
  33 I6     1601382.835    0.456   31.558  -32.014  -56.029  -27.008   40.613
  34 I5     1601386.701    0.526   32.585  -33.111   66.149   31.484   41.226
  35 I5     1601386.701    0.526   32.585  -33.111  -66.149   31.484  -41.226
  36 I4     1601381.971   -1.379  -23.212   24.591   19.459  -29.955   24.067
  37 I1     1601388.254   11.933   12.622  -24.555   65.471  -42.340  -43.477
  38 I9     1601385.647   24.963  -50.346   25.383    0.000   71.571    0.000
  39 I4     1601381.971   -1.379  -23.212   24.591  -19.459  -29.955  -24.067
  40 I2     1601382.391    4.360  -31.542   27.182  -13.314  -39.548  -21.605
  41 I10    1601379.666   -3.279    1.506    1.773    0.000    2.123    0.000
  42 I4     1601381.971   -1.379  -23.212   24.591   19.459   29.955  -24.067
  43 I10    1601379.666   -3.279    1.506    1.773    0.000   -2.123    0.000
  44 I2     1601382.391    4.360  -31.542   27.182  -13.314  -39.548  -21.605
  45 I8     1601380.431   -3.211    3.637   -0.426    0.000   -0.187    0.000
  46 I7     1601386.588   16.619  -50.833   34.214    0.000   75.509    0.000
  47 I2     1601382.391    4.360  -31.542   27.182  -13.314   39.548   21.605
  48 I6     1601382.835    0.456   31.558  -32.014  -56.029   27.008  -40.613
  49 I10    1601379.666   -3.279    1.506    1.773    0.000   -2.123    0.000
  50 I7     1601386.588   16.619  -50.833   34.214    0.000   75.509    0.000
  51 I9     1601385.647   24.963  -50.346   25.383    0.000  -71.571    0.000
  52 I9     1601385.647   24.963  -50.346   25.383    0.000   71.571    0.000
  53 I3     1601384.754    4.698   19.533  -24.231  -58.557   36.325  -46.012
  54 I7     1601386.588   16.619  -50.833   34.214    0.000  -75.509    0.000
  55 I5     1601386.701    0.526   32.585  -33.111  -66.149   31.484  -41.226
  56 I9     1601385.647   24.963  -50.346   25.383    0.000  -71.571    0.000
  57 I5     1601386.701    0.526   32.585  -33.111  -66.149  -31.484   41.226
  58 I6     1601382.835    0.456   31.558  -32.014   56.029  -27.008  -40.613
  59 I5     1601386.701    0.526   32.585  -33.111   66.149  -31.484  -41.226
  60 I1     1601388.254   11.933   12.622  -24.555   65.471   42.340   43.477
  61 I4     1601381.971   -1.379  -23.212   24.591   19.459  -29.955   24.067
  62 I4     1601381.971   -1.379  -23.212   24.591  -19.459   29.955   24.067
  63 I6     1601382.835    0.456   31.558  -32.014   56.029   27.008   40.613
  64 I1     1601388.254   11.933   12.622  -24.555  -65.471  -42.340   43.477
  65 I5     1601386.701    0.526   32.585  -33.111  -66.149  -31.484   41.226
  66 I4     1601381.971   -1.379  -23.212   24.591  -19.459  -29.955  -24.067
  67 I1     1601388.254   11.933   12.622  -24.555   65.471   42.340   43.477
  68 I2     1601382.391    4.360  -31.542   27.182   13.314  -39.548   21.605
  69 I3     1601384.754    4.698   19.533  -24.231  -58.557  -36.325   46.012
  70 I2     1601382.391    4.360  -31.542   27.182   13.314  -39.548   21.605
  71 I4     1601381.971   -1.379  -23.212   24.591  -19.459   29.955   24.067
  72 I8     1601380.431   -3.211    3.637   -0.426    0.000    0.187    0.000
  73 I3     1601384.754    4.698   19.533  -24.231   58.557  -36.325  -46.012
  74 I1     1601388.254   11.933   12.622  -24.555  -65.471  -42.340   43.477
  75 I3     1601384.754    4.698   19.533  -24.231  -58.557  -36.325   46.012
  76 I6     1601382.835    0.456   31.558  -32.014   56.029  -27.008  -40.613
  77 I5     1601386.701    0.526   32.585  -33.111   66.149   31.484   41.226
  78 I8     1601380.431   -3.211    3.637   -0.426    0.000   -0.187    0.000
  79 I6     1601382.835    0.456   31.558  -32.014  -56.029  -27.008   40.613
  80 I10    1601379.666   -3.279    1.506    1.773    0.000    2.123    0.000
```

The warning gradients_without_spin_orbit means that spin–orbit coupling, which was left out, can change the field gradients at and near heavy atoms.

Where a site has several atoms, its value is their mean. Where r²SCAN gives a and HSE06 gives b, the result is (a + b)/2 ± |a − b|/2. That ± shows how much the choice of functional matters, together with the k-mesh where the two runs' meshes differ. It leaves out any error that both runs share, such as from the structure or from the atoms' vibrations.

The isomer shift between two sites of one isotope is δ = α Δρ, where Δρ is the difference between the electrons' densities at their nuclei. The factor α depends on how the nucleus's size changes when it is excited, and can have either sign. These runs don't give α, so no shift is stated in mm/s, and whether a spectrometer would resolve two sites is left open. The ratios between one element's differences in density are still those between its differences in isomer shift. A measured line also moves with the atoms' vibrations (the second-order Doppler shift), which isn't included.

Nearly all of the density at a nucleus comes from the innermost shells, which bonding hardly changes, and its total depends on the functional. So a difference is only taken within one functional, from a calculated site that serves as the element's zero. The zero for Te is Te1 of TeI4. There r²SCAN's total minus HSE06's is 1467941.632 − 1466543.981 = +1397.651 e/Å³. The zero for I is I1 of MgI2. There r²SCAN's total minus HSE06's is 1602950.417 − 1601359.199 = +1591.218 e/Å³.

| Phase | Site | Atoms | r²SCAN | HSE06 | Density difference Δρ (e/Å³) |
| --- | --- | --- | --- | --- | --- |
| S1 | Te1 | 2 | 1467943.005 − 1467941.632 = +1.373 | 1466545.079 − 1466543.981 = +1.098 | +1.24 ± 0.14 |
| TeI4 | Te1 | 8 | 1467941.632 − 1467941.632 = +0.000 | 1466543.981 − 1466543.981 = +0.000 | 0 (by definition) |
| TeI4 | Te2 | 4 | 1467940.916 − 1467941.632 = -0.716 | 1466542.812 − 1466543.981 = -1.169 | -0.94 ± 0.23 |
| TeI4 | Te3 | 4 | 1467934.348 − 1467941.632 = -7.284 | 1466535.125 − 1466543.981 = -8.856 | -8.07 ± 0.79 |
| S1 | I1 | 2 | 1602951.123 − 1602950.417 = +0.706 | 1601359.936 − 1601359.199 = +0.737 | +0.72 ± 0.02 |
| S1 | I2 | 2 | 1602950.824 − 1602950.417 = +0.407 | 1601359.514 − 1601359.199 = +0.315 | +0.36 ± 0.05 |
| S1 | I3 | 2 | 1602975.262 − 1602950.417 = +24.845 | 1601384.153 − 1601359.199 = +24.954 | +24.90 ± 0.05 |
| S1 | I4 | 2 | 1602975.283 − 1602950.417 = +24.866 | 1601384.176 − 1601359.199 = +24.977 | +24.92 ± 0.06 |
| S1 | I5 | 2 | 1602965.698 − 1602950.417 = +15.281 | 1601374.121 − 1601359.199 = +14.922 | +15.10 ± 0.18 |
| S1 | I6 | 2 | 1602964.612 − 1602950.417 = +14.195 | 1601372.153 − 1601359.199 = +12.954 | +13.57 ± 0.62 |
| S1 | I7 | 2 | 1602965.616 − 1602950.417 = +15.199 | 1601374.038 − 1601359.199 = +14.839 | +15.02 ± 0.18 |
| S1 | I8 | 2 | 1602951.055 − 1602950.417 = +0.638 | 1601359.886 − 1601359.199 = +0.687 | +0.66 ± 0.02 |
| S1 | I9 | 2 | 1602950.808 − 1602950.417 = +0.391 | 1601359.489 − 1601359.199 = +0.290 | +0.34 ± 0.05 |
| S1 | I10 | 2 | 1602951.132 − 1602950.417 = +0.715 | 1601359.935 − 1601359.199 = +0.736 | +0.73 ± 0.01 |
| MgI2 | I1 | 2 | 1602950.417 − 1602950.417 = +0.000 | 1601359.199 − 1601359.199 = +0.000 | 0 (by definition) |
| TeI4 | I1 | 8 | 1602979.564 − 1602950.417 = +29.147 | 1601388.254 − 1601359.199 = +29.055 | +29.10 ± 0.05 |
| TeI4 | I2 | 8 | 1602974.510 − 1602950.417 = +24.093 | 1601382.391 − 1601359.199 = +23.192 | +23.64 ± 0.45 |
| TeI4 | I3 | 8 | 1602976.164 − 1602950.417 = +25.747 | 1601384.754 − 1601359.199 = +25.555 | +25.65 ± 0.10 |
| TeI4 | I4 | 8 | 1602974.401 − 1602950.417 = +23.984 | 1601381.971 − 1601359.199 = +22.772 | +23.38 ± 0.61 |
| TeI4 | I5 | 8 | 1602977.828 − 1602950.417 = +27.411 | 1601386.701 − 1601359.199 = +27.502 | +27.46 ± 0.05 |
| TeI4 | I6 | 8 | 1602974.335 − 1602950.417 = +23.918 | 1601382.835 − 1601359.199 = +23.636 | +23.78 ± 0.14 |
| TeI4 | I7 | 4 | 1602977.815 − 1602950.417 = +27.398 | 1601386.588 − 1601359.199 = +27.389 | +27.39 ± <0.01 |
| TeI4 | I8 | 4 | 1602973.475 − 1602950.417 = +23.058 | 1601380.431 − 1601359.199 = +21.232 | +22.14 ± 0.91 |
| TeI4 | I9 | 4 | 1602976.887 − 1602950.417 = +26.470 | 1601385.647 − 1601359.199 = +26.448 | +26.46 ± 0.01 |
| TeI4 | I10 | 4 | 1602972.446 − 1602950.417 = +22.029 | 1601379.666 − 1601359.199 = +20.467 | +21.25 ± 0.78 |

Between S1 and a competing phase, the two sites of Te in the table that an isomer shift would separate least are Te1 of S1 and Te1 of TeI4. Their difference is 1467943.005 − 1467941.632 = +1.373 e/Å³ in r²SCAN and 1466545.079 − 1466543.981 = +1.098 e/Å³ in HSE06, or +1.24 ± 0.14 e/Å³.

Among the sites of I in S1, I4 and I9 lie farthest apart in density, and so in isomer shift. Their difference is 1602975.283 − 1602950.808 = +24.475 e/Å³ in r²SCAN and 1601384.176 − 1601359.489 = +24.687 e/Å³ in HSE06, or +24.58 ± 0.11 e/Å³. Between S1 and a competing phase, the two sites of I in the table that an isomer shift would separate least are I9 of S1 and I1 of MgI2. Their difference is 1602950.808 − 1602950.417 = +0.391 e/Å³ in r²SCAN and 1601359.489 − 1601359.199 = +0.290 e/Å³ in HSE06, or +0.34 ± 0.05 e/Å³.

The field gradient sets the quadrupole splitting, and our DFT code's is a second program's value to set beside VASP's. Each atom's tensor above is diagonalised by itself, and the site's eigenvalues are named so that |Vzz| ≥ |Vyy| ≥ |Vxx|. The asymmetry is η = (Vxx − Vyy)/Vzz. The eigenvalues are in 10²¹ V/m².

| Phase | Site | Functional | Vxx | Vyy | Vzz | η |
| --- | --- | --- | --- | --- | --- | --- |
| S1 | Te1 | r²SCAN | +2.886 | +3.801 | -6.687 | (2.886 − 3.801)/(-6.687) = 0.137 |
| S1 | Te1 | HSE06 | +3.446 | +5.007 | -8.453 | (3.446 − 5.007)/(-8.453) = 0.185 |
| TeI4 | Te1 | r²SCAN | +3.600 | +6.151 | -9.751 | (3.600 − 6.151)/(-9.751) = 0.262 |
| TeI4 | Te1 | HSE06 | +3.279 | +7.832 | -11.110 | (3.279 − 7.832)/(-11.110) = 0.410 |
| TeI4 | Te2 | r²SCAN | +2.787 | +5.267 | -8.054 | (2.787 − 5.267)/(-8.054) = 0.308 |
| TeI4 | Te2 | HSE06 | +2.819 | +6.398 | -9.217 | (2.819 − 6.398)/(-9.217) = 0.388 |
| TeI4 | Te3 | r²SCAN | +3.049 | +7.205 | -10.255 | (3.049 − 7.205)/(-10.255) = 0.405 |
| TeI4 | Te3 | HSE06 | +3.998 | +7.743 | -11.741 | (3.998 − 7.743)/(-11.741) = 0.319 |
| S1 | I1 | r²SCAN | +2.556 | +3.251 | -5.807 | (2.556 − 3.251)/(-5.807) = 0.120 |
| S1 | I1 | HSE06 | +2.759 | +3.469 | -6.228 | (2.759 − 3.469)/(-6.228) = 0.114 |
| S1 | I2 | r²SCAN | +2.011 | +2.427 | -4.438 | (2.011 − 2.427)/(-4.438) = 0.094 |
| S1 | I2 | HSE06 | +2.165 | +2.635 | -4.800 | (2.165 − 2.635)/(-4.800) = 0.098 |
| S1 | I3 | r²SCAN | -46.864 | -49.155 | +96.018 | (-46.864 − (-49.155))/96.018 = 0.024 |
| S1 | I3 | HSE06 | -50.344 | -52.495 | +102.839 | (-50.344 − (-52.495))/102.839 = 0.021 |
| S1 | I4 | r²SCAN | -46.943 | -49.138 | +96.081 | (-46.943 − (-49.138))/96.081 = 0.023 |
| S1 | I4 | HSE06 | -50.416 | -52.505 | +102.920 | (-50.416 − (-52.505))/102.920 = 0.020 |
| S1 | I5 | r²SCAN | -11.778 | -43.834 | +55.614 | (-11.778 − (-43.834))/55.614 = 0.576 |
| S1 | I5 | HSE06 | -12.011 | -46.052 | +58.063 | (-12.011 − (-46.052))/58.063 = 0.586 |
| S1 | I6 | r²SCAN | +4.021 | +7.775 | -11.795 | (4.021 − 7.775)/(-11.795) = 0.318 |
| S1 | I6 | HSE06 | +2.808 | +7.525 | -10.333 | (2.808 − 7.525)/(-10.333) = 0.456 |
| S1 | I7 | r²SCAN | -11.696 | -43.693 | +55.388 | (-11.696 − (-43.693))/55.388 = 0.578 |
| S1 | I7 | HSE06 | -11.910 | -45.903 | +57.812 | (-11.910 − (-45.903))/57.812 = 0.588 |
| S1 | I8 | r²SCAN | +2.119 | +2.654 | -4.773 | (2.119 − 2.654)/(-4.773) = 0.112 |
| S1 | I8 | HSE06 | +2.348 | +2.886 | -5.234 | (2.348 − 2.886)/(-5.234) = 0.103 |
| S1 | I9 | r²SCAN | +1.959 | +2.237 | -4.196 | (1.959 − 2.237)/(-4.196) = 0.066 |
| S1 | I9 | HSE06 | +2.116 | +2.422 | -4.538 | (2.116 − 2.422)/(-4.538) = 0.067 |
| S1 | I10 | r²SCAN | +2.616 | +3.311 | -5.928 | (2.616 − 3.311)/(-5.928) = 0.117 |
| S1 | I10 | HSE06 | +2.824 | +3.530 | -6.354 | (2.824 − 3.530)/(-6.354) = 0.111 |
| MgI2 | I1 | r²SCAN | +2.195 | +2.195 | -4.389 | (2.195 − 2.195)/(-4.389) = 0.000 |
| MgI2 | I1 | HSE06 | +2.393 | +2.393 | -4.785 | (2.393 − 2.393)/(-4.785) = 0.000 |
| TeI4 | I1 | r²SCAN | -48.369 | -50.217 | +98.585 | (-48.369 − (-50.217))/98.585 = 0.019 |
| TeI4 | I1 | HSE06 | -52.360 | -53.604 | +105.964 | (-52.360 − (-53.604))/105.964 = 0.012 |
| TeI4 | I2 | r²SCAN | -3.020 | -51.133 | +54.154 | (-3.020 − (-51.133))/54.154 = 0.888 |
| TeI4 | I2 | HSE06 | -5.230 | -52.738 | +57.968 | (-5.230 − (-52.738))/57.968 = 0.820 |
| TeI4 | I3 | r²SCAN | -42.342 | -49.945 | +92.287 | (-42.342 − (-49.945))/92.287 = 0.082 |
| TeI4 | I3 | HSE06 | -45.642 | -53.327 | +98.969 | (-45.642 − (-53.327))/98.969 = 0.078 |
| TeI4 | I4 | r²SCAN | +7.896 | +42.937 | -50.832 | (7.896 − 42.937)/(-50.832) = 0.689 |
| TeI4 | I4 | HSE06 | +6.261 | +45.844 | -52.105 | (6.261 − 45.844)/(-52.105) = 0.760 |
| TeI4 | I5 | r²SCAN | -47.090 | -49.460 | +96.550 | (-47.090 − (-49.460))/96.550 = 0.025 |
| TeI4 | I5 | HSE06 | -51.189 | -53.021 | +104.211 | (-51.189 − (-53.021))/104.211 = 0.018 |
| TeI4 | I6 | r²SCAN | -37.784 | -48.605 | +86.389 | (-37.784 − (-48.605))/86.389 = 0.125 |
| TeI4 | I6 | HSE06 | -41.297 | -51.806 | +93.102 | (-41.297 − (-51.806))/93.102 = 0.113 |
| TeI4 | I7 | r²SCAN | -46.960 | -47.723 | +94.683 | (-46.960 − (-47.723))/94.683 = 0.008 |
| TeI4 | I7 | HSE06 | -50.603 | -50.833 | +101.436 | (-50.603 − (-50.833))/101.436 = 0.002 |
| TeI4 | I8 | r²SCAN | -1.133 | -2.252 | +3.385 | (-1.133 − (-2.252))/3.385 = 0.331 |
| TeI4 | I8 | HSE06 | -0.413 | -3.224 | +3.637 | (-0.413 − (-3.224))/3.637 = 0.773 |
| TeI4 | I9 | r²SCAN | -42.698 | -47.281 | +89.980 | (-42.698 − (-47.281))/89.980 = 0.051 |
| TeI4 | I9 | HSE06 | -46.398 | -50.346 | +96.744 | (-46.398 − (-50.346))/96.744 = 0.041 |
| TeI4 | I10 | r²SCAN | +1.274 | +1.771 | -3.045 | (1.274 − 1.771)/(-3.045) = 0.163 |
| TeI4 | I10 | HSE06 | +1.506 | +2.547 | -4.053 | (1.506 − 2.547)/(-4.053) = 0.257 |

Taken together, the runs give these gradients.

| Phase | Site | Atoms | Vzz (10²¹ V/m²) | η |
| --- | --- | --- | --- | --- |
| S1 | Te1 | 2 | -7.57 ± 0.88 | 0.16 ± 0.02 |
| TeI4 | Te1 | 8 | -10.43 ± 0.68 | 0.34 ± 0.07 |
| TeI4 | Te2 | 4 | -8.64 ± 0.58 | 0.35 ± 0.04 |
| TeI4 | Te3 | 4 | -11.00 ± 0.74 | 0.36 ± 0.04 |
| S1 | I1 | 2 | -6.02 ± 0.21 | 0.12 ± <0.01 |
| S1 | I2 | 2 | -4.62 ± 0.18 | 0.10 ± <0.01 |
| S1 | I3 | 2 | +99.43 ± 3.41 | 0.02 ± <0.01 |
| S1 | I4 | 2 | +99.50 ± 3.42 | 0.02 ± <0.01 |
| S1 | I5 | 2 | +56.84 ± 1.22 | 0.58 ± 0.01 |
| S1 | I6 | 2 | -11.06 ± 0.73 | 0.39 ± 0.07 |
| S1 | I7 | 2 | +56.60 ± 1.21 | 0.58 ± 0.01 |
| S1 | I8 | 2 | -5.00 ± 0.23 | 0.11 ± <0.01 |
| S1 | I9 | 2 | -4.37 ± 0.17 | 0.07 ± <0.01 |
| S1 | I10 | 2 | -6.14 ± 0.21 | 0.11 ± <0.01 |
| MgI2 | I1 | 2 | -4.59 ± 0.20 | 0.00 ± <0.01 |
| TeI4 | I1 | 8 | +102.27 ± 3.69 | 0.02 ± <0.01 |
| TeI4 | I2 | 8 | +56.06 ± 1.91 | 0.85 ± 0.03 |
| TeI4 | I3 | 8 | +95.63 ± 3.34 | 0.08 ± <0.01 |
| TeI4 | I4 | 8 | -51.47 ± 0.64 | 0.72 ± 0.04 |
| TeI4 | I5 | 8 | +100.38 ± 3.83 | 0.02 ± <0.01 |
| TeI4 | I6 | 8 | +89.75 ± 3.36 | 0.12 ± 0.01 |
| TeI4 | I7 | 4 | +98.06 ± 3.38 | 0.01 ± <0.01 |
| TeI4 | I8 | 4 | +3.51 ± 0.13 | 0.55 ± 0.22 |
| TeI4 | I9 | 4 | +93.36 ± 3.38 | 0.05 ± <0.01 |
| TeI4 | I10 | 4 | -3.55 ± 0.50 | 0.21 ± 0.05 |

The DFT code runs printed above had no spin, so they give no magnetic field at a nucleus.

### Pictures

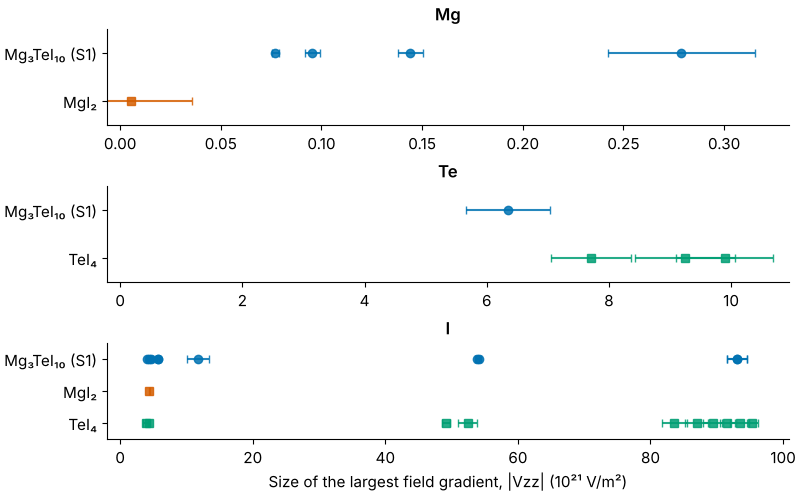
The size of the largest principal field gradient, |Vzz|, at each site of Mg3TeI10 (S1), as circles, and of its competing phases, as squares, in VASP's r²SCAN. A bar is the change to LAK. Each element has its own scale.

Each is the whole time from the start to the converged result. Like runs can differ several times over from one machine to another.

```
Our DFT code, r²SCAN, densities at the nuclei, Mg3TeI10 (S1), 28 atoms, 500 eV, 3×2×2 k-points: 0.50 min on 16 virtual CPU cores (Intel(R) Xeon(R) Processor @ 2.30GHz)
Our DFT code, HSE06, densities at the nuclei, Mg3TeI10 (S1), 28 atoms, 500 eV, 3×2×2 k-points: 8.0 min on 16 virtual CPU cores (Intel(R) Xeon(R) Processor @ 2.30GHz)
Our DFT code, r²SCAN, densities at the nuclei, MgI2, 3 atoms, 500 eV, 5×5×3 k-points: 0.03 min on 16 virtual CPU cores (Intel(R) Xeon(R) Processor @ 2.30GHz)
Our DFT code, HSE06, densities at the nuclei, MgI2, 3 atoms, 500 eV, 5×5×3 k-points: 0.15 min on 16 virtual CPU cores (Intel(R) Xeon(R) Processor @ 2.30GHz)
Our DFT code, r²SCAN, densities at the nuclei, TeI4, 80 atoms, 500 eV, 2×2×1 k-points: 1.8 min on 16 virtual CPU cores (Intel(R) Xeon(R) Processor)
Our DFT code, HSE06, densities at the nuclei, TeI4, 80 atoms, 500 eV, 1×1×1 k-points: 6.8 min on 16 virtual CPU cores (Intel(R) Xeon(R) Processor @ 2.30GHz)
```

Further known sources of error: the mesh of k-points or wave vectors; the PAW files or their frozen cores.

## Core-level photoemission of Mg3TeI10, polymorph S1

A core electron's binding energy is the cost of taking it out, and has two parts. The first is the depth of its level in the ground state, which follows the electrostatic potential at the atom. The second is the energy that the other electrons gain as they screen the hole. The second's change between crystals can outweigh the first's, so both are calculated. What the hole adds to the depth is E(hole) − E(ground) + the level in that supercell + the images' correction, or in a metal less the Fermi level in place of that correction. Softer PAW files move the zero of all levels, so a supercell's level differs from that in the crystal's own cell.

The depths come from the crystal's own cell, in r²SCAN at a cutoff of 500 eV, on the structure that r²SCAN+rVV10 relaxed. They are repeated in LAK, a meta-GGA of another design, for an error bar. A level includes exchange and correlation, and feels the potential over its own shell, so its shifts differ from shell to shell, and from those of the electrostatic potential at the core. The holes are made one at a time in supercells, in the same functional at 450 eV with the atoms held, and with softer PAW files for the atoms that only screen. They are made on sites that are picked to differ in depth and in neighbours, and each other site takes the screening of the one that is most like it in both.

Every energy with a hole holds a constant of that atom's PAW file, so the sums below aren't binding energies, and only their differences between crystals or sites have meaning. Each crystal's energies are counted from its own valence top, or from its Fermi level if it has no gap. A spectrometer counts from the Fermi level, whose place in a gap depends on the sample, so a measurement would shift all of one insulator's lines together, and their spacings are the safer test. Spin–orbit partners, multiplets and satellites aren't calculated.

Polymorph S1 has the space group P-1 and 28 atoms in its cell.

For reference, MgI2 and TeI4 are relaxed in the same way and put through the same calculation. They made up the lowest mixture of competing phases at 0 K in the learned potential of the structure search. DFT may favour another mixture, so a sample that split could hold other phases, with other spectra.

### Mg3TeI10, polymorph S1

Within 0.02 Å its space group is P-1, and its cell of 28 atoms has these vectors in Å, which fix x, y and z: a₁ = (7.2246, -0.0003, -0.0144); a₂ = (-3.6127, 10.4397, -0.0060); a₃ = (-2.4124, -4.1951, 13.8016). Each atom's number in VASP's tables for this cell (a supercell has its own), its site and its fractional coordinates are:

(This output is printed above, under “Field gradients at the nuclei of Mg3TeI10, polymorph S1”.)

(This table is printed above, under “NMR shieldings of Mg3TeI10, polymorph S1”.)

The ground state in r²SCAN, on a 4×3×2 mesh, where the highest filled level is at 2.1215 and the lowest empty one at 4.2206 eV. Its core levels, by atom, are:

```
       N       E                     dE             d eps       ncg     rms          rms(c)
DAV:   8    -0.590187915941E+03   -0.12702E-06   -0.15862E-05  3100   0.166E-02
   1 F= -.59018792E+03 E0= -.59018792E+03  d E =-.718926E-11

the core state eigenenergies are
   1-  1s  -1275.8025  2s    -79.9165  2p    -46.0372
   2-  1s  -1275.8211  2s    -79.9331  2p    -46.0539
   3-  1s  -1275.8211  2s    -79.9331  2p    -46.0539
   4-  1s  -1275.8118  2s    -79.9247  2p    -46.0455
   5-  1s  -1275.5935  2s    -79.7169  2p    -45.8377
   6-  1s  -1275.8025  2s    -79.9165  2p    -46.0372
   7-  1s -31740.4082  2s  -4889.7171  2p  -4395.3489  3s   -980.3230  3p   -818.4237
       3d   -573.8130  4s   -167.4141  4p   -116.6907  4d    -42.0853
   8-  1s -31740.4082  2s  -4889.7171  2p  -4395.3489  3s   -980.3230  3p   -818.4237
       3d   -573.8130  4s   -167.4141  4p   -116.6907  4d    -42.0853
   9-  1s -33095.2021  2s  -5133.5313  2p  -4613.1812  3s  -1041.0589  3p   -871.2508
       3d   -617.1670  4s   -180.9758  4p   -127.1999  4d    -48.1479
  10-  1s -33095.2412  2s  -5133.5695  2p  -4613.2195  3s  -1041.0955  3p   -871.2874
       3d   -617.2038  4s   -181.0095  4p   -127.2333  4d    -48.1804
  11-  1s -33095.4968  2s  -5133.8085  2p  -4613.4608  3s  -1041.3129  3p   -871.5049
       3d   -617.4230  4s   -181.1935  4p   -127.4141  4d    -48.3489
  12-  1s -33095.2021  2s  -5133.5313  2p  -4613.1812  3s  -1041.0589  3p   -871.2508
       3d   -617.1670  4s   -180.9758  4p   -127.1999  4d    -48.1479
  13-  1s -33095.4976  2s  -5133.8092  2p  -4613.4615  3s  -1041.3134  3p   -871.5054
       3d   -617.4235  4s   -181.1936  4p   -127.4143  4d    -48.3489
  14-  1s -33095.2502  2s  -5133.5679  2p  -4613.2194  3s  -1041.0793  3p   -871.2712
       3d   -617.1888  4s   -180.9703  4p   -127.1920  4d    -48.1309
  15-  1s -33095.4517  2s  -5133.7703  2p  -4613.4217  3s  -1041.2830  3p   -871.4749
       3d   -617.3924  4s   -181.1762  4p   -127.3980  4d    -48.3380
  16-  1s -33095.2492  2s  -5133.5669  2p  -4613.2184  3s  -1041.0784  3p   -871.2703
       3d   -617.1878  4s   -180.9694  4p   -127.1910  4d    -48.1300
  17-  1s -33095.2231  2s  -5133.5519  2p  -4613.2019  3s  -1041.0789  3p   -871.2708
       3d   -617.1871  4s   -180.9947  4p   -127.2187  4d    -48.1663
  18-  1s -33095.2492  2s  -5133.5669  2p  -4613.2184  3s  -1041.0784  3p   -871.2703
       3d   -617.1878  4s   -180.9694  4p   -127.1910  4d    -48.1300
  19-  1s -33095.2502  2s  -5133.5679  2p  -4613.2194  3s  -1041.0793  3p   -871.2712
       3d   -617.1888  4s   -180.9703  4p   -127.1920  4d    -48.1309
  20-  1s -33095.4976  2s  -5133.8092  2p  -4613.4615  3s  -1041.3134  3p   -871.5054
       3d   -617.4235  4s   -181.1936  4p   -127.4143  4d    -48.3489
  21-  1s -33095.2231  2s  -5133.5519  2p  -4613.2019  3s  -1041.0789  3p   -871.2708
       3d   -617.1871  4s   -180.9947  4p   -127.2187  4d    -48.1663
  22-  1s -33095.4968  2s  -5133.8085  2p  -4613.4608  3s  -1041.3129  3p   -871.5049
       3d   -617.4230  4s   -181.1935  4p   -127.4141  4d    -48.3489
  23-  1s -33095.4517  2s  -5133.7703  2p  -4613.4217  3s  -1041.2830  3p   -871.4749
       3d   -617.3924  4s   -181.1762  4p   -127.3980  4d    -48.3380
  24-  1s -33095.2412  2s  -5133.5695  2p  -4613.2195  3s  -1041.0955  3p   -871.2874
       3d   -617.2038  4s   -181.0095  4p   -127.2333  4d    -48.1804
  25-  1s -33095.2351  2s  -5133.5634  2p  -4613.2134  3s  -1041.0895  3p   -871.2814
       3d   -617.1977  4s   -181.0036  4p   -127.2274  4d    -48.1746
  26-  1s -33095.2351  2s  -5133.5634  2p  -4613.2134  3s  -1041.0895  3p   -871.2814
       3d   -617.1977  4s   -181.0036  4p   -127.2274  4d    -48.1746
  27-  1s -33095.1994  2s  -5133.5285  2p  -4613.1785  3s  -1041.0561  3p   -871.2480
       3d   -617.1642  4s   -180.9729  4p   -127.1970  4d    -48.1449
  28-  1s -33095.1994  2s  -5133.5285  2p  -4613.1785  3s  -1041.0561  3p   -871.2480
       3d   -617.1642  4s   -180.9729  4p   -127.1970  4d    -48.1449
```

The ground state in LAK, on a 4×3×2 mesh, where the highest filled level is at 2.3517 and the lowest empty one at 4.5443 eV. Its core levels, by atom, are:

```
       N       E                     dE             d eps       ncg     rms          rms(c)
DAV:   8     0.707073875778E+03    0.14761E-05   -0.45493E-05  4400   0.179E-02
   1 F= 0.70707388E+03 E0= 0.70707388E+03  d E =-.826042E-22

the core state eigenenergies are
   1-  1s  -1277.3734  2s    -81.4477  2p    -47.1294
   2-  1s  -1277.3938  2s    -81.4665  2p    -47.1481
   3-  1s  -1277.3938  2s    -81.4665  2p    -47.1481
   4-  1s  -1277.3836  2s    -81.4570  2p    -47.1387
   5-  1s  -1277.1828  2s    -81.2642  2p    -46.9462
   6-  1s  -1277.3734  2s    -81.4477  2p    -47.1294
   7-  1s -31763.7456  2s  -4902.7558  2p  -4409.4634  3s   -985.3285  3p   -823.5640
       3d   -579.5967  4s   -169.7382  4p   -118.9235  4d    -43.8317
   8-  1s -31763.7456  2s  -4902.7558  2p  -4409.4634  3s   -985.3285  3p   -823.5640
       3d   -579.5967  4s   -169.7382  4p   -118.9235  4d    -43.8317
   9-  1s -33119.4603  2s  -5147.1515  2p  -4627.9821  3s  -1046.4250  3p   -876.7885
       3d   -623.3978  4s   -183.5977  4p   -129.7211  4d    -50.1763
  10-  1s -33119.5005  2s  -5147.1910  2p  -4628.0217  3s  -1046.4630  3p   -876.8264
       3d   -623.4360  4s   -183.6331  4p   -129.7562  4d    -50.2108
  11-  1s -33119.7429  2s  -5147.4224  2p  -4628.2545  3s  -1046.6805  3p   -877.0439
       3d   -623.6543  4s   -183.8298  4p   -129.9527  4d    -50.3996
  12-  1s -33119.4603  2s  -5147.1515  2p  -4627.9821  3s  -1046.4250  3p   -876.7885
       3d   -623.3978  4s   -183.5977  4p   -129.7211  4d    -50.1763
  13-  1s -33119.7441  2s  -5147.4235  2p  -4628.2556  3s  -1046.6813  3p   -877.0448
       3d   -623.6552  4s   -183.8303  4p   -129.9532  4d    -50.4000
  14-  1s -33119.4917  2s  -5147.1761  2p  -4628.0076  3s  -1046.4398  3p   -876.8032
       3d   -623.4133  4s   -183.5977  4p   -129.7211  4d    -50.1719
  15-  1s -33119.6405  2s  -5147.3270  2p  -4628.1582  3s  -1046.5938  3p   -876.9573
       3d   -623.5671  4s   -183.7571  4p   -129.8809  4d    -50.3343
  16-  1s -33119.4905  2s  -5147.1749  2p  -4628.0064  3s  -1046.4386  3p   -876.8021
       3d   -623.4121  4s   -183.5966  4p   -129.7200  4d    -50.1707
  17-  1s -33119.4777  2s  -5147.1687  2p  -4627.9993  3s  -1046.4417  3p   -876.8052
       3d   -623.4146  4s   -183.6137  4p   -129.7370  4d    -50.1921
  18-  1s -33119.4905  2s  -5147.1749  2p  -4628.0064  3s  -1046.4386  3p   -876.8021
       3d   -623.4121  4s   -183.5966  4p   -129.7200  4d    -50.1707
  19-  1s -33119.4917  2s  -5147.1761  2p  -4628.0076  3s  -1046.4398  3p   -876.8032
       3d   -623.4133  4s   -183.5977  4p   -129.7211  4d    -50.1719
  20-  1s -33119.7441  2s  -5147.4235  2p  -4628.2556  3s  -1046.6813  3p   -877.0448
       3d   -623.6552  4s   -183.8303  4p   -129.9532  4d    -50.4000
  21-  1s -33119.4777  2s  -5147.1687  2p  -4627.9993  3s  -1046.4417  3p   -876.8052
       3d   -623.4146  4s   -183.6137  4p   -129.7370  4d    -50.1921
  22-  1s -33119.7429  2s  -5147.4224  2p  -4628.2545  3s  -1046.6805  3p   -877.0439
       3d   -623.6543  4s   -183.8298  4p   -129.9527  4d    -50.3996
  23-  1s -33119.6405  2s  -5147.3270  2p  -4628.1582  3s  -1046.5938  3p   -876.9573
       3d   -623.5671  4s   -183.7571  4p   -129.8809  4d    -50.3343
  24-  1s -33119.5005  2s  -5147.1910  2p  -4628.0217  3s  -1046.4630  3p   -876.8264
       3d   -623.4360  4s   -183.6331  4p   -129.7562  4d    -50.2108
  25-  1s -33119.4940  2s  -5147.1845  2p  -4628.0151  3s  -1046.4565  3p   -876.8200
       3d   -623.4295  4s   -183.6267  4p   -129.7499  4d    -50.2045
  26-  1s -33119.4940  2s  -5147.1845  2p  -4628.0151  3s  -1046.4565  3p   -876.8200
       3d   -623.4295  4s   -183.6267  4p   -129.7499  4d    -50.2045
  27-  1s -33119.4565  2s  -5147.1478  2p  -4627.9783  3s  -1046.4212  3p   -876.7846
       3d   -623.3940  4s   -183.5938  4p   -129.7172  4d    -50.1724
  28-  1s -33119.4565  2s  -5147.1478  2p  -4627.9783  3s  -1046.4212  3p   -876.7846
       3d   -623.3940  4s   -183.5938  4p   -129.7172  4d    -50.1724
```

A level's depth is the highest filled level less its own energy:

| Site | Shell | Depth in r²SCAN (eV) | Depth in LAK (eV) |
| --- | --- | --- | --- |
| Mg1 | 2p | 48.159 | 49.481 |
| Mg2 | 2p | 48.175 | 49.500 |
| Mg3 | 2p | 48.167 | 49.490 |
| Mg4 | 2p | 47.959 | 49.298 |
| Te1 | 3d | 575.934 | 581.948 |
| I1 | 3d | 619.288 | 625.750 |
| I2 | 3d | 619.325 | 625.788 |
| I3 | 3d | 619.544 | 626.006 |
| I4 | 3d | 619.545 | 626.007 |
| I5 | 3d | 619.310 | 625.765 |
| I6 | 3d | 619.514 | 625.919 |
| I7 | 3d | 619.309 | 625.764 |
| I8 | 3d | 619.309 | 625.766 |
| I9 | 3d | 619.319 | 625.781 |
| I10 | 3d | 619.286 | 625.746 |

Its holes are made in a supercell of 56 atoms, in which a hole's images lie at least 11.0 Å away. The electron leaves the cell, whose charge a uniform background cancels.

The charge's images are screened by the electrons' permittivity, which r²SCAN gives, for independent particles and at zero frequency, as:

```
  frequency dependent      REAL DIELECTRIC FUNCTION (independent particle, no local field effects) density-density
     E(ev)        X           Y           Z          XY          YZ          ZX
  --------------------------------------------------------------------------------------------------------------
    0.000000    6.404638    5.921526    5.845402   -0.004990    0.005515   -0.158624
```

With it, Ewald's sum for a point charge in this supercell gives 0.262 eV, which the images have taken off the hole's energy and is added back.

A hole in Mg2's 2p shell, on a 2×2×2 mesh. The settings with the hole are below, and then the last cycles without it and with it.

```
ENCUT = 450
LREAL = Auto
NBANDS = 173
ISMEAR = 0
SIGMA = 0.03
METAGGA = R2SCAN
ICORELEVEL = 2
CLNT = 1
CLN = 2
CLL = 1
CLZ = 1
NELECT = 328.0

       N       E                     dE             d eps       ncg     rms          rms(c)
DAV:   8    -0.118016135711E+04   -0.82012E-04   -0.91984E-04  3225   0.561E-02    0.166E-01
DAV:   9    -0.118016133223E+04    0.24873E-04   -0.10422E-04  1800   0.258E-02
   1 F= -.11801613E+04 E0= -.11801613E+04  d E =-.304066E-12
the core state eigenenergies are
   1-  1s  -1275.8202  2s    -79.9330  2p    -46.0537

       N       E                     dE             d eps       ncg     rms          rms(c)
DAV:  28    -0.117211738138E+04   -0.72354E-05   -0.10563E-03  3450   0.570E-02    0.189E-01
DAV:  29    -0.117211739030E+04   -0.89203E-05   -0.11483E-04  2190   0.208E-02
   1 F= -.11721174E+04 E0= -.11721174E+04  d E =-.137551E-13
```

VASP's list of core levels for the supercell without the hole has it at -46.0537 eV. So the hole adds (-1172.117) − (-1180.161) + (-46.054) + 0.262 = -37.748 eV to the level's depth.

A hole in Mg4's 2p shell, on a 2×2×2 mesh. The settings with the hole are below, and then the last cycles without it and with it.

```
ENCUT = 450
LREAL = Auto
NBANDS = 173
ISMEAR = 0
SIGMA = 0.03
METAGGA = R2SCAN
ICORELEVEL = 2
CLNT = 1
CLN = 2
CLL = 1
CLZ = 1
NELECT = 328.0

       N       E                     dE             d eps       ncg     rms          rms(c)
DAV:   8    -0.118016140600E+04   -0.86827E-04   -0.94406E-04  3405   0.568E-02    0.170E-01
DAV:   9    -0.118016137868E+04    0.27319E-04   -0.10567E-04  1785   0.259E-02
   1 F= -.11801614E+04 E0= -.11801614E+04  d E =-.555175E-12
the core state eigenenergies are
   1-  1s  -1275.5928  2s    -79.7166  2p    -45.8375

       N       E                     dE             d eps       ncg     rms          rms(c)
DAV:  15    -0.117241193124E+04   -0.18330E-04   -0.84267E-04  3180   0.549E-02    0.230E-01
DAV:  16    -0.117241190795E+04    0.23294E-04   -0.97263E-05  2220   0.258E-02
   1 F= -.11724119E+04 E0= -.11724119E+04  d E =-.697441E-19
```

VASP's list of core levels for the supercell without the hole has it at -45.8375 eV. So the hole adds (-1172.412) − (-1180.161) + (-45.837) + 0.262 = -37.826 eV to the level's depth.

A hole in Te1's 3d shell, on a 2×2×2 mesh. The settings with the hole are below, and then the last cycles without it and with it.

```
ENCUT = 450
LREAL = Auto
NBANDS = 173
ISMEAR = 0
SIGMA = 0.03
METAGGA = R2SCAN
ICORELEVEL = 2
CLNT = 2
CLN = 3
CLL = 2
CLZ = 1
NELECT = 328.0

       N       E                     dE             d eps       ncg     rms          rms(c)
DAV:   7    -0.118017752997E+04    0.17621E-03   -0.68506E-04  3150   0.607E-02    0.986E-02
DAV:   8    -0.118017756640E+04   -0.36430E-04   -0.42147E-04  3150   0.384E-02
   1 F= -.11801776E+04 E0= -.11801776E+04  d E =-.429747E-12
the core state eigenenergies are
  13-  1s -31740.4026  2s  -4889.7118  2p  -4395.3436  3s   -980.3182  3p   -818.4189
       3d   -573.8082  4s   -167.4102  4p   -116.6870  4d    -42.0819

       N       E                     dE             d eps       ncg     rms          rms(c)
DAV:   4    -0.114559338026E+04    0.46232E-05   -0.17908E-06  1800   0.712E-03    0.231E-02
DAV:   5    -0.114559337919E+04    0.10695E-05   -0.60603E-06  1800   0.641E-03
   1 F= -.11455934E+04 E0= -.11455934E+04  d E =-.130256E-21
```

VASP's list of core levels for the supercell without the hole has it at -573.8082 eV. So the hole adds (-1145.593) − (-1180.178) + (-573.808) + 0.262 = -538.962 eV to the level's depth.

A hole in I4's 3d shell, on a 2×2×2 mesh. The settings with the hole are below, and then the last cycles without it and with it.

```
ENCUT = 450
LREAL = Auto
NBANDS = 173
ISMEAR = 0
SIGMA = 0.03
METAGGA = R2SCAN
ICORELEVEL = 2
CLNT = 3
CLN = 3
CLL = 2
CLZ = 1
NELECT = 328.0

       N       E                     dE             d eps       ncg     rms          rms(c)
DAV:   8    -0.118016440215E+04   -0.85708E-04   -0.80505E-04  3135   0.521E-02    0.158E-01
DAV:   9    -0.118016437748E+04    0.24672E-04   -0.80134E-05  1800   0.227E-02
   1 F= -.11801644E+04 E0= -.11801644E+04  d E =-.439763E-12
the core state eigenenergies are
  17-  1s -33095.4865  2s  -5133.7988  2p  -4613.4510  3s  -1041.3041  3p   -871.4960
       3d   -617.4140  4s   -181.1861  4p   -127.4069  4d    -48.3421

       N       E                     dE             d eps       ncg     rms          rms(c)
DAV:  15    -0.116431711097E+04    0.87185E-04   -0.25580E-04  3120   0.340E-02    0.251E-01
DAV:  16    -0.116431706180E+04    0.49168E-04   -0.32475E-05  1920   0.164E-02
   1 F= -.11643171E+04 E0= -.11643171E+04  d E =-.750354E-17
```

VASP's list of core levels for the supercell without the hole has it at -617.4140 eV. So the hole adds (-1164.317) − (-1180.164) + (-617.414) + 0.262 = -601.305 eV to the level's depth.

A hole in I6's 3d shell, on a 2×2×2 mesh. The settings with the hole are below, and then the last cycles without it and with it.

```
ENCUT = 450
LREAL = Auto
NBANDS = 173
ISMEAR = 0
SIGMA = 0.03
METAGGA = R2SCAN
ICORELEVEL = 2
CLNT = 3
CLN = 3
CLL = 2
CLZ = 1
NELECT = 328.0

       N       E                     dE             d eps       ncg     rms          rms(c)
DAV:   8    -0.118016388688E+04   -0.86536E-04   -0.85755E-04  3135   0.538E-02    0.167E-01
DAV:   9    -0.118016386070E+04    0.26182E-04   -0.92438E-05  1800   0.243E-02
   1 F= -.11801639E+04 E0= -.11801639E+04  d E =-.440805E-12
the core state eigenenergies are
  17-  1s -33095.4466  2s  -5133.7653  2p  -4613.4166  3s  -1041.2782  3p   -871.4701
       3d   -617.3875  4s   -181.1716  4p   -127.3935  4d    -48.3335

       N       E                     dE             d eps       ncg     rms          rms(c)
DAV:  17    -0.116433873234E+04   -0.17726E-05   -0.61136E-04  3120   0.459E-02    0.145E-01
DAV:  18    -0.116433873525E+04   -0.29136E-05   -0.86714E-05  1905   0.199E-02
   1 F= -.11643387E+04 E0= -.11643387E+04  d E =-.721617E-15
```

VASP's list of core levels for the supercell without the hole has it at -617.3875 eV. So the hole adds (-1164.339) − (-1180.164) + (-617.388) + 0.262 = -601.301 eV to the level's depth.

A hole in I7's 3d shell, on a 2×2×2 mesh. The settings with the hole are below, and then the last cycles without it and with it.

```
ENCUT = 450
LREAL = Auto
NBANDS = 173
ISMEAR = 0
SIGMA = 0.03
METAGGA = R2SCAN
ICORELEVEL = 2
CLNT = 3
CLN = 3
CLL = 2
CLZ = 1
NELECT = 328.0

       N       E                     dE             d eps       ncg     rms          rms(c)
DAV:   8    -0.118016408871E+04   -0.89094E-04   -0.88644E-04  3150   0.548E-02    0.176E-01
DAV:   9    -0.118016406209E+04    0.26616E-04   -0.95488E-05  1785   0.246E-02
   1 F= -.11801641E+04 E0= -.11801641E+04  d E =-.405548E-12
the core state eigenenergies are
  17-  1s -33095.2498  2s  -5133.5672  2p  -4613.2188  3s  -1041.0782  3p   -871.2701
       3d   -617.1878  4s   -180.9685  4p   -127.1901  4d    -48.1288

       N       E                     dE             d eps       ncg     rms          rms(c)
DAV:  18    -0.116449269795E+04    0.12448E-03   -0.10851E-03  3240   0.726E-02    0.133E-01
DAV:  19    -0.116449270320E+04   -0.52464E-05   -0.37850E-04  3105   0.351E-02
   1 F= -.11644927E+04 E0= -.11644927E+04  d E =-.234671E-17
```

VASP's list of core levels for the supercell without the hole has it at -617.1878 eV. So the hole adds (-1164.493) − (-1180.164) + (-617.188) + 0.262 = -601.255 eV to the level's depth.

A hole in I10's 3d shell, on a 2×2×2 mesh. The settings with the hole are below, and then the last cycles without it and with it.

```
ENCUT = 450
LREAL = Auto
NBANDS = 173
ISMEAR = 0
SIGMA = 0.03
METAGGA = R2SCAN
ICORELEVEL = 2
CLNT = 3
CLN = 3
CLL = 2
CLZ = 1
NELECT = 328.0

       N       E                     dE             d eps       ncg     rms          rms(c)
DAV:   8    -0.118016436662E+04   -0.84745E-04   -0.85671E-04  3135   0.539E-02    0.168E-01
DAV:   9    -0.118016434115E+04    0.25472E-04   -0.90482E-05  1785   0.240E-02
   1 F= -.11801643E+04 E0= -.11801643E+04  d E =-.433093E-12
the core state eigenenergies are
  17-  1s -33095.1966  2s  -5133.5258  2p  -4613.1757  3s  -1041.0536  3p   -871.2455
       3d   -617.1617  4s   -180.9708  4p   -127.1949  4d    -48.1429

       N       E                     dE             d eps       ncg     rms          rms(c)
DAV:  18    -0.116397387534E+04    0.19484E-03   -0.35496E-04  3045   0.473E-02    0.208E-01
DAV:  19    -0.116397385836E+04    0.16972E-04   -0.48349E-04  3015   0.370E-02
   1 F= -.11639739E+04 E0= -.11639739E+04  d E =-.125966E-13
```

VASP's list of core levels for the supercell without the hole has it at -617.1617 eV. So the hole adds (-1163.974) − (-1180.164) + (-617.162) + 0.262 = -600.710 eV to the level's depth.

| Site | Depth (eV) | Hole taken from | What it adds (eV) | Sum (eV) |
| --- | --- | --- | --- | --- |
| Mg1 | 48.159 | Mg2 | -37.748 | 10.411 |
| Mg2 | 48.175 | Mg2 | -37.748 | 10.427 |
| Mg3 | 48.167 | Mg2 | -37.748 | 10.419 |
| Mg4 | 47.959 | Mg4 | -37.826 | 10.133 |
| Te1 | 575.934 | Te1 | -538.962 | 36.972 |
| I1 | 619.288 | I10 | -600.710 | 18.579 |
| I2 | 619.325 | I10 | -600.710 | 18.616 |
| I3 | 619.544 | I4 | -601.305 | 18.239 |
| I4 | 619.545 | I4 | -601.305 | 18.240 |
| I5 | 619.310 | I7 | -601.255 | 18.055 |
| I6 | 619.514 | I6 | -601.301 | 18.213 |
| I7 | 619.309 | I7 | -601.255 | 18.054 |
| I8 | 619.309 | I10 | -600.710 | 18.599 |
| I9 | 619.319 | I10 | -600.710 | 18.610 |
| I10 | 619.286 | I10 | -600.710 | 18.576 |

### MgI2, a competing phase

Within 0.02 Å its space group is P-3m1, and its cell of 3 atoms has these vectors in Å, which fix x, y and z: a₁ = (4.1564, 0.0000, 0.0000); a₂ = (-2.0782, 3.5995, 0.0000); a₃ = (0.0000, 0.0000, 6.8998). Each atom's number in VASP's tables for this cell (a supercell has its own), its site and its fractional coordinates are:

```
  1 Mg1   0.00000 0.00000 0.00000
  2 I1    0.33333 0.66667 0.24155
  3 I1    0.66667 0.33333 0.75844
```

| Site | Atoms in the cell | Neighbours (within 1.2 times either atom's nearest, as they are or scaled by covalent radii, with no atom but hydrogen between; a cation among anions lists only those) |
| --- | --- | --- |
| Mg1 | 1 | 6 I at 2.92 Å |
| I1 | 2 | 3 Mg at 2.92 Å |

The ground state in r²SCAN, on a 7×7×4 mesh, where the highest filled level is at 1.9471 and the lowest empty one at 6.0921 eV. Its core levels, by atom, are:

```
       N       E                     dE             d eps       ncg     rms          rms(c)
DAV:   8    -0.569354555371E+02   -0.54821E-06   -0.42843E-08   784   0.141E-03
   1 F= -.56935456E+02 E0= -.56935456E+02  d E =-.905746E-13

the core state eigenenergies are
   1-  1s  -1275.7364  2s    -79.8550  2p    -45.9758
   2-  1s -33095.1599  2s  -5133.4895  2p  -4613.1394  3s  -1041.0178  3p   -871.2096
       3d   -617.1258  4s   -180.9355  4p   -127.1597  4d    -48.1079
   3-  1s -33095.1599  2s  -5133.4895  2p  -4613.1394  3s  -1041.0178  3p   -871.2096
       3d   -617.1258  4s   -180.9355  4p   -127.1597  4d    -48.1079
```

The ground state in LAK, on a 7×7×4 mesh, where the highest filled level is at 2.0989 and the lowest empty one at 6.3196 eV. Its core levels, by atom, are:

```
       N       E                     dE             d eps       ncg     rms          rms(c)
DAV:   9     0.629328998616E+02    0.20914E-06   -0.46450E-08   672   0.140E-03
   1 F= 0.62932900E+02 E0= 0.62932900E+02  d E =-.308961E-19

the core state eigenenergies are
   1-  1s  -1277.3269  2s    -81.4054  2p    -47.0873
   2-  1s -33119.4384  2s  -5147.1300  2p  -4627.9605  3s  -1046.4037  3p   -876.7672
       3d   -623.3765  4s   -183.5768  4p   -129.7002  4d    -50.1556
   3-  1s -33119.4384  2s  -5147.1300  2p  -4627.9605  3s  -1046.4037  3p   -876.7672
       3d   -623.3765  4s   -183.5768  4p   -129.7002  4d    -50.1556
```

A level's depth is the highest filled level less its own energy:

| Site | Shell | Depth in r²SCAN (eV) | Depth in LAK (eV) |
| --- | --- | --- | --- |
| Mg1 | 2p | 47.923 | 49.186 |
| I1 | 3d | 619.073 | 625.475 |

Its holes are made in a supercell of 36 atoms, in which a hole's images lie at least 10.8 Å away. The electron leaves the cell, whose charge a uniform background cancels.

The charge's images are screened by the electrons' permittivity, which r²SCAN gives, for independent particles and at zero frequency, as:

```
  frequency dependent      REAL DIELECTRIC FUNCTION (independent particle, no local field effects) density-density
     E(ev)        X           Y           Z          XY          YZ          ZX
  --------------------------------------------------------------------------------------------------------------
    0.000000    4.354009    4.354009    4.178333    0.000000   -0.000000   -0.000000
```

With it, Ewald's sum for a point charge in this supercell gives 0.448 eV, which the images have taken off the hole's energy and is added back.

A hole in Mg1's 2p shell, on a 2×2×2 mesh. The settings with the hole are below, and then the last cycles without it and with it.

```
ENCUT = 450
LREAL = Auto
NBANDS = 104
ISMEAR = 0
SIGMA = 0.03
METAGGA = R2SCAN
ICORELEVEL = 2
CLNT = 1
CLN = 2
CLL = 1
CLZ = 1
NELECT = 192.0

       N       E                     dE             d eps       ncg     rms          rms(c)
DAV:   7    -0.683126173240E+03    0.94218E-04   -0.68214E-04  1920   0.635E-02    0.967E-02
DAV:   8    -0.683126182100E+03   -0.88597E-05   -0.81425E-05  1350   0.218E-02
   1 F= -.68312618E+03 E0= -.68312618E+03  d E =-.586168E-17
the core state eigenenergies are
   1-  1s  -1275.7342  2s    -79.8535  2p    -45.9742

       N       E                     dE             d eps       ncg     rms          rms(c)
DAV:  12    -0.675243457371E+03   -0.24163E-03   -0.14458E-03  1920   0.103E-01    0.136E-01
DAV:  13    -0.675243458733E+03   -0.13611E-05   -0.97813E-05  1470   0.304E-02
   1 F= -.67524346E+03 E0= -.67524346E+03  d E =-.147182E-14
```

VASP's list of core levels for the supercell without the hole has it at -45.9742 eV. So the hole adds (-675.243) − (-683.126) + (-45.974) + 0.448 = -37.644 eV to the level's depth.

A hole in I1's 3d shell, on a 2×2×2 mesh. The settings with the hole are below, and then the last cycles without it and with it.

```
ENCUT = 450
LREAL = Auto
NBANDS = 104
ISMEAR = 0
SIGMA = 0.03
METAGGA = R2SCAN
ICORELEVEL = 2
CLNT = 2
CLN = 3
CLL = 2
CLZ = 1
NELECT = 192.0

       N       E                     dE             d eps       ncg     rms          rms(c)
DAV:   6    -0.683129163599E+03    0.22875E-03   -0.11976E-03  1920   0.802E-02    0.544E-02
DAV:   7    -0.683129186162E+03   -0.22563E-04   -0.21146E-04  1905   0.322E-02
   1 F= -.68312919E+03 E0= -.68312919E+03  d E =-.435775E-17
the core state eigenenergies are
  13-  1s -33095.1550  2s  -5133.4848  2p  -4613.1347  3s  -1041.0134  3p   -871.2052
       3d   -617.1214  4s   -180.9316  4p   -127.1558  4d    -48.1043

       N       E                     dE             d eps       ncg     rms          rms(c)
DAV:  14    -0.667060886088E+03    0.76923E-04   -0.12754E-04  1665   0.299E-02    0.431E-01
DAV:  15    -0.667060882169E+03    0.39196E-05   -0.13812E-05  1200   0.126E-02
   1 F= -.66706088E+03 E0= -.66706088E+03  d E =-.403223E-15
```

VASP's list of core levels for the supercell without the hole has it at -617.1214 eV. So the hole adds (-667.061) − (-683.129) + (-617.121) + 0.448 = -600.605 eV to the level's depth.

| Site | Depth (eV) | Hole taken from | What it adds (eV) | Sum (eV) |
| --- | --- | --- | --- | --- |
| Mg1 | 47.923 | Mg1 | -37.644 | 10.279 |
| I1 | 619.073 | I1 | -600.605 | 18.467 |

### TeI4, a competing phase

Within 0.02 Å its space group is Pnma, and its cell of 80 atoms has these vectors in Å, which fix x, y and z: a₁ = (-13.6678, 0.0000, 0.0000); a₂ = (0.0000, 0.0000, -14.6455); a₃ = (0.0000, -16.9078, 0.0000). Each atom's number in VASP's tables for this cell (a supercell has its own), its site and its fractional coordinates are:

(This output is printed above, under “NMR shieldings of Mg3TeI10, polymorph S1”.)

(This table is printed above, under “NMR shieldings of Mg3TeI10, polymorph S1”.)

The ground state in r²SCAN, on a 2×2×2 mesh, where the highest filled level is at 2.1264 and the lowest empty one at 3.9314 eV. Its core levels, by atom, are:

```
       N       E                     dE             d eps       ncg     rms          rms(c)
DAV:   9    -0.198975867957E+04   -0.11479E-04   -0.17620E-05  3345   0.988E-03
   1 F= -.19897587E+04 E0= -.19897587E+04  d E =-.181896E-12

the core state eigenenergies are
   1-  1s -31740.4659  2s  -4889.7751  2p  -4395.4070  3s   -980.3798  3p   -818.4805
       3d   -573.8700  4s   -167.4683  4p   -116.7446  4d    -42.1388
   2-  1s -31740.4659  2s  -4889.7751  2p  -4395.4070  3s   -980.3798  3p   -818.4805
       3d   -573.8700  4s   -167.4683  4p   -116.7446  4d    -42.1388
   3-  1s -31740.4633  2s  -4889.7713  2p  -4395.4033  3s   -980.3745  3p   -818.4752
       3d   -573.8648  4s   -167.4604  4p   -116.7364  4d    -42.1294
   4-  1s -31740.3908  2s  -4889.7032  2p  -4395.3346  3s   -980.3129  3p   -818.4136
       3d   -573.8027  4s   -167.4090  4p   -116.6859  4d    -42.0824
   5-  1s -31740.4659  2s  -4889.7751  2p  -4395.4070  3s   -980.3798  3p   -818.4805
       3d   -573.8700  4s   -167.4683  4p   -116.7446  4d    -42.1388
   6-  1s -31740.3908  2s  -4889.7032  2p  -4395.3346  3s   -980.3129  3p   -818.4136
       3d   -573.8027  4s   -167.4090  4p   -116.6859  4d    -42.0824
   7-  1s -31740.4633  2s  -4889.7713  2p  -4395.4033  3s   -980.3745  3p   -818.4752
       3d   -573.8648  4s   -167.4604  4p   -116.7364  4d    -42.1294
   8-  1s -31740.3908  2s  -4889.7032  2p  -4395.3346  3s   -980.3129  3p   -818.4136
       3d   -573.8027  4s   -167.4090  4p   -116.6859  4d    -42.0824
   9-  1s -31740.4659  2s  -4889.7751  2p  -4395.4070  3s   -980.3798  3p   -818.4805
       3d   -573.8700  4s   -167.4683  4p   -116.7446  4d    -42.1388
  10-  1s -31740.4659  2s  -4889.7751  2p  -4395.4070  3s   -980.3798  3p   -818.4805
       3d   -573.8700  4s   -167.4683  4p   -116.7446  4d    -42.1388
  11-  1s -31740.4659  2s  -4889.7751  2p  -4395.4070  3s   -980.3798  3p   -818.4805
       3d   -573.8700  4s   -167.4683  4p   -116.7446  4d    -42.1388
  12-  1s -31740.3908  2s  -4889.7032  2p  -4395.3346  3s   -980.3129  3p   -818.4136
       3d   -573.8027  4s   -167.4090  4p   -116.6859  4d    -42.0824
  13-  1s -31740.4659  2s  -4889.7751  2p  -4395.4070  3s   -980.3798  3p   -818.4805
       3d   -573.8700  4s   -167.4683  4p   -116.7446  4d    -42.1388
  14-  1s -31740.4633  2s  -4889.7713  2p  -4395.4033  3s   -980.3745  3p   -818.4752
       3d   -573.8648  4s   -167.4604  4p   -116.7364  4d    -42.1294
  15-  1s -31740.4659  2s  -4889.7751  2p  -4395.4070  3s   -980.3798  3p   -818.4805
       3d   -573.8700  4s   -167.4683  4p   -116.7446  4d    -42.1388
  16-  1s -31740.4633  2s  -4889.7713  2p  -4395.4033  3s   -980.3745  3p   -818.4752
       3d   -573.8648  4s   -167.4604  4p   -116.7364  4d    -42.1294
  17-  1s -33095.6030  2s  -5133.9120  2p  -4613.5646  3s  -1041.4130  3p   -871.6049
       3d   -617.5232  4s   -181.2883  4p   -127.5085  4d    -48.4415
  18-  1s -33095.5768  2s  -5133.8878  2p  -4613.5402  3s  -1041.3900  3p   -871.5820
       3d   -617.5003  4s   -181.2665  4p   -127.4868  4d    -48.4209
  19-  1s -33095.6030  2s  -5133.9120  2p  -4613.5646  3s  -1041.4130  3p   -871.6049
       3d   -617.5232  4s   -181.2883  4p   -127.5085  4d    -48.4415
  20-  1s -33095.6340  2s  -5133.9439  2p  -4613.5964  3s  -1041.4454  3p   -871.6374
       3d   -617.5557  4s   -181.3211  4p   -127.5413  4d    -48.4746
  21-  1s -33095.5831  2s  -5133.8935  2p  -4613.5461  3s  -1041.3946  3p   -871.5866
       3d   -617.5050  4s   -181.2691  4p   -127.4892  4d    -48.4227
  22-  1s -33095.6030  2s  -5133.9120  2p  -4613.5646  3s  -1041.4130  3p   -871.6049
       3d   -617.5232  4s   -181.2883  4p   -127.5085  4d    -48.4415
  23-  1s -33095.5492  2s  -5133.8597  2p  -4613.5122  3s  -1041.3626  3p   -871.5546
       3d   -617.4728  4s   -181.2410  4p   -127.4615  4d    -48.3955
  24-  1s -33095.6340  2s  -5133.9439  2p  -4613.5964  3s  -1041.4454  3p   -871.6374
       3d   -617.5557  4s   -181.3211  4p   -127.5413  4d    -48.4746
  25-  1s -33095.5342  2s  -5133.8445  2p  -4613.4970  3s  -1041.3457  3p   -871.5377
       3d   -617.4561  4s   -181.2206  4p   -127.4406  4d    -48.3739
  26-  1s -33095.5499  2s  -5133.8603  2p  -4613.5127  3s  -1041.3631  3p   -871.5550
       3d   -617.4732  4s   -181.2412  4p   -127.4617  4d    -48.3957
  27-  1s -33095.7208  2s  -5134.0320  2p  -4613.6844  3s  -1041.5343  3p   -871.7263
       3d   -617.6446  4s   -181.4109  4p   -127.6312  4d    -48.5656
  28-  1s -33095.5768  2s  -5133.8878  2p  -4613.5402  3s  -1041.3900  3p   -871.5820
       3d   -617.5003  4s   -181.2665  4p   -127.4868  4d    -48.4209
  29-  1s -33095.6340  2s  -5133.9439  2p  -4613.5964  3s  -1041.4454  3p   -871.6374
       3d   -617.5557  4s   -181.3211  4p   -127.5413  4d    -48.4746
  30-  1s -33095.5342  2s  -5133.8445  2p  -4613.4970  3s  -1041.3457  3p   -871.5377
       3d   -617.4561  4s   -181.2206  4p   -127.4406  4d    -48.3739
  31-  1s -33095.5768  2s  -5133.8878  2p  -4613.5402  3s  -1041.3900  3p   -871.5820
       3d   -617.5003  4s   -181.2665  4p   -127.4868  4d    -48.4209
  32-  1s -33095.6340  2s  -5133.9439  2p  -4613.5964  3s  -1041.4454  3p   -871.6374
       3d   -617.5557  4s   -181.3211  4p   -127.5413  4d    -48.4746
  33-  1s -33095.5342  2s  -5133.8445  2p  -4613.4970  3s  -1041.3457  3p   -871.5377
       3d   -617.4561  4s   -181.2206  4p   -127.4406  4d    -48.3739
  34-  1s -33095.5492  2s  -5133.8597  2p  -4613.5122  3s  -1041.3626  3p   -871.5546
       3d   -617.4728  4s   -181.2410  4p   -127.4615  4d    -48.3955
  35-  1s -33095.5492  2s  -5133.8597  2p  -4613.5122  3s  -1041.3626  3p   -871.5546
       3d   -617.4728  4s   -181.2410  4p   -127.4615  4d    -48.3955
  36-  1s -33095.5831  2s  -5133.8935  2p  -4613.5461  3s  -1041.3946  3p   -871.5866
       3d   -617.5050  4s   -181.2691  4p   -127.4892  4d    -48.4227
  37-  1s -33095.6030  2s  -5133.9120  2p  -4613.5646  3s  -1041.4130  3p   -871.6049
       3d   -617.5232  4s   -181.2883  4p   -127.5085  4d    -48.4415
  38-  1s -33095.6274  2s  -5133.9376  2p  -4613.5901  3s  -1041.4398  3p   -871.6318
       3d   -617.5500  4s   -181.3167  4p   -127.5371  4d    -48.4709
  39-  1s -33095.5831  2s  -5133.8935  2p  -4613.5461  3s  -1041.3946  3p   -871.5866
       3d   -617.5050  4s   -181.2691  4p   -127.4892  4d    -48.4227
  40-  1s -33095.5768  2s  -5133.8878  2p  -4613.5402  3s  -1041.3900  3p   -871.5820
       3d   -617.5003  4s   -181.2665  4p   -127.4868  4d    -48.4209
  41-  1s -33095.5706  2s  -5133.8826  2p  -4613.5349  3s  -1041.3857  3p   -871.5777
       3d   -617.4959  4s   -181.2634  4p   -127.4839  4d    -48.4188
  42-  1s -33095.5831  2s  -5133.8935  2p  -4613.5461  3s  -1041.3946  3p   -871.5866
       3d   -617.5050  4s   -181.2691  4p   -127.4892  4d    -48.4227
  43-  1s -33095.5706  2s  -5133.8826  2p  -4613.5349  3s  -1041.3857  3p   -871.5777
       3d   -617.4959  4s   -181.2634  4p   -127.4839  4d    -48.4188
  44-  1s -33095.5768  2s  -5133.8878  2p  -4613.5402  3s  -1041.3900  3p   -871.5820
       3d   -617.5003  4s   -181.2665  4p   -127.4868  4d    -48.4209
  45-  1s -33095.7208  2s  -5134.0320  2p  -4613.6844  3s  -1041.5343  3p   -871.7263
       3d   -617.6446  4s   -181.4109  4p   -127.6312  4d    -48.5656
  46-  1s -33095.5499  2s  -5133.8603  2p  -4613.5127  3s  -1041.3631  3p   -871.5550
       3d   -617.4732  4s   -181.2412  4p   -127.4617  4d    -48.3957
  47-  1s -33095.5768  2s  -5133.8878  2p  -4613.5402  3s  -1041.3900  3p   -871.5820
       3d   -617.5003  4s   -181.2665  4p   -127.4868  4d    -48.4209
  48-  1s -33095.5342  2s  -5133.8445  2p  -4613.4970  3s  -1041.3457  3p   -871.5377
       3d   -617.4561  4s   -181.2206  4p   -127.4406  4d    -48.3739
  49-  1s -33095.5706  2s  -5133.8826  2p  -4613.5349  3s  -1041.3857  3p   -871.5777
       3d   -617.4959  4s   -181.2634  4p   -127.4839  4d    -48.4188
  50-  1s -33095.5499  2s  -5133.8603  2p  -4613.5127  3s  -1041.3631  3p   -871.5550
       3d   -617.4732  4s   -181.2412  4p   -127.4617  4d    -48.3957
  51-  1s -33095.6274  2s  -5133.9376  2p  -4613.5901  3s  -1041.4398  3p   -871.6318
       3d   -617.5500  4s   -181.3167  4p   -127.5371  4d    -48.4709
  52-  1s -33095.6274  2s  -5133.9376  2p  -4613.5901  3s  -1041.4398  3p   -871.6318
       3d   -617.5500  4s   -181.3167  4p   -127.5371  4d    -48.4709
  53-  1s -33095.6340  2s  -5133.9439  2p  -4613.5964  3s  -1041.4454  3p   -871.6374
       3d   -617.5557  4s   -181.3211  4p   -127.5413  4d    -48.4746
  54-  1s -33095.5499  2s  -5133.8603  2p  -4613.5127  3s  -1041.3631  3p   -871.5550
       3d   -617.4732  4s   -181.2412  4p   -127.4617  4d    -48.3957
  55-  1s -33095.5492  2s  -5133.8597  2p  -4613.5122  3s  -1041.3626  3p   -871.5546
       3d   -617.4728  4s   -181.2410  4p   -127.4615  4d    -48.3955
  56-  1s -33095.6274  2s  -5133.9376  2p  -4613.5901  3s  -1041.4398  3p   -871.6318
       3d   -617.5500  4s   -181.3167  4p   -127.5371  4d    -48.4709
  57-  1s -33095.5492  2s  -5133.8597  2p  -4613.5122  3s  -1041.3626  3p   -871.5546
       3d   -617.4728  4s   -181.2410  4p   -127.4615  4d    -48.3955
  58-  1s -33095.5342  2s  -5133.8445  2p  -4613.4970  3s  -1041.3457  3p   -871.5377
       3d   -617.4561  4s   -181.2206  4p   -127.4406  4d    -48.3739
  59-  1s -33095.5492  2s  -5133.8597  2p  -4613.5122  3s  -1041.3626  3p   -871.5546
       3d   -617.4728  4s   -181.2410  4p   -127.4615  4d    -48.3955
  60-  1s -33095.6030  2s  -5133.9120  2p  -4613.5646  3s  -1041.4130  3p   -871.6049
       3d   -617.5232  4s   -181.2883  4p   -127.5085  4d    -48.4415
  61-  1s -33095.5831  2s  -5133.8935  2p  -4613.5461  3s  -1041.3946  3p   -871.5866
       3d   -617.5050  4s   -181.2691  4p   -127.4892  4d    -48.4227
  62-  1s -33095.5831  2s  -5133.8935  2p  -4613.5461  3s  -1041.3946  3p   -871.5866
       3d   -617.5050  4s   -181.2691  4p   -127.4892  4d    -48.4227
  63-  1s -33095.5342  2s  -5133.8445  2p  -4613.4970  3s  -1041.3457  3p   -871.5377
       3d   -617.4561  4s   -181.2206  4p   -127.4406  4d    -48.3739
  64-  1s -33095.6030  2s  -5133.9120  2p  -4613.5646  3s  -1041.4130  3p   -871.6049
       3d   -617.5232  4s   -181.2883  4p   -127.5085  4d    -48.4415
  65-  1s -33095.5492  2s  -5133.8597  2p  -4613.5122  3s  -1041.3626  3p   -871.5546
       3d   -617.4728  4s   -181.2410  4p   -127.4615  4d    -48.3955
  66-  1s -33095.5831  2s  -5133.8935  2p  -4613.5461  3s  -1041.3946  3p   -871.5866
       3d   -617.5050  4s   -181.2691  4p   -127.4892  4d    -48.4227
  67-  1s -33095.6030  2s  -5133.9120  2p  -4613.5646  3s  -1041.4130  3p   -871.6049
       3d   -617.5232  4s   -181.2883  4p   -127.5085  4d    -48.4415
  68-  1s -33095.5768  2s  -5133.8878  2p  -4613.5402  3s  -1041.3900  3p   -871.5820
       3d   -617.5003  4s   -181.2665  4p   -127.4868  4d    -48.4209
  69-  1s -33095.6340  2s  -5133.9439  2p  -4613.5964  3s  -1041.4454  3p   -871.6374
       3d   -617.5557  4s   -181.3211  4p   -127.5413  4d    -48.4746
  70-  1s -33095.5768  2s  -5133.8878  2p  -4613.5402  3s  -1041.3900  3p   -871.5820
       3d   -617.5003  4s   -181.2665  4p   -127.4868  4d    -48.4209
  71-  1s -33095.5831  2s  -5133.8935  2p  -4613.5461  3s  -1041.3946  3p   -871.5866
       3d   -617.5050  4s   -181.2691  4p   -127.4892  4d    -48.4227
  72-  1s -33095.7208  2s  -5134.0320  2p  -4613.6844  3s  -1041.5343  3p   -871.7263
       3d   -617.6446  4s   -181.4109  4p   -127.6312  4d    -48.5656
  73-  1s -33095.6340  2s  -5133.9439  2p  -4613.5964  3s  -1041.4454  3p   -871.6374
       3d   -617.5557  4s   -181.3211  4p   -127.5413  4d    -48.4746
  74-  1s -33095.6030  2s  -5133.9120  2p  -4613.5646  3s  -1041.4130  3p   -871.6049
       3d   -617.5232  4s   -181.2883  4p   -127.5085  4d    -48.4415
  75-  1s -33095.6340  2s  -5133.9439  2p  -4613.5964  3s  -1041.4454  3p   -871.6374
       3d   -617.5557  4s   -181.3211  4p   -127.5413  4d    -48.4746
  76-  1s -33095.5342  2s  -5133.8445  2p  -4613.4970  3s  -1041.3457  3p   -871.5377
       3d   -617.4561  4s   -181.2206  4p   -127.4406  4d    -48.3739
  77-  1s -33095.5492  2s  -5133.8597  2p  -4613.5122  3s  -1041.3626  3p   -871.5546
       3d   -617.4728  4s   -181.2410  4p   -127.4615  4d    -48.3955
  78-  1s -33095.7208  2s  -5134.0320  2p  -4613.6844  3s  -1041.5343  3p   -871.7263
       3d   -617.6446  4s   -181.4109  4p   -127.6312  4d    -48.5656
  79-  1s -33095.5342  2s  -5133.8445  2p  -4613.4970  3s  -1041.3457  3p   -871.5377
       3d   -617.4561  4s   -181.2206  4p   -127.4406  4d    -48.3739
  80-  1s -33095.5706  2s  -5133.8826  2p  -4613.5349  3s  -1041.3857  3p   -871.5777
       3d   -617.4959  4s   -181.2634  4p   -127.4839  4d    -48.4188
```

The ground state in LAK, on a 2×2×2 mesh, where the highest filled level is at 2.3763 and the lowest empty one at 4.2736 eV. Its core levels, by atom, are:

```
       N       E                     dE             d eps       ncg     rms          rms(c)
DAV:  10     0.263462162195E+04    0.24368E-05   -0.72677E-06  3270   0.596E-03
   1 F= 0.26346216E+04 E0= 0.26346216E+04  d E =-.183437E-18

the core state eigenenergies are
   1-  1s -31763.7826  2s  -4902.7927  2p  -4409.5004  3s   -985.3637  3p   -823.5992
       3d   -579.6321  4s   -169.7701  4p   -118.9551  4d    -43.8618
   2-  1s -31763.7826  2s  -4902.7927  2p  -4409.5004  3s   -985.3637  3p   -823.5992
       3d   -579.6321  4s   -169.7701  4p   -118.9551  4d    -43.8618
   3-  1s -31763.7861  2s  -4902.7949  2p  -4409.5028  3s   -985.3645  3p   -823.6000
       3d   -579.6330  4s   -169.7682  4p   -118.9528  4d    -43.8585
   4-  1s -31763.7218  2s  -4902.7351  2p  -4409.4423  3s   -985.3107  3p   -823.5462
       3d   -579.5788  4s   -169.7243  4p   -118.9094  4d    -43.8183
   5-  1s -31763.7826  2s  -4902.7927  2p  -4409.5004  3s   -985.3637  3p   -823.5992
       3d   -579.6321  4s   -169.7701  4p   -118.9551  4d    -43.8618
   6-  1s -31763.7218  2s  -4902.7351  2p  -4409.4423  3s   -985.3107  3p   -823.5462
       3d   -579.5788  4s   -169.7243  4p   -118.9094  4d    -43.8183
   7-  1s -31763.7861  2s  -4902.7949  2p  -4409.5028  3s   -985.3645  3p   -823.6000
       3d   -579.6330  4s   -169.7682  4p   -118.9528  4d    -43.8585
   8-  1s -31763.7218  2s  -4902.7351  2p  -4409.4423  3s   -985.3107  3p   -823.5462
       3d   -579.5788  4s   -169.7243  4p   -118.9094  4d    -43.8183
   9-  1s -31763.7826  2s  -4902.7927  2p  -4409.5004  3s   -985.3637  3p   -823.5992
       3d   -579.6321  4s   -169.7701  4p   -118.9551  4d    -43.8618
  10-  1s -31763.7826  2s  -4902.7927  2p  -4409.5004  3s   -985.3637  3p   -823.5992
       3d   -579.6321  4s   -169.7701  4p   -118.9551  4d    -43.8618
  11-  1s -31763.7826  2s  -4902.7927  2p  -4409.5004  3s   -985.3637  3p   -823.5992
       3d   -579.6321  4s   -169.7701  4p   -118.9551  4d    -43.8618
  12-  1s -31763.7218  2s  -4902.7351  2p  -4409.4423  3s   -985.3107  3p   -823.5462
       3d   -579.5788  4s   -169.7243  4p   -118.9094  4d    -43.8183
  13-  1s -31763.7826  2s  -4902.7927  2p  -4409.5004  3s   -985.3637  3p   -823.5992
       3d   -579.6321  4s   -169.7701  4p   -118.9551  4d    -43.8618
  14-  1s -31763.7861  2s  -4902.7949  2p  -4409.5028  3s   -985.3645  3p   -823.6000
       3d   -579.6330  4s   -169.7682  4p   -118.9528  4d    -43.8585
  15-  1s -31763.7826  2s  -4902.7927  2p  -4409.5004  3s   -985.3637  3p   -823.5992
       3d   -579.6321  4s   -169.7701  4p   -118.9551  4d    -43.8618
  16-  1s -31763.7861  2s  -4902.7949  2p  -4409.5028  3s   -985.3645  3p   -823.6000
       3d   -579.6330  4s   -169.7682  4p   -118.9528  4d    -43.8585
  17-  1s -33119.8152  2s  -5147.4928  2p  -4628.3251  3s  -1046.7485  3p   -877.1119
       3d   -623.7225  4s   -183.8943  4p   -130.0171  4d    -50.4628
  18-  1s -33119.7502  2s  -5147.4312  2p  -4628.2632  3s  -1046.6905  3p   -877.0539
       3d   -623.6642  4s   -183.8419  4p   -129.9655  4d    -50.4146
  19-  1s -33119.8152  2s  -5147.4928  2p  -4628.3251  3s  -1046.7485  3p   -877.1119
       3d   -623.7225  4s   -183.8943  4p   -130.0171  4d    -50.4628
  20-  1s -33119.8521  2s  -5147.5302  2p  -4628.3625  3s  -1046.7859  3p   -877.1494
       3d   -623.7600  4s   -183.9313  4p   -130.0539  4d    -50.4998
  21-  1s -33119.7541  2s  -5147.4347  2p  -4628.2668  3s  -1046.6930  3p   -877.0565
       3d   -623.6669  4s   -183.8430  4p   -129.9664  4d    -50.4154
  22-  1s -33119.8152  2s  -5147.4928  2p  -4628.3251  3s  -1046.7485  3p   -877.1119
       3d   -623.7225  4s   -183.8943  4p   -130.0171  4d    -50.4628
  23-  1s -33119.7838  2s  -5147.4622  2p  -4628.2944  3s  -1046.7189  3p   -877.0824
       3d   -623.6928  4s   -183.8663  4p   -129.9892  4d    -50.4355
  24-  1s -33119.8521  2s  -5147.5302  2p  -4628.3625  3s  -1046.7859  3p   -877.1494
       3d   -623.7600  4s   -183.9313  4p   -130.0539  4d    -50.4998
  25-  1s -33119.7590  2s  -5147.4373  2p  -4628.2696  3s  -1046.6926  3p   -877.0560
       3d   -623.6667  4s   -183.8369  4p   -129.9595  4d    -50.4055
  26-  1s -33119.7684  2s  -5147.4472  2p  -4628.2794  3s  -1046.7045  3p   -877.0680
       3d   -623.6784  4s   -183.8528  4p   -129.9758  4d    -50.4224
  27-  1s -33119.8360  2s  -5147.5190  2p  -4628.3507  3s  -1046.7810  3p   -877.1445
       3d   -623.7546  4s   -183.9373  4p   -130.0614  4d    -50.5132
  28-  1s -33119.7502  2s  -5147.4312  2p  -4628.2632  3s  -1046.6905  3p   -877.0539
       3d   -623.6642  4s   -183.8419  4p   -129.9655  4d    -50.4146
  29-  1s -33119.8521  2s  -5147.5302  2p  -4628.3625  3s  -1046.7859  3p   -877.1494
       3d   -623.7600  4s   -183.9313  4p   -130.0539  4d    -50.4998
  30-  1s -33119.7590  2s  -5147.4373  2p  -4628.2696  3s  -1046.6926  3p   -877.0560
       3d   -623.6667  4s   -183.8369  4p   -129.9595  4d    -50.4055
  31-  1s -33119.7502  2s  -5147.4312  2p  -4628.2632  3s  -1046.6905  3p   -877.0539
       3d   -623.6642  4s   -183.8419  4p   -129.9655  4d    -50.4146
  32-  1s -33119.8521  2s  -5147.5302  2p  -4628.3625  3s  -1046.7859  3p   -877.1494
       3d   -623.7600  4s   -183.9313  4p   -130.0539  4d    -50.4998
  33-  1s -33119.7590  2s  -5147.4373  2p  -4628.2696  3s  -1046.6926  3p   -877.0560
       3d   -623.6667  4s   -183.8369  4p   -129.9595  4d    -50.4055
  34-  1s -33119.7838  2s  -5147.4622  2p  -4628.2944  3s  -1046.7189  3p   -877.0824
       3d   -623.6928  4s   -183.8663  4p   -129.9892  4d    -50.4355
  35-  1s -33119.7838  2s  -5147.4622  2p  -4628.2944  3s  -1046.7189  3p   -877.0824
       3d   -623.6928  4s   -183.8663  4p   -129.9892  4d    -50.4355
  36-  1s -33119.7541  2s  -5147.4347  2p  -4628.2668  3s  -1046.6930  3p   -877.0565
       3d   -623.6669  4s   -183.8430  4p   -129.9664  4d    -50.4154
  37-  1s -33119.8152  2s  -5147.4928  2p  -4628.3251  3s  -1046.7485  3p   -877.1119
       3d   -623.7225  4s   -183.8943  4p   -130.0171  4d    -50.4628
  38-  1s -33119.8566  2s  -5147.5350  2p  -4628.3672  3s  -1046.7913  3p   -877.1548
       3d   -623.7653  4s   -183.9379  4p   -130.0607  4d    -50.5070
  39-  1s -33119.7541  2s  -5147.4347  2p  -4628.2668  3s  -1046.6930  3p   -877.0565
       3d   -623.6669  4s   -183.8430  4p   -129.9664  4d    -50.4154
  40-  1s -33119.7502  2s  -5147.4312  2p  -4628.2632  3s  -1046.6905  3p   -877.0539
       3d   -623.6642  4s   -183.8419  4p   -129.9655  4d    -50.4146
  41-  1s -33119.6808  2s  -5147.3644  2p  -4628.1961  3s  -1046.6267  3p   -876.9901
       3d   -623.6002  4s   -183.7833  4p   -129.9074  4d    -50.3595
  42-  1s -33119.7541  2s  -5147.4347  2p  -4628.2668  3s  -1046.6930  3p   -877.0565
       3d   -623.6669  4s   -183.8430  4p   -129.9664  4d    -50.4154
  43-  1s -33119.6808  2s  -5147.3644  2p  -4628.1961  3s  -1046.6267  3p   -876.9901
       3d   -623.6002  4s   -183.7833  4p   -129.9074  4d    -50.3595
  44-  1s -33119.7502  2s  -5147.4312  2p  -4628.2632  3s  -1046.6905  3p   -877.0539
       3d   -623.6642  4s   -183.8419  4p   -129.9655  4d    -50.4146
  45-  1s -33119.8360  2s  -5147.5190  2p  -4628.3507  3s  -1046.7810  3p   -877.1445
       3d   -623.7546  4s   -183.9373  4p   -130.0614  4d    -50.5132
  46-  1s -33119.7684  2s  -5147.4472  2p  -4628.2794  3s  -1046.7045  3p   -877.0680
       3d   -623.6784  4s   -183.8528  4p   -129.9758  4d    -50.4224
  47-  1s -33119.7502  2s  -5147.4312  2p  -4628.2632  3s  -1046.6905  3p   -877.0539
       3d   -623.6642  4s   -183.8419  4p   -129.9655  4d    -50.4146
  48-  1s -33119.7590  2s  -5147.4373  2p  -4628.2696  3s  -1046.6926  3p   -877.0560
       3d   -623.6667  4s   -183.8369  4p   -129.9595  4d    -50.4055
  49-  1s -33119.6808  2s  -5147.3644  2p  -4628.1961  3s  -1046.6267  3p   -876.9901
       3d   -623.6002  4s   -183.7833  4p   -129.9074  4d    -50.3595
  50-  1s -33119.7684  2s  -5147.4472  2p  -4628.2794  3s  -1046.7045  3p   -877.0680
       3d   -623.6784  4s   -183.8528  4p   -129.9758  4d    -50.4224
  51-  1s -33119.8566  2s  -5147.5350  2p  -4628.3672  3s  -1046.7913  3p   -877.1548
       3d   -623.7653  4s   -183.9379  4p   -130.0607  4d    -50.5070
  52-  1s -33119.8566  2s  -5147.5350  2p  -4628.3672  3s  -1046.7913  3p   -877.1548
       3d   -623.7653  4s   -183.9379  4p   -130.0607  4d    -50.5070
  53-  1s -33119.8521  2s  -5147.5302  2p  -4628.3625  3s  -1046.7859  3p   -877.1494
       3d   -623.7600  4s   -183.9313  4p   -130.0539  4d    -50.4998
  54-  1s -33119.7684  2s  -5147.4472  2p  -4628.2794  3s  -1046.7045  3p   -877.0680
       3d   -623.6784  4s   -183.8528  4p   -129.9758  4d    -50.4224
  55-  1s -33119.7838  2s  -5147.4622  2p  -4628.2944  3s  -1046.7189  3p   -877.0824
       3d   -623.6928  4s   -183.8663  4p   -129.9892  4d    -50.4355
  56-  1s -33119.8566  2s  -5147.5350  2p  -4628.3672  3s  -1046.7913  3p   -877.1548
       3d   -623.7653  4s   -183.9379  4p   -130.0607  4d    -50.5070
  57-  1s -33119.7838  2s  -5147.4622  2p  -4628.2944  3s  -1046.7189  3p   -877.0824
       3d   -623.6928  4s   -183.8663  4p   -129.9892  4d    -50.4355
  58-  1s -33119.7590  2s  -5147.4373  2p  -4628.2696  3s  -1046.6926  3p   -877.0560
       3d   -623.6667  4s   -183.8369  4p   -129.9595  4d    -50.4055
  59-  1s -33119.7838  2s  -5147.4622  2p  -4628.2944  3s  -1046.7189  3p   -877.0824
       3d   -623.6928  4s   -183.8663  4p   -129.9892  4d    -50.4355
  60-  1s -33119.8152  2s  -5147.4928  2p  -4628.3251  3s  -1046.7485  3p   -877.1119
       3d   -623.7225  4s   -183.8943  4p   -130.0171  4d    -50.4628
  61-  1s -33119.7541  2s  -5147.4347  2p  -4628.2668  3s  -1046.6930  3p   -877.0565
       3d   -623.6669  4s   -183.8430  4p   -129.9664  4d    -50.4154
  62-  1s -33119.7541  2s  -5147.4347  2p  -4628.2668  3s  -1046.6930  3p   -877.0565
       3d   -623.6669  4s   -183.8430  4p   -129.9664  4d    -50.4154
  63-  1s -33119.7590  2s  -5147.4373  2p  -4628.2696  3s  -1046.6926  3p   -877.0560
       3d   -623.6667  4s   -183.8369  4p   -129.9595  4d    -50.4055
  64-  1s -33119.8152  2s  -5147.4928  2p  -4628.3251  3s  -1046.7485  3p   -877.1119
       3d   -623.7225  4s   -183.8943  4p   -130.0171  4d    -50.4628
  65-  1s -33119.7838  2s  -5147.4622  2p  -4628.2944  3s  -1046.7189  3p   -877.0824
       3d   -623.6928  4s   -183.8663  4p   -129.9892  4d    -50.4355
  66-  1s -33119.7541  2s  -5147.4347  2p  -4628.2668  3s  -1046.6930  3p   -877.0565
       3d   -623.6669  4s   -183.8430  4p   -129.9664  4d    -50.4154
  67-  1s -33119.8152  2s  -5147.4928  2p  -4628.3251  3s  -1046.7485  3p   -877.1119
       3d   -623.7225  4s   -183.8943  4p   -130.0171  4d    -50.4628
  68-  1s -33119.7502  2s  -5147.4312  2p  -4628.2632  3s  -1046.6905  3p   -877.0539
       3d   -623.6642  4s   -183.8419  4p   -129.9655  4d    -50.4146
  69-  1s -33119.8521  2s  -5147.5302  2p  -4628.3625  3s  -1046.7859  3p   -877.1494
       3d   -623.7600  4s   -183.9313  4p   -130.0539  4d    -50.4998
  70-  1s -33119.7502  2s  -5147.4312  2p  -4628.2632  3s  -1046.6905  3p   -877.0539
       3d   -623.6642  4s   -183.8419  4p   -129.9655  4d    -50.4146
  71-  1s -33119.7541  2s  -5147.4347  2p  -4628.2668  3s  -1046.6930  3p   -877.0565
       3d   -623.6669  4s   -183.8430  4p   -129.9664  4d    -50.4154
  72-  1s -33119.8360  2s  -5147.5190  2p  -4628.3507  3s  -1046.7810  3p   -877.1445
       3d   -623.7546  4s   -183.9373  4p   -130.0614  4d    -50.5132
  73-  1s -33119.8521  2s  -5147.5302  2p  -4628.3625  3s  -1046.7859  3p   -877.1494
       3d   -623.7600  4s   -183.9313  4p   -130.0539  4d    -50.4998
  74-  1s -33119.8152  2s  -5147.4928  2p  -4628.3251  3s  -1046.7485  3p   -877.1119
       3d   -623.7225  4s   -183.8943  4p   -130.0171  4d    -50.4628
  75-  1s -33119.8521  2s  -5147.5302  2p  -4628.3625  3s  -1046.7859  3p   -877.1494
       3d   -623.7600  4s   -183.9313  4p   -130.0539  4d    -50.4998
  76-  1s -33119.7590  2s  -5147.4373  2p  -4628.2696  3s  -1046.6926  3p   -877.0560
       3d   -623.6667  4s   -183.8369  4p   -129.9595  4d    -50.4055
  77-  1s -33119.7838  2s  -5147.4622  2p  -4628.2944  3s  -1046.7189  3p   -877.0824
       3d   -623.6928  4s   -183.8663  4p   -129.9892  4d    -50.4355
  78-  1s -33119.8360  2s  -5147.5190  2p  -4628.3507  3s  -1046.7810  3p   -877.1445
       3d   -623.7546  4s   -183.9373  4p   -130.0614  4d    -50.5132
  79-  1s -33119.7590  2s  -5147.4373  2p  -4628.2696  3s  -1046.6926  3p   -877.0560
       3d   -623.6667  4s   -183.8369  4p   -129.9595  4d    -50.4055
  80-  1s -33119.6808  2s  -5147.3644  2p  -4628.1961  3s  -1046.6267  3p   -876.9901
       3d   -623.6002  4s   -183.7833  4p   -129.9074  4d    -50.3595
```

A level's depth is the highest filled level less its own energy:

| Site | Shell | Depth in r²SCAN (eV) | Depth in LAK (eV) |
| --- | --- | --- | --- |
| Te1 | 3d | 575.996 | 582.008 |
| Te2 | 3d | 575.991 | 582.009 |
| Te3 | 3d | 575.929 | 581.955 |
| I1 | 3d | 619.650 | 626.099 |
| I2 | 3d | 619.627 | 626.041 |
| I3 | 3d | 619.682 | 626.136 |
| I4 | 3d | 619.631 | 626.043 |
| I5 | 3d | 619.599 | 626.069 |
| I6 | 3d | 619.582 | 626.043 |
| I7 | 3d | 619.600 | 626.055 |
| I8 | 3d | 619.771 | 626.131 |
| I9 | 3d | 619.676 | 626.142 |
| I10 | 3d | 619.622 | 625.976 |

Its holes are made in a supercell of 80 atoms, in which a hole's images lie at least 13.7 Å away. The electron leaves the cell, whose charge a uniform background cancels.

The run for its permittivity gave no value, so the images aren't corrected for, and only its lines' spacings can be set against another crystal's.

A hole in Te2's 3d shell, on a 2×2×2 mesh. The settings with the hole are below, and then the last cycles without it and with it.

```
ENCUT = 450
LREAL = Auto
NBANDS = 284
ISMEAR = 0
SIGMA = 0.03
METAGGA = R2SCAN
ICORELEVEL = 2
CLNT = 1
CLN = 3
CLL = 2
CLZ = 1
NELECT = 544.0

       N       E                     dE             d eps       ncg     rms          rms(c)
DAV:   4    -0.198928142682E+04   -0.70289E-06   -0.63844E-06  2535   0.428E-03    0.155E-02
DAV:   5    -0.198928142715E+04   -0.33247E-06   -0.34518E-06  2640   0.284E-03
   1 F= -.19892814E+04 E0= -.19892814E+04  d E =-.343190E-14
the core state eigenenergies are
   1-  1s -31740.4595  2s  -4889.7677  2p  -4395.3997  3s   -980.3712  3p   -818.4720
       3d   -573.8616  4s   -167.4578  4p   -116.7339  4d    -42.1271

       N       E                     dE             d eps       ncg     rms          rms(c)
DAV:  19    -0.195468304778E+04    0.11032E-03   -0.13286E-04  2640   0.270E-02    0.168E-01
DAV:  20    -0.195468303669E+04    0.11082E-04   -0.10273E-04  2520   0.159E-02
   1 F= -.19546830E+04 E0= -.19546830E+04  d E =-.102533E-11
```

VASP's list of core levels for the supercell without the hole has it at -573.8616 eV. So the hole adds (-1954.683) − (-1989.281) + (-573.862) + 0.000 = -539.263 eV to the level's depth.

A hole in I4's 3d shell, on a 2×2×2 mesh. The settings with the hole are below, and then the last cycles without it and with it.

```
ENCUT = 450
LREAL = Auto
NBANDS = 284
ISMEAR = 0
SIGMA = 0.03
METAGGA = R2SCAN
ICORELEVEL = 2
CLNT = 2
CLN = 3
CLL = 2
CLZ = 1
NELECT = 544.0

       N       E                     dE             d eps       ncg     rms          rms(c)
DAV:   4    -0.198926709560E+04   -0.67494E-06   -0.81260E-06  2535   0.448E-03    0.183E-02
DAV:   5    -0.198926709583E+04   -0.22780E-06   -0.44960E-06  2640   0.280E-03
   1 F= -.19892671E+04 E0= -.19892671E+04  d E =-.430232E-14
the core state eigenenergies are
  17-  1s -33095.5777  2s  -5133.8884  2p  -4613.5409  3s  -1041.3898  3p   -871.5818
       3d   -617.5002  4s   -181.2650  4p   -127.4851  4d    -48.4188

       N       E                     dE             d eps       ncg     rms          rms(c)
DAV:  20    -0.197354732820E+04   -0.40353E-03   -0.35157E-03  5085   0.710E-02    0.373E-01
DAV:  21    -0.197354735774E+04   -0.29538E-04   -0.43083E-04  3645   0.273E-02
   1 F= -.19735474E+04 E0= -.19735474E+04  d E =-.442167E-11
```

VASP's list of core levels for the supercell without the hole has it at -617.5002 eV. So the hole adds (-1973.547) − (-1989.267) + (-617.500) + 0.000 = -601.780 eV to the level's depth.

A hole in I6's 3d shell, on a 2×2×2 mesh. The settings with the hole are below, and then the last cycles without it and with it.

```
ENCUT = 450
LREAL = Auto
NBANDS = 284
ISMEAR = 0
SIGMA = 0.03
METAGGA = R2SCAN
ICORELEVEL = 2
CLNT = 2
CLN = 3
CLL = 2
CLZ = 1
NELECT = 544.0

       N       E                     dE             d eps       ncg     rms          rms(c)
DAV:  37    -0.198926825373E+04    0.95767E-04   -0.12282E-03  5850   0.430E-02    0.509E-01
DAV:  38    -0.198926831115E+04   -0.57419E-04   -0.64898E-04  4740   0.320E-02
   1 F= -.19892683E+04 E0= -.19892683E+04  d E =-.252030E-14
the core state eigenenergies are
  17-  1s -33095.5411  2s  -5133.8505  2p  -4613.5031  3s  -1041.3506  3p   -871.5426
       3d   -617.4611  4s   -181.2235  4p   -127.4433  4d    -48.3761

       N       E                     dE             d eps       ncg     rms          rms(c)
DAV:  15    -0.197347338615E+04    0.28987E-03   -0.82595E-04  4980   0.546E-02    0.387E-01
DAV:  16    -0.197347345535E+04   -0.69203E-04   -0.50624E-04  4110   0.366E-02
   1 F= -.19734735E+04 E0= -.19734735E+04  d E =-.170976E-11
```

VASP's list of core levels for the supercell without the hole has it at -617.4611 eV. So the hole adds (-1973.473) − (-1989.268) + (-617.461) + 0.000 = -601.666 eV to the level's depth.

A hole in I8's 3d shell, on a 2×2×2 mesh. The settings with the hole are below, and then the last cycles without it and with it.

```
ENCUT = 450
LREAL = Auto
NBANDS = 284
ISMEAR = 0
SIGMA = 0.03
METAGGA = R2SCAN
ICORELEVEL = 2
CLNT = 2
CLN = 3
CLL = 2
CLZ = 1
NELECT = 544.0

       N       E                     dE             d eps       ncg     rms          rms(c)
DAV:  37    -0.198926818607E+04   -0.16371E-03   -0.19712E-03  5520   0.520E-02    0.298E-01
DAV:  38    -0.198926825750E+04   -0.71427E-04   -0.42761E-04  3615   0.279E-02
   1 F= -.19892683E+04 E0= -.19892683E+04  d E =-.170030E-14
the core state eigenenergies are
  17-  1s -33095.6937  2s  -5134.0069  2p  -4613.6591  3s  -1041.5121  3p   -871.7040
       3d   -617.6221  4s   -181.3936  4p   -127.6145  4d    -48.5503

       N       E                     dE             d eps       ncg     rms          rms(c)
DAV:  15    -0.197345370451E+04   -0.32348E-05   -0.21039E-03  5520   0.700E-02    0.317E-01
DAV:  16    -0.197345373376E+04   -0.29249E-04   -0.28244E-04  4050   0.260E-02
   1 F= -.19734537E+04 E0= -.19734537E+04  d E =-.238771E-11
```

VASP's list of core levels for the supercell without the hole has it at -617.6221 eV. So the hole adds (-1973.454) − (-1989.268) + (-617.622) + 0.000 = -601.808 eV to the level's depth.

| Site | Depth (eV) | Hole taken from | What it adds (eV) | Sum (eV) |
| --- | --- | --- | --- | --- |
| Te1 | 575.996 | Te2 | -539.263 | 36.733 |
| Te2 | 575.991 | Te2 | -539.263 | 36.728 |
| Te3 | 575.929 | Te2 | -539.263 | 36.666 |
| I1 | 619.650 | I6 | -601.666 | 17.983 |
| I2 | 619.627 | I4 | -601.780 | 17.846 |
| I3 | 619.682 | I6 | -601.666 | 18.016 |
| I4 | 619.631 | I4 | -601.780 | 17.851 |
| I5 | 619.599 | I6 | -601.666 | 17.933 |
| I6 | 619.582 | I6 | -601.666 | 17.916 |
| I7 | 619.600 | I6 | -601.666 | 17.933 |
| I8 | 619.771 | I8 | -601.808 | 17.963 |
| I9 | 619.676 | I6 | -601.666 | 18.010 |
| I10 | 619.622 | I8 | -601.808 | 17.815 |

### Shifts

The mean of Mg's sums in MgI2, weighted by atoms, is 10.279 eV. So Mg1's line lies at 10.411 − (10.279) = +0.13 eV from it. The column without the hole is the same difference of the depths alone, and the error bar is how much that changes in LAK.

| Element | Reference | Mean of its sums (eV) |
| --- | --- | --- |
| Mg | MgI2 | 10.279 |
| Te | S1 itself, for want of another | 36.972 |
| I | MgI2 | 18.467 |

| Line | Phase | Site | Atoms | Reference | Shift (eV) | That shell's level, without the hole (eV) | Own hole |
| --- | --- | --- | --- | --- | --- | --- | --- |
| Mg 2p | S1 | Mg1 | 2 | MgI2 | +0.13 ± 0.06 | +0.24 | no |
| Mg 2p | S1 | Mg2 | 2 | MgI2 | +0.15 ± 0.06 | +0.25 | yes |
| Mg 2p | S1 | Mg3 | 1 | MgI2 | +0.14 ± 0.06 | +0.24 | no |
| Mg 2p | S1 | Mg4 | 1 | MgI2 | -0.15 ± 0.08 | +0.04 | yes |
| Te 3d | S1 | Te1 | 2 | none | no reference |  | yes |
| I 3d | S1 | I1 | 2 | MgI2 | +0.11 ± 0.06 | +0.22 | no |
| I 3d | S1 | I2 | 2 | MgI2 | +0.15 ± 0.06 | +0.25 | no |
| I 3d | S1 | I3 | 2 | MgI2 | -0.23 ± 0.06 | +0.47 | no |
| I 3d | S1 | I4 | 2 | MgI2 | -0.23 ± 0.06 | +0.47 | yes |
| I 3d | S1 | I5 | 2 | MgI2 | -0.41 ± 0.05 | +0.24 | no |
| I 3d | S1 | I6 | 2 | MgI2 | -0.25 ± <0.01 | +0.44 | yes |
| I 3d | S1 | I7 | 2 | MgI2 | -0.41 ± 0.05 | +0.24 | yes |
| I 3d | S1 | I8 | 2 | MgI2 | +0.13 ± 0.06 | +0.24 | no |
| I 3d | S1 | I9 | 2 | MgI2 | +0.14 ± 0.06 | +0.25 | no |
| I 3d | S1 | I10 | 2 | MgI2 | +0.11 ± 0.06 | +0.21 | yes |

The spacing of two elements' lines needs no valence top, and no correction for images while both holes stay compact, so its change from a competing phase is the surer mark. Its error bar is how much the same change, taken from the depths alone, differs in LAK.

| Lines | Phase | Competing phase | Difference of the mean sums (eV) | The same in the competing phase (eV) | Change (eV) |
| --- | --- | --- | --- | --- | --- |
| I 3d − Mg 2p | S1 | MgI2 | 8.007 | 8.188 | -0.18 ± 0.01 |
| I 3d − Te 3d | S1 | TeI4 | -18.594 | -18.789 | +0.20 ± 0.02 |

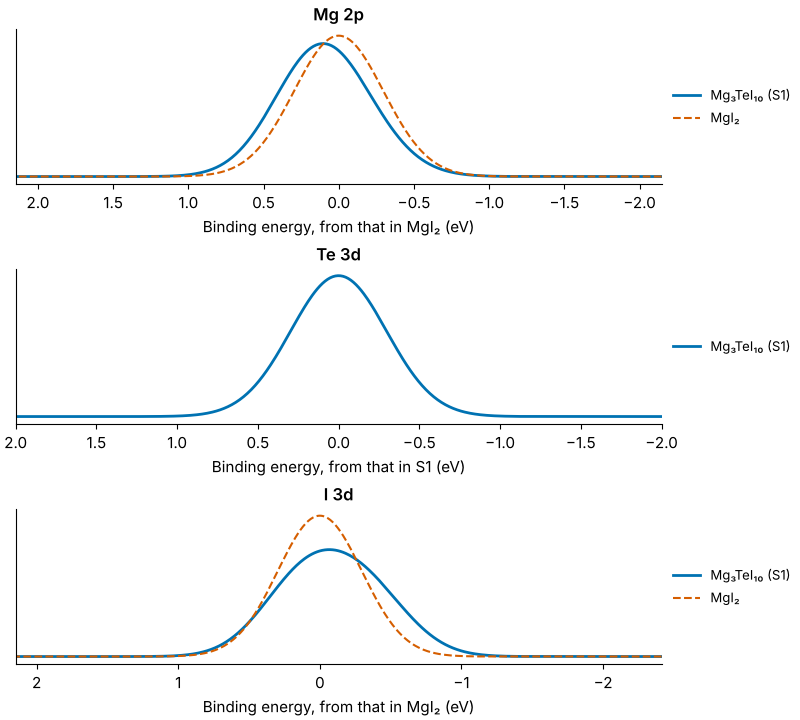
The core-level photoemission lines of Mg3TeI10 (S1) and of its competing phases, with a core hole, in r²SCAN. Each crystal's energies are counted from its own valence top, or Fermi level if it has no gap, so unless both are metals, an offset between two crystals' lines includes the difference between those zeros. Each panel's zero is the mean line of the phase that its axis names. No competing phase is drawn for Te. Lines are drawn 0.7 eV wide, without spin–orbit partners or satellites.

Each is the whole time from the start to the converged result. Like runs can differ several times over from one machine to another.

```
```

## X-ray absorption at the K edges of Mg3TeI10, polymorph S1

At a K edge an X-ray lifts a 1s electron into the empty states that have p character at the same atom. The edge's place follows the atom's charge, and its shape the neighbours' arrangement, so it is a fingerprint of the site that needs no long-range order. An electron-loss spectrum at small angles has the same shape.

The hole pulls those states down, so it is put in. For each absorbing site a supercell is converged in r²SCAN at a cutoff of 450 eV, with the atoms held and one electron taken from that atom's 1s shell. With that density held, many more bands are found on a mesh at least as fine, and VASP sums the dipole transitions into the imaginary permittivity ε₂. It prints that multiplied by the factor CH_AMPLIFICATION, and the cross-section is σ = ωε₂V/c, with V the supercell's volume.

A transition's energy is the cost of making the hole, plus the empty level's own energy, which in a metal is counted from the Fermi level. That holds a constant of the absorber's PAW file, so only differences between crystals have meaning. The absorbing atom can have a fuller PAW file than the others, with its hole or without, so one supercell's energy and count of electrons can differ from one absorbing element to the next. The holes are made on sites that are picked to differ in the ground state's core levels and in neighbours, and each stands for the sites that are most like it in both. Quadrupole transitions, spin–orbit coupling, vibrations, multiplets and the hole's lifetime are left out.

Polymorph S1 has the space group P-1 and 28 atoms in its cell.

For reference, MgI2 and TeI4 are relaxed in the same way and put through the same calculation. They made up the lowest mixture of competing phases at 0 K in the learned potential of the structure search. DFT may favour another mixture, so a sample that split could hold other phases, with other spectra.

### Mg3TeI10, polymorph S1

Within 0.02 Å its space group is P-1, and its cell of 28 atoms has these vectors in Å, which fix x, y and z: a₁ = (7.2246, -0.0003, -0.0144); a₂ = (-3.6127, 10.4397, -0.0060); a₃ = (-2.4124, -4.1951, 13.8016). Each atom's number in VASP's tables for this cell (a supercell has its own), its site and its fractional coordinates are:

(This output is printed above, under “Field gradients at the nuclei of Mg3TeI10, polymorph S1”.)

(This table is printed above, under “NMR shieldings of Mg3TeI10, polymorph S1”.)

Its holes are made in a supercell of 56 atoms, in which a hole's images lie at least 11.0 Å away. The electron leaves the cell, whose charge a uniform background cancels.

With this electronic permittivity, from r²SCAN for independent particles, the images' energy is 0.262 eV.

(This output is printed above, under “Core-level photoemission of Mg3TeI10, polymorph S1”.)

A hole in Mg2's 1s shell, on a 2×2×2 mesh. The settings with the hole are below, and then the last cycles without it and with it.

```
ENCUT = 450
LREAL = Auto
NBANDS = 177
ISMEAR = 0
SIGMA = 0.03
NELECT = 336.0
METAGGA = R2SCAN
ICORELEVEL = 2
CLNT = 1
CLN = 1
CLL = 0
CLZ = 1

       N       E                     dE             d eps       ncg     rms          rms(c)
DAV:   4    -0.119431877851E+04    0.18070E-05   -0.42206E-06  1500   0.106E-02    0.204E-02
DAV:   5    -0.119431877829E+04    0.22007E-06   -0.55408E-06  1440   0.669E-03
   1 F= -.11943188E+04 E0= -.11943188E+04  d E =-.289999E-11
the core state eigenenergies are
   1-  1s  -1274.8763

       N       E                     dE             d eps       ncg     rms          rms(c)
DAV:   4    -0.152651266949E+04    0.12896E-04   -0.32140E-05  1800   0.170E-02    0.186E-02
DAV:   5    -0.152651267136E+04   -0.18640E-05   -0.17264E-05  1680   0.866E-03
   1 F= -.15265127E+04 E0= -.15265127E+04  d E =-.336822E-40
```

The transitions use 1380 bands on a 3×2×2 mesh, and are amplified 60000 times. These are VASP's rows round the strongest, with the energy in eV on its own scale and ε₂ along xx, yy and zz, cut of the off-diagonal columns, which aren't used:

```
   1279.114190285234      0.370671888209      0.168769383687      0.133413602666
   1279.146754113711      0.842029774663      0.181538974300      0.441191687716
   1279.179317942189      1.393408160133      0.315942152243      0.741590656613
   1279.211881770666      1.138490245053      0.377952667241      0.706834275759
   1279.244445599144      0.637511820678      0.566766598627      0.658043748957
   1279.277009427621      0.542897629255      1.204500955452      0.898213043641
   1279.309573256099      0.458688904805      1.584959919441      1.314281747409
   1279.342137084576      0.281911455907      1.116124593102      1.910913908220
   1279.374700913054      0.182833539554      0.534560674122      2.606950336504
   1279.407264741531      0.133228628650      0.255842379893      2.655391662133
   1279.439828570008      0.131202188978      0.185707135743      2.076227289395
   1279.472392398486      0.191971501993      0.265084115315      1.768263697839
   1279.504956226963      0.253081577264      0.327058523754      1.402843082997
```

In the strongest row the mean of xx, yy and zz is 1.12, so before any further broadening σ = 1279.3 eV × (1.12/60000) × 2080 Å³/(ħc = 1973.3 eV Å) = 2.52 Mb, as 1 Å² is 100 Mb. The table's scale differs from the bands' by a constant, and on theirs that row is at 6.67 eV.

With the PAW file's arbitrary constant, the hole changes the energy by (-1526.513) − (-1194.319) = -332.194 eV, and the lowest empty level is at 3.941 eV. So on the scale with that constant, which isn't the photon's energy, the transitions begin at -328.253 eV. This site stands for Mg1, Mg2, Mg3.

A hole in Mg4's 1s shell, on a 2×2×2 mesh. The settings with the hole are below, and then the last cycles without it and with it.

```
ENCUT = 450
LREAL = Auto
NBANDS = 177
ISMEAR = 0
SIGMA = 0.03
NELECT = 336.0
METAGGA = R2SCAN
ICORELEVEL = 2
CLNT = 1
CLN = 1
CLL = 0
CLZ = 1

       N       E                     dE             d eps       ncg     rms          rms(c)
DAV:  12    -0.119431908657E+04    0.33320E-04   -0.84494E-04  3420   0.556E-02    0.465E-02
DAV:  13    -0.119431909420E+04   -0.76307E-05   -0.12782E-04  1815   0.253E-02
   1 F= -.11943191E+04 E0= -.11943191E+04  d E =-.324595E-12
the core state eigenenergies are
   1-  1s  -1274.6536

       N       E                     dE             d eps       ncg     rms          rms(c)
DAV:   4    -0.152680803052E+04   -0.26784E-06   -0.27984E-06  1800   0.615E-03    0.102E-02
DAV:   5    -0.152680803296E+04   -0.24361E-05   -0.66465E-06  1800   0.618E-03
   1 F= -.15268080E+04 E0= -.15268080E+04  d E =-.338280E-52
```

The transitions use 1380 bands on a 3×2×2 mesh, and are amplified 60000 times. These are VASP's rows round the strongest, with the energy in eV on its own scale and ε₂ along xx, yy and zz, cut of the off-diagonal columns, which aren't used:

```
   1279.656712081621      0.364492797006      0.388049347387      0.054606043906
   1279.689233797618      0.313291908050      0.364645201487      0.068734710978
   1279.721755513616      0.271663062546      0.508163292242      0.102879365596
   1279.754277229613      0.596593669185      1.302179910386      0.278879687231
   1279.786798945611      1.445798809095      2.466939817847      0.713400531427
   1279.819320661608      2.374143894067      3.170949956577      1.558561420555
   1279.851842377605      2.391126436909      3.296312376963      2.602953600763
   1279.884364093603      1.555860348523      2.692159959626      3.039202567461
   1279.916885809600      1.102859336474      1.698470309402      2.854890142073
   1279.949407525598      1.635075973412      0.865930505773      3.071985802628
   1279.981929241595      2.284999384404      0.369853537021      3.263285164358
   1280.014450957592      1.873100118920      0.225617507930      2.365510245548
   1280.046972673590      0.900294976156      0.156819803927      1.019953882809
```

In the strongest row the mean of xx, yy and zz is 2.76, so before any further broadening σ = 1279.9 eV × (2.76/60000) × 2080 Å³/(ħc = 1973.3 eV Å) = 6.21 Mb, as 1 Å² is 100 Mb. The table's scale differs from the bands' by a constant, and on theirs that row is at 7.21 eV.

With the PAW file's arbitrary constant, the hole changes the energy by (-1526.808) − (-1194.319) = -332.489 eV, and the lowest empty level is at 3.957 eV. So on the scale with that constant, which isn't the photon's energy, the transitions begin at -328.532 eV. This site stands for Mg4.

A hole in Te1's 1s shell, on a 2×2×2 mesh. The settings with the hole are below, and then the last cycles without it and with it.

```
ENCUT = 450
LREAL = Auto
NBANDS = 173
ISMEAR = 0
SIGMA = 0.03
METAGGA = R2SCAN
ICORELEVEL = 2
CLNT = 2
CLN = 1
CLL = 0
CLZ = 1
NELECT = 328.0

       N       E                     dE             d eps       ncg     rms          rms(c)
DAV:   7    -0.118017752997E+04    0.17621E-03   -0.68506E-04  3150   0.607E-02    0.986E-02
DAV:   8    -0.118017756640E+04   -0.36429E-04   -0.42147E-04  3150   0.384E-02
   1 F= -.11801776E+04 E0= -.11801776E+04  d E =-.429747E-12
the core state eigenenergies are
  13-  1s -31740.4026  2s  -4889.7118  2p  -4395.3436  3s   -980.3182  3p   -818.4189
       3d   -573.8082  4s   -167.4102  4p   -116.6870  4d    -42.0819

       N       E                     dE             d eps       ncg     rms          rms(c)
DAV:  22    -0.585871468091E+03   -0.13625E-03   -0.17782E-03  3120   0.761E-02    0.304E-01
DAV:  23    -0.585871442441E+03    0.25650E-04   -0.92022E-05  1830   0.209E-02
   1 F= -.58587144E+03 E0= -.58587144E+03  d E =-.126985E-10
```

The transitions use 1380 bands on a 3×2×2 mesh, and are amplified 4e+07 times. These are VASP's rows round the strongest, with the energy in eV on its own scale and ε₂ along xx, yy and zz, cut of the off-diagonal columns, which aren't used:

```
  31623.982284917169      0.012069525376      0.039890021809      0.001227536917
  31624.006926851038      0.107207385233      0.313177617470      0.010715484855
  31624.031568784907      0.615284423290      1.539266040150      0.061383039581
  31624.056210718776      2.323436005326      4.788164684091      0.237586090576
  31624.080852652649      5.898053013921      9.606496754599      0.642649685458
  31624.105494586518     10.256556923388     12.802414885334      1.271049663394
  31624.130136520387     12.330209405731     11.757560625827      2.069297792904
  31624.154778454256     10.283208281878      7.668541316580      3.579636959879
  31624.179420388125      6.196489289350      3.590813649779      7.019991129614
  31624.204062321998      3.295730411734      1.226973951577     11.760656273195
  31624.228704255867      2.097091115631      0.343655067214     13.749000787732
  31624.253346189736      1.384691860387      0.102188375396     10.486789611571
  31624.277988123606      0.682771930947      0.032937301315      5.108863518492
```

In the strongest row the mean of xx, yy and zz is 8.72, so before any further broadening σ = 31624.1 eV × (8.72/4e+07) × 2080 Å³/(ħc = 1973.3 eV Å) = 0.727 Mb, as 1 Å² is 100 Mb. The table's scale differs from the bands' by a constant, and on theirs that row is at 2.83 eV.

With the PAW file's arbitrary constant, the hole changes the energy by (-585.871) − (-1180.178) = 594.306 eV, and the lowest empty level is at 2.795 eV. So on the scale with that constant, which isn't the photon's energy, the transitions begin at 597.102 eV. This site stands for Te1.

A hole in I4's 1s shell, on a 2×2×2 mesh. The settings with the hole are below, and then the last cycles without it and with it.

```
ENCUT = 450
LREAL = Auto
NBANDS = 173
ISMEAR = 0
SIGMA = 0.03
METAGGA = R2SCAN
ICORELEVEL = 2
CLNT = 3
CLN = 1
CLL = 0
CLZ = 1
NELECT = 328.0

       N       E                     dE             d eps       ncg     rms          rms(c)
DAV:   8    -0.118016440215E+04   -0.85709E-04   -0.80505E-04  3135   0.521E-02    0.158E-01
DAV:   9    -0.118016437748E+04    0.24672E-04   -0.80134E-05  1800   0.227E-02
   1 F= -.11801644E+04 E0= -.11801644E+04  d E =-.439763E-12
the core state eigenenergies are
  17-  1s -33095.4865  2s  -5133.7988  2p  -4613.4510  3s  -1041.3041  3p   -871.4960
       3d   -617.4140  4s   -181.1861  4p   -127.4069  4d    -48.3421

       N       E                     dE             d eps       ncg     rms          rms(c)
DAV:  16    -0.594071310010E+03    0.11770E-03   -0.70521E-04  3300   0.681E-02    0.140E-01
DAV:  17    -0.594071323312E+03   -0.13302E-04   -0.34449E-04  3105   0.364E-02
   1 F= -.59407132E+03 E0= -.59407132E+03  d E =-.122094E-17
```

The transitions use 1380 bands on a 3×2×2 mesh, and are amplified 4e+07 times. These are VASP's rows round the strongest, with the energy in eV on its own scale and ε₂ along xx, yy and zz, cut of the off-diagonal columns, which aren't used:

```
  32979.363233958218      0.000268985596      0.000622984857      0.000600378641
  32979.387896582208      0.003293557006      0.007629771961      0.007357843830
  32979.412559206205      0.025474267052      0.059040709858      0.056979808744
  32979.437221830194      0.125354023152      0.290756996240      0.280825462962
  32979.461884454184      0.395540136648      0.918513323004      0.887728190431
  32979.486547078173      0.806309577355      1.875241349922      1.813091150617
  32979.511209702163      1.067663383692      2.487520233622      2.404957894212
  32979.535872326152      0.920033448588      2.147607568131      2.075121546887
  32979.560534950142      0.514772922168      1.203767571621      1.161853662535
  32979.585197574139      0.185940522837      0.435475797314      0.419669688615
  32979.609860198128      0.043029632904      0.100895288286      0.097056503430
  32979.634522822118      0.006329607582      0.014853793901      0.014260514198
  32979.659185446108      0.000587686331      0.001379818121      0.001322032930
```

In the strongest row the mean of xx, yy and zz is 1.99, so before any further broadening σ = 32979.5 eV × (1.99/4e+07) × 2080 Å³/(ħc = 1973.3 eV Å) = 0.173 Mb, as 1 Å² is 100 Mb. The table's scale differs from the bands' by a constant, and on theirs that row is at 3.02 eV.

With the PAW file's arbitrary constant, the hole changes the energy by (-594.071) − (-1180.164) = 586.093 eV, and the lowest empty level is at 3.010 eV. So on the scale with that constant, which isn't the photon's energy, the transitions begin at 589.103 eV. This site stands for I3, I4.

A hole in I6's 1s shell, on a 2×2×2 mesh. The settings with the hole are below, and then the last cycles without it and with it.

```
ENCUT = 450
LREAL = Auto
NBANDS = 173
ISMEAR = 0
SIGMA = 0.03
METAGGA = R2SCAN
ICORELEVEL = 2
CLNT = 3
CLN = 1
CLL = 0
CLZ = 1
NELECT = 328.0

       N       E                     dE             d eps       ncg     rms          rms(c)
DAV:   8    -0.118016388688E+04   -0.86536E-04   -0.85755E-04  3135   0.538E-02    0.167E-01
DAV:   9    -0.118016386070E+04    0.26183E-04   -0.92438E-05  1800   0.243E-02
   1 F= -.11801639E+04 E0= -.11801639E+04  d E =-.440805E-12
the core state eigenenergies are
  17-  1s -33095.4466  2s  -5133.7653  2p  -4613.4166  3s  -1041.2782  3p   -871.4701
       3d   -617.3875  4s   -181.1716  4p   -127.3935  4d    -48.3335

       N       E                     dE             d eps       ncg     rms          rms(c)
DAV:  24    -0.594109177164E+03   -0.70932E-04   -0.49020E-04  3180   0.631E-02    0.508E-01
DAV:  25    -0.594109175823E+03    0.13413E-05   -0.26366E-04  3060   0.308E-02
   1 F= -.59410918E+03 E0= -.59410918E+03  d E =-.151196E-11
```

The transitions use 1380 bands on a 3×2×2 mesh, and are amplified 4e+07 times. These are VASP's rows round the strongest, with the energy in eV on its own scale and ε₂ along xx, yy and zz, cut of the off-diagonal columns, which aren't used:

```
  32980.134640204196      0.001178094273      0.001687563034      0.001650716907
  32980.159303984990      0.010272056087      0.013283340377      0.014555279890
  32980.183967765784      0.055848946151      0.065617812630      0.079907757428
  32980.208631546579      0.190221600664      0.208378702090      0.274284921947
  32980.233295327380      0.410190019240      0.452417797242      0.594352909226
  32980.257959108174      0.572518605222      0.756260022255      0.829560885604
  32980.282622888968      0.538418092230      1.083282537378      0.773754505099
  32980.307286669762      0.360767412027      1.278853610547      0.508454456702
  32980.331950450556      0.180076239883      1.095379899805      0.246558433067
  32980.356614231358      0.066844513080      0.622869463318      0.088713288673
  32980.381278012152      0.017697670113      0.226134103573      0.022848057797
  32980.405941792946      0.003193046173      0.051616781117      0.004029490423
  32980.430605573740      0.000380677518      0.007358099290      0.000471526404
```

In the strongest row the mean of xx, yy and zz is 0.798, so before any further broadening σ = 32980.3 eV × (0.798/4e+07) × 2080 Å³/(ħc = 1973.3 eV Å) = 0.0694 Mb, as 1 Å² is 100 Mb. The table's scale differs from the bands' by a constant, and on theirs that row is at 3.80 eV.

With the PAW file's arbitrary constant, the hole changes the energy by (-594.109) − (-1180.164) = 586.055 eV, and the lowest empty level is at 3.760 eV. So on the scale with that constant, which isn't the photon's energy, the transitions begin at 589.815 eV. This site stands for I6.

A hole in I7's 1s shell, on a 2×2×2 mesh. The settings with the hole are below, and then the last cycles without it and with it.

```
ENCUT = 450
LREAL = Auto
NBANDS = 173
ISMEAR = 0
SIGMA = 0.03
METAGGA = R2SCAN
ICORELEVEL = 2
CLNT = 3
CLN = 1
CLL = 0
CLZ = 1
NELECT = 328.0

       N       E                     dE             d eps       ncg     rms          rms(c)
DAV:   8    -0.118016408871E+04   -0.89093E-04   -0.88644E-04  3150   0.548E-02    0.176E-01
DAV:   9    -0.118016406209E+04    0.26616E-04   -0.95488E-05  1785   0.246E-02
   1 F= -.11801641E+04 E0= -.11801641E+04  d E =-.405548E-12
the core state eigenenergies are
  17-  1s -33095.2498  2s  -5133.5672  2p  -4613.2188  3s  -1041.0782  3p   -871.2701
       3d   -617.1878  4s   -180.9685  4p   -127.1901  4d    -48.1288

       N       E                     dE             d eps       ncg     rms          rms(c)
DAV:  16    -0.594259581126E+03    0.15490E-03   -0.33475E-04  3000   0.495E-02    0.671E-02
DAV:  17    -0.594259563382E+03    0.17744E-04   -0.27176E-04  3000   0.339E-02
   1 F= -.59425956E+03 E0= -.59425956E+03  d E =-.654826E-11
```

The transitions use 1380 bands on a 3×2×2 mesh, and are amplified 4e+07 times. These are VASP's rows round the strongest, with the energy in eV on its own scale and ε₂ along xx, yy and zz, cut of the off-diagonal columns, which aren't used:

```
  32979.681151554403      0.001217360355      0.000032367691      0.000616425188
  32979.705813789711      0.013760210368      0.000368094946      0.006957004517
  32979.730476025026      0.096929605951      0.002607848434      0.048926538280
  32979.755138260334      0.425805508694      0.011516356404      0.214562752273
  32979.779800495642      1.166987983626      0.031708867105      0.587003418495
  32979.804462730950      1.995541252757      0.054434897008      1.001972939861
  32979.829124966265      2.128587355621      0.058247709951      1.066870526764
  32979.853787201573      1.415546209919      0.038828045637      0.708249590732
  32979.878449436881      0.586426371208      0.016111831693      0.292917995195
  32979.903111672196      0.151193718606      0.004157931846      0.075400335167
  32979.927773907504      0.024233131970      0.000666658643      0.012066970076
  32979.952436142812      0.002411828993      0.000066339126      0.001199304024
  32979.977098378127      0.000148886861      0.000004092883      0.000073939853
```

In the strongest row the mean of xx, yy and zz is 1.08, so before any further broadening σ = 32979.8 eV × (1.08/4e+07) × 2080 Å³/(ħc = 1973.3 eV Å) = 0.0943 Mb, as 1 Å² is 100 Mb. The table's scale differs from the bands' by a constant, and on theirs that row is at 3.34 eV.

With the PAW file's arbitrary constant, the hole changes the energy by (-594.260) − (-1180.164) = 585.904 eV, and the lowest empty level is at 3.324 eV. So on the scale with that constant, which isn't the photon's energy, the transitions begin at 589.228 eV. This site stands for I5, I7.

A hole in I10's 1s shell, on a 2×2×2 mesh. The settings with the hole are below, and then the last cycles without it and with it.

```
ENCUT = 450
LREAL = Auto
NBANDS = 173
ISMEAR = 0
SIGMA = 0.03
METAGGA = R2SCAN
ICORELEVEL = 2
CLNT = 3
CLN = 1
CLL = 0
CLZ = 1
NELECT = 328.0

       N       E                     dE             d eps       ncg     rms          rms(c)
DAV:   8    -0.118016436662E+04   -0.84746E-04   -0.85671E-04  3135   0.539E-02    0.168E-01
DAV:   9    -0.118016434115E+04    0.25472E-04   -0.90482E-05  1785   0.240E-02
   1 F= -.11801643E+04 E0= -.11801643E+04  d E =-.433093E-12
the core state eigenenergies are
  17-  1s -33095.1966  2s  -5133.5258  2p  -4613.1757  3s  -1041.0536  3p   -871.2455
       3d   -617.1617  4s   -180.9708  4p   -127.1949  4d    -48.1429

       N       E                     dE             d eps       ncg     rms          rms(c)
DAV:  16    -0.593741854869E+03    0.16722E-03   -0.19210E-03  3240   0.863E-02    0.358E-01
DAV:  17    -0.593741856330E+03   -0.14615E-05   -0.37356E-04  2970   0.333E-02
   1 F= -.59374186E+03 E0= -.59374186E+03  d E =-.229449E-20
```

The transitions use 1380 bands on a 3×2×2 mesh, and are amplified 4e+07 times. These are VASP's rows round the strongest, with the energy in eV on its own scale and ε₂ along xx, yy and zz, cut of the off-diagonal columns, which aren't used:

```
  32982.161821224567      0.028431041177      0.046049562576      0.003639597459
  32982.186492224741      0.087669070644      0.110508602598      0.007171868970
  32982.211163224914      0.190246259095      0.190053037445      0.010132506336
  32982.235834225088      0.300530355135      0.241056474694      0.011849084219
  32982.260505225255      0.398291472913      0.256098409822      0.014631945892
  32982.285176225429      0.507028556920      0.287792823093      0.020314431716
  32982.309847225602      0.558642198171      0.347603853698      0.024520794358
  32982.334518225776      0.443764992618      0.382444828463      0.021580224590
  32982.359189225943      0.238523538330      0.373548353370      0.014108984353
  32982.383860226117      0.106397159544      0.370242161732      0.009063097328
  32982.408531226291      0.102283745492      0.431898482681      0.010429149408
  32982.433202226464      0.197814126777      0.502682558995      0.021196302805
  32982.457873226638      0.324893481574      0.461082490914      0.049390981606
```

In the strongest row the mean of xx, yy and zz is 0.31, so before any further broadening σ = 32982.3 eV × (0.31/4e+07) × 2080 Å³/(ħc = 1973.3 eV Å) = 0.027 Mb, as 1 Å² is 100 Mb. The table's scale differs from the bands' by a constant, and on theirs that row is at 5.82 eV.

With the PAW file's arbitrary constant, the hole changes the energy by (-593.742) − (-1180.164) = 586.422 eV, and the lowest empty level is at 4.371 eV. So on the scale with that constant, which isn't the photon's energy, the transitions begin at 590.794 eV. This site stands for I1, I2, I8, I9, I10.

### MgI2, a competing phase

Within 0.02 Å its space group is P-3m1, and its cell of 3 atoms has these vectors in Å, which fix x, y and z: a₁ = (4.1564, 0.0000, 0.0000); a₂ = (-2.0782, 3.5995, 0.0000); a₃ = (0.0000, 0.0000, 6.8998). Each atom's number in VASP's tables for this cell (a supercell has its own), its site and its fractional coordinates are:

```
  1 Mg1   0.00000 0.00000 0.00000
  2 I1    0.33333 0.66667 0.24155
  3 I1    0.66667 0.33333 0.75844
```

| Site | Atoms in the cell | Neighbours (within 1.2 times either atom's nearest, as they are or scaled by covalent radii, with no atom but hydrogen between; a cation among anions lists only those) |
| --- | --- | --- |
| Mg1 | 1 | 6 I at 2.92 Å |
| I1 | 2 | 3 Mg at 2.92 Å |

Its holes are made in a supercell of 36 atoms, in which a hole's images lie at least 10.8 Å away. The electron leaves the cell, whose charge a uniform background cancels.

With this electronic permittivity, from r²SCAN for independent particles, the images' energy is 0.448 eV.

(This output is printed above, under “Core-level photoemission of Mg3TeI10, polymorph S1”.)

A hole in Mg1's 1s shell, on a 2×2×2 mesh. The settings with the hole are below, and then the last cycles without it and with it.

```
ENCUT = 450
LREAL = Auto
NBANDS = 108
ISMEAR = 0
SIGMA = 0.03
NELECT = 200.0
METAGGA = R2SCAN
ICORELEVEL = 2
CLNT = 1
CLN = 1
CLL = 0
CLZ = 1

       N       E                     dE             d eps       ncg     rms          rms(c)
DAV:  11    -0.697282220742E+03    0.38017E-04   -0.71071E-05  1770   0.350E-02    0.611E-02
DAV:  12    -0.697282236052E+03   -0.15310E-04   -0.25874E-04  2310   0.396E-02
   1 F= -.69728224E+03 E0= -.69728224E+03  d E =-.507126E-19
the core state eigenenergies are
   1-  1s  -1274.7866

       N       E                     dE             d eps       ncg     rms          rms(c)
DAV:  15    -0.102964540478E+04    0.13221E-03   -0.17084E-04  2085   0.351E-02    0.162E-01
DAV:  16    -0.102964541619E+04   -0.11415E-04   -0.19410E-05  1320   0.146E-02
   1 F= -.10296454E+04 E0= -.10296454E+04  d E =-.468313E-46
```

The transitions use 840 bands on a 3×3×3 mesh, and are amplified 60000 times. These are VASP's rows round the strongest, with the energy in eV on its own scale and ε₂ along xx, yy and zz, cut of the off-diagonal columns, which aren't used:

```
   1279.445785795054      1.456226141022      1.345203840022      0.608541079066
   1279.478406534487      1.593512191440      1.775231266073      0.853746077164
   1279.511027273919      1.467411177244      1.603220364412      1.003831445318
   1279.543648013351      1.230197149547      1.157458800286      1.239089408356
   1279.576268752783      0.979491827486      0.972863942139      2.224219966465
   1279.608889492216      0.828972477747      0.858841356952      3.879604296106
   1279.641510231648      0.838814010160      0.615278980202      5.099995878450
   1279.674130971080      0.795836455534      0.363540726987      4.475988558625
   1279.706751710512      0.667488454140      0.295049341728      2.710817464206
   1279.739372449945      0.638082208304      0.385165627971      1.748777689616
   1279.771993189377      0.598637980587      0.383064419062      1.338854877589
   1279.804613928809      0.618424733592      0.339341985944      1.035678684344
   1279.837234668242      0.677391076933      0.412591173012      1.000106386057
```

In the strongest row the mean of xx, yy and zz is 2.18, so before any further broadening σ = 1279.6 eV × (2.18/60000) × 1239 Å³/(ħc = 1973.3 eV Å) = 2.92 Mb, as 1 Å² is 100 Mb. The table's scale differs from the bands' by a constant, and on theirs that row is at 7.00 eV.

With the PAW file's arbitrary constant, the hole changes the energy by (-1029.645) − (-697.282) = -332.363 eV, and the lowest empty level is at 4.187 eV. So on the scale with that constant, which isn't the photon's energy, the transitions begin at -328.176 eV. This site stands for Mg1.

A hole in I1's 1s shell, on a 2×2×2 mesh. The settings with the hole are below, and then the last cycles without it and with it.

```
ENCUT = 450
LREAL = Auto
NBANDS = 104
ISMEAR = 0
SIGMA = 0.03
METAGGA = R2SCAN
ICORELEVEL = 2
CLNT = 2
CLN = 1
CLL = 0
CLZ = 1
NELECT = 192.0

       N       E                     dE             d eps       ncg     rms          rms(c)
DAV:   6    -0.683129163599E+03    0.22875E-03   -0.11976E-03  1920   0.802E-02    0.544E-02
DAV:   7    -0.683129186162E+03   -0.22562E-04   -0.21146E-04  1905   0.322E-02
   1 F= -.68312919E+03 E0= -.68312919E+03  d E =-.435775E-17
the core state eigenenergies are
  13-  1s -33095.1550  2s  -5133.4848  2p  -4613.1347  3s  -1041.0134  3p   -871.2052
       3d   -617.1214  4s   -180.9316  4p   -127.1558  4d    -48.1043

       N       E                     dE             d eps       ncg     rms          rms(c)
DAV:  13    -0.968257547223E+02    0.11981E-03   -0.33380E-04  2040   0.504E-02    0.222E-01
DAV:  14    -0.968257597343E+02   -0.50121E-05   -0.27516E-04  1920   0.537E-02
   1 F= -.96825760E+02 E0= -.96825760E+02  d E =-.260114E-21
```

The transitions use 840 bands on a 3×3×3 mesh, and are amplified 4e+07 times. These are VASP's rows round the strongest, with the energy in eV on its own scale and ε₂ along xx, yy and zz, cut of the off-diagonal columns, which aren't used:

```
  32982.436430890128      0.328780233465      0.366916685737      0.031934012325
  32982.461106521303      0.507332860617      0.419165755950      0.035974864545
  32982.485782152486      0.658883164477      0.464889573394      0.037367767078
  32982.510457783661      0.768434326412      0.488373284378      0.041734065740
  32982.535133414836      0.860332467060      0.527506764415      0.059008580314
  32982.559809046019      0.879581335298      0.627409403838      0.083240197760
  32982.584484677194      0.765490265384      0.749339044861      0.092740724792
  32982.609160308370      0.563409384235      0.736720895765      0.079358916396
  32982.633835939552      0.392957653139      0.522527796451      0.065210207905
  32982.658511570728      0.293421371750      0.284073245380      0.086009131743
  32982.683187201903      0.207135753045      0.191046940716      0.161781311331
  32982.707862833086      0.120054935686      0.203775484048      0.268686607473
  32982.732538464261      0.071731128021      0.203324473481      0.351147979522
```

In the strongest row the mean of xx, yy and zz is 0.536, so before any further broadening σ = 32982.6 eV × (0.536/4e+07) × 1239 Å³/(ħc = 1973.3 eV Å) = 0.0277 Mb, as 1 Å² is 100 Mb. The table's scale differs from the bands' by a constant, and on theirs that row is at 6.10 eV.

With the PAW file's arbitrary constant, the hole changes the energy by (-96.826) − (-683.129) = 586.303 eV, and the lowest empty level is at 5.861 eV. So on the scale with that constant, which isn't the photon's energy, the transitions begin at 592.164 eV. This site stands for I1.

### TeI4, a competing phase

Within 0.02 Å its space group is Pnma, and its cell of 80 atoms has these vectors in Å, which fix x, y and z: a₁ = (-13.6678, 0.0000, 0.0000); a₂ = (0.0000, 0.0000, -14.6455); a₃ = (0.0000, -16.9078, 0.0000). Each atom's number in VASP's tables for this cell (a supercell has its own), its site and its fractional coordinates are:

(This output is printed above, under “NMR shieldings of Mg3TeI10, polymorph S1”.)

(This table is printed above, under “NMR shieldings of Mg3TeI10, polymorph S1”.)

Its holes are made in a supercell of 80 atoms, in which a hole's images lie at least 13.7 Å away. The electron leaves the cell, whose charge a uniform background cancels.

A hole in Te2's 1s shell, on a 2×2×2 mesh. The settings with the hole are below, and then the last cycles without it and with it.

```
ENCUT = 450
LREAL = Auto
NBANDS = 284
ISMEAR = 0
SIGMA = 0.03
METAGGA = R2SCAN
ICORELEVEL = 2
CLNT = 1
CLN = 1
CLL = 0
CLZ = 1
NELECT = 544.0

       N       E                     dE             d eps       ncg     rms          rms(c)
DAV:   4    -0.198928142681E+04   -0.70415E-06   -0.63844E-06  2535   0.428E-03    0.155E-02
DAV:   5    -0.198928142715E+04   -0.33254E-06   -0.34515E-06  2640   0.284E-03
   1 F= -.19892814E+04 E0= -.19892814E+04  d E =-.343198E-14
the core state eigenenergies are
   1-  1s -31740.4595  2s  -4889.7677  2p  -4395.3997  3s   -980.3712  3p   -818.4720
       3d   -573.8616  4s   -167.4578  4p   -116.7339  4d    -42.1271

       N       E                     dE             d eps       ncg     rms          rms(c)
DAV:  14    -0.139496438488E+04   -0.23876E-03   -0.35482E-03  4740   0.853E-02    0.314E-01
DAV:  15    -0.139496437897E+04    0.59098E-05   -0.83737E-05  2685   0.196E-02
   1 F= -.13949644E+04 E0= -.13949644E+04  d E =-.457292E-11
```

The transitions use 2160 bands on a 2×2×2 mesh, and are amplified 4e+07 times. These are VASP's rows round the strongest, with the energy in eV on its own scale and ε₂ along xx, yy and zz, cut of the off-diagonal columns, which aren't used:

```
  31623.959561201271      0.092404075337      0.000350427857      0.099787864019
  31623.984192026688      0.457411709957      0.005425418208      0.496328511893
  31624.008822852105      1.449746148403      0.054387790440      1.580907792319
  31624.033453677523      2.973895023079      0.356229734546      3.254901368740
  31624.058084502940      3.991034727852      1.530626115976      4.370623949624
  31624.082715328357      3.532659251853      4.305055617206      3.852774829025
  31624.107346153774      2.068601494519      7.870771751859      2.235118712312
  31624.131976979192      0.802107122952      9.269974126928      0.854030036751
  31624.156607804609      0.241520386065      6.974294866473      0.243470051771
  31624.181238630026      0.306738085646      3.329904678208      0.254311321406
  31624.205869455443      1.161743217543      1.004411927945      0.939438749239
  31624.230500280861      3.019794580119      0.190848194517      2.450394567268
  31624.255131106278      4.850344397177      0.022801526763      3.952433903634
```

In the strongest row the mean of xx, yy and zz is 4.06, so before any further broadening σ = 31624.1 eV × (4.06/4e+07) × 3384 Å³/(ħc = 1973.3 eV Å) = 0.55 Mb, as 1 Å² is 100 Mb. The table's scale differs from the bands' by a constant, and on theirs that row is at 2.81 eV.

With the PAW file's arbitrary constant, the hole changes the energy by (-1394.964) − (-1989.281) = 594.317 eV, and the lowest empty level is at 2.745 eV. So on the scale with that constant, which isn't the photon's energy, the transitions begin at 597.062 eV. This site stands for Te1, Te2, Te3.

A hole in I4's 1s shell, on a 2×2×2 mesh. The settings with the hole are below, and then the last cycles without it and with it.

```
ENCUT = 450
LREAL = Auto
NBANDS = 284
ISMEAR = 0
SIGMA = 0.03
METAGGA = R2SCAN
ICORELEVEL = 2
CLNT = 2
CLN = 1
CLL = 0
CLZ = 1
NELECT = 544.0

       N       E                     dE             d eps       ncg     rms          rms(c)
DAV:   4    -0.198926709560E+04   -0.67541E-06   -0.81261E-06  2535   0.448E-03    0.183E-02
DAV:   5    -0.198926709583E+04   -0.22763E-06   -0.44960E-06  2640   0.280E-03
   1 F= -.19892671E+04 E0= -.19892671E+04  d E =-.430231E-14
the core state eigenenergies are
  17-  1s -33095.5777  2s  -5133.8884  2p  -4613.5409  3s  -1041.3898  3p   -871.5818
       3d   -617.5002  4s   -181.2650  4p   -127.4851  4d    -48.4188

       N       E                     dE             d eps       ncg     rms          rms(c)
DAV:  15    -0.140331398673E+04    0.21145E-03   -0.17608E-03  5640   0.658E-02    0.433E-01
DAV:  16    -0.140331399007E+04   -0.33332E-05   -0.31998E-04  3915   0.292E-02
   1 F= -.14033140E+04 E0= -.14033140E+04  d E =-.321052E-11
```

The transitions use 2160 bands on a 2×2×2 mesh, and are amplified 4e+07 times. These are VASP's rows round the strongest, with the energy in eV on its own scale and ε₂ along xx, yy and zz, cut of the off-diagonal columns, which aren't used:

```
  32979.658183796040      0.000177094889      0.000000149336      0.000297382323
  32979.682834072577      0.002355919060      0.000001955258      0.003938558769
  32979.707484349121      0.019435793995      0.000015776412      0.032333426146
  32979.732134625665      0.099510933709      0.000078458651      0.164669089161
  32979.756784902202      0.316436663734      0.000240532895      0.520672062329
  32979.781435178746      0.625369131415      0.000454663561      1.022892194570
  32979.806085455290      0.768518127199      0.000530002197      1.249361192802
  32979.830735731834      0.587498597282      0.000381097535      0.949199589475
  32979.855386008370      0.279435878159      0.000169073056      0.448726138702
  32979.880036284914      0.082695426064      0.000046297600      0.132012636959
  32979.904686561458      0.015223787564      0.000008079517      0.024167248899
  32979.929336837995      0.001746232030      0.000008732757      0.002757249704
  32979.953987114539      0.000192507426      0.000154428405      0.000292878257
```

In the strongest row the mean of xx, yy and zz is 0.673, so before any further broadening σ = 32979.8 eV × (0.673/4e+07) × 3384 Å³/(ħc = 1973.3 eV Å) = 0.0951 Mb, as 1 Å² is 100 Mb. The table's scale differs from the bands' by a constant, and on theirs that row is at 3.32 eV.

With the PAW file's arbitrary constant, the hole changes the energy by (-1403.314) − (-1989.267) = 585.953 eV, and the lowest empty level is at 3.311 eV. So on the scale with that constant, which isn't the photon's energy, the transitions begin at 589.264 eV. This site stands for I2, I4.

A hole in I6's 1s shell, on a 2×2×2 mesh. The settings with the hole are below, and then the last cycles without it and with it.

```
ENCUT = 450
LREAL = Auto
NBANDS = 284
ISMEAR = 0
SIGMA = 0.03
METAGGA = R2SCAN
ICORELEVEL = 2
CLNT = 2
CLN = 1
CLL = 0
CLZ = 1
NELECT = 544.0

       N       E                     dE             d eps       ncg     rms          rms(c)
DAV:  37    -0.198926825373E+04    0.95766E-04   -0.12281E-03  5850   0.430E-02    0.509E-01
DAV:  38    -0.198926831115E+04   -0.57418E-04   -0.64898E-04  4740   0.320E-02
   1 F= -.19892683E+04 E0= -.19892683E+04  d E =-.252029E-14
the core state eigenenergies are
  17-  1s -33095.5411  2s  -5133.8505  2p  -4613.5031  3s  -1041.3506  3p   -871.5426
       3d   -617.4611  4s   -181.2235  4p   -127.4433  4d    -48.3761

       N       E                     dE             d eps       ncg     rms          rms(c)
DAV:  16    -0.140323404807E+04    0.10429E-03   -0.20940E-03  6225   0.590E-02    0.600E-01
DAV:  17    -0.140323402728E+04    0.20790E-04   -0.43564E-04  4185   0.392E-02
   1 F= -.14032340E+04 E0= -.14032340E+04  d E =-.106550E-18
```

The transitions use 2160 bands on a 2×2×2 mesh, and are amplified 4e+07 times. These are VASP's rows round the strongest, with the energy in eV on its own scale and ε₂ along xx, yy and zz, cut of the off-diagonal columns, which aren't used:

```
  32979.351310095590      0.000285301298      0.000498510046      0.000114549948
  32979.375961394115      0.003611957366      0.006313767093      0.001451704022
  32979.400612692640      0.028580685811      0.049978138865      0.011498019268
  32979.425263991165      0.141472521695      0.247477362931      0.056965619995
  32979.449915289690      0.438404360789      0.767185544425      0.176681044847
  32979.474566588215      0.851057309619      1.489931527137      0.343276090832
  32979.499217886740      1.035457615541      1.813657754409      0.418017409625
  32979.523869185265      0.789805462732      1.384217016124      0.319138026636
  32979.548520483790      0.377702461403      0.662443470569      0.152767992357
  32979.573171782315      0.113224832129      0.198752683316      0.045843797991
  32979.597823080840      0.021266908689      0.037368290631      0.008620479191
  32979.622474379365      0.002501139472      0.004399590422      0.001015032073
  32979.647125677890      0.000184011487      0.000324064334      0.000074768635
```

In the strongest row the mean of xx, yy and zz is 1.09, so before any further broadening σ = 32979.5 eV × (1.09/4e+07) × 3384 Å³/(ħc = 1973.3 eV Å) = 0.154 Mb, as 1 Å² is 100 Mb. The table's scale differs from the bands' by a constant, and on theirs that row is at 3.01 eV.

With the PAW file's arbitrary constant, the hole changes the energy by (-1403.234) − (-1989.268) = 586.034 eV, and the lowest empty level is at 2.998 eV. So on the scale with that constant, which isn't the photon's energy, the transitions begin at 589.032 eV. This site stands for I1, I3, I5, I6, I7, I9.

A hole in I8's 1s shell, on a 2×2×2 mesh. The settings with the hole are below, and then the last cycles without it and with it.

```
ENCUT = 450
LREAL = Auto
NBANDS = 284
ISMEAR = 0
SIGMA = 0.03
METAGGA = R2SCAN
ICORELEVEL = 2
CLNT = 2
CLN = 1
CLL = 0
CLZ = 1
NELECT = 544.0

       N       E                     dE             d eps       ncg     rms          rms(c)
DAV:  37    -0.198926818607E+04   -0.16371E-03   -0.19712E-03  5520   0.520E-02    0.298E-01
DAV:  38    -0.198926825750E+04   -0.71426E-04   -0.42761E-04  3615   0.279E-02
   1 F= -.19892683E+04 E0= -.19892683E+04  d E =-.170030E-14
the core state eigenenergies are
  17-  1s -33095.6937  2s  -5134.0069  2p  -4613.6591  3s  -1041.5121  3p   -871.7040
       3d   -617.6221  4s   -181.3936  4p   -127.6145  4d    -48.5503

       N       E                     dE             d eps       ncg     rms          rms(c)
DAV:  17    -0.140322485350E+04   -0.13409E-03   -0.24438E-03  5280   0.643E-02    0.288E-01
DAV:  18    -0.140322483664E+04    0.16863E-04   -0.10667E-04  2655   0.178E-02
   1 F= -.14032248E+04 E0= -.14032248E+04  d E =-.248333E-19
```

The transitions use 2160 bands on a 2×2×2 mesh, and are amplified 4e+07 times. These are VASP's rows round the strongest, with the energy in eV on its own scale and ε₂ along xx, yy and zz, cut of the off-diagonal columns, which aren't used:

```
  32980.035752609532      0.019598705365      0.000617395222      0.002779000775
  32980.060403312564      0.084607939227      0.006271140031      0.011435277120
  32980.085054015595      0.240401514211      0.039773566340      0.030362997638
  32980.109704718627      0.467125448067      0.159206686936      0.053122999636
  32980.134355421658      0.662746149053      0.411641032312      0.066651037671
  32980.159006124690      0.737012398436      0.719766689706      0.086243611777
  32980.183656827729      0.652393819830      0.911912620049      0.181079377521
  32980.208307530760      0.440971708283      0.883420495660      0.414261626974
  32980.232958233792      0.229059237252      0.644392380646      0.701172893681
  32980.257608936823      0.107736581771      0.330588668608      0.814170114516
  32980.282259639855      0.055092845962      0.112004896930      0.648400161463
  32980.306910342886      0.026739073755      0.024163788535      0.354977571306
  32980.331561045925      0.009757855109      0.003262873919      0.132340331406
```

In the strongest row the mean of xx, yy and zz is 0.582, so before any further broadening σ = 32980.2 eV × (0.582/4e+07) × 3384 Å³/(ħc = 1973.3 eV Å) = 0.0823 Mb, as 1 Å² is 100 Mb. The table's scale differs from the bands' by a constant, and on theirs that row is at 3.70 eV.

With the PAW file's arbitrary constant, the hole changes the energy by (-1403.225) − (-1989.268) = 586.043 eV, and the lowest empty level is at 3.625 eV. So on the scale with that constant, which isn't the photon's energy, the transitions begin at 589.669 eV. This site stands for I8, I10.

### The spectra

Each is the mean over directions and sites, broadened by a Gaussian of 0.7 eV and a Lorentzian of 0.4 eV. Energies are counted from where the reference's curve first reaches half its greatest height. Two crystals' maxima need not be the same features. So the reference's whole curve is moved, in steps of 0.01 eV up to 4 either way, and scaled, until it fits the other best by least squares, leaving out the last 4 eV. The misfit is the root mean square of what is left, as a share of the curve's own, and the shift is given only where that is under 15%. Transitions are kept up to 20 eV above the lowest empty level, or until bands run out, so an edge with weak low states ends soon after its main peak. A charged cell's images would raise a tightly bound final state by their energy and lower a free one by as much, so they aren't corrected for. The error bar is the largest of the difference between two crystals' image energies, the fit's own uncertainty, taken as half the range of shifts whose misfit is within a tenth of the best, and the spectra's step of 0.05 eV. In S1 these sites' edges stand in for their element's other sites: Mg2 and Mg4 (of 4 sites); I4, I6, I7 and I10 (of 10 sites).

#### Mg

The curves' zero, the half height of MgI2's, lies at -325.96 eV on the scale with the file's constant. The cross-sections are in Mb per atom.

| Energy (eV) | Mg3TeI10 (S1) | MgI2 |
| --- | --- | --- |
| -5.55 | 0 | 0 |
| -5.30 | 0.00173 | 0.00156 |
| -5.05 | 0.00259 | 0.00232 |
| -4.80 | 0.00335 | 0.00309 |
| -4.55 | 0.00388 | 0.00363 |
| -4.30 | 0.00439 | 0.00414 |
| -4.05 | 0.00502 | 0.00473 |
| -3.80 | 0.00574 | 0.00539 |
| -3.55 | 0.0066 | 0.00619 |
| -3.30 | 0.00767 | 0.00712 |
| -3.05 | 0.00911 | 0.00823 |
| -2.80 | 0.0112 | 0.00957 |
| -2.55 | 0.0142 | 0.0112 |
| -2.30 | 0.0179 | 0.0134 |
| -2.05 | 0.0222 | 0.0162 |
| -1.80 | 0.0269 | 0.0199 |
| -1.55 | 0.0323 | 0.0253 |
| -1.30 | 0.0393 | 0.0336 |
| -1.05 | 0.0515 | 0.0477 |
| -0.80 | 0.0777 | 0.0755 |
| -0.55 | 0.137 | 0.136 |
| -0.30 | 0.266 | 0.26 |
| -0.05 | 0.492 | 0.47 |
| +0.20 | 0.78 | 0.732 |
| +0.45 | 1 | 0.942 |
| +0.70 | 1.03 | 0.981 |
| +0.95 | 0.86 | 0.84 |
| +1.20 | 0.604 | 0.622 |
| +1.45 | 0.396 | 0.435 |
| +1.70 | 0.283 | 0.322 |
| +1.95 | 0.233 | 0.267 |
| +2.20 | 0.201 | 0.237 |
| +2.45 | 0.175 | 0.21 |
| +2.70 | 0.154 | 0.181 |
| +2.95 | 0.135 | 0.151 |
| +3.20 | 0.115 | 0.126 |
| +3.45 | 0.0988 | 0.106 |
| +3.70 | 0.0871 | 0.0906 |
| +3.95 | 0.0807 | 0.0799 |
| +4.20 | 0.0784 | 0.0741 |
| +4.45 | 0.0792 | 0.0737 |
| +4.70 | 0.0834 | 0.0771 |
| +4.95 | 0.0905 | 0.0821 |
| +5.20 | 0.0994 | 0.0877 |
| +5.45 | 0.108 | 0.0931 |
| +5.70 | 0.117 | 0.0996 |
| +5.95 | 0.128 | 0.112 |
| +6.20 | 0.141 | 0.131 |
| +6.45 | 0.158 | 0.156 |
| +6.70 | 0.175 | 0.184 |
| +6.95 | 0.187 | 0.204 |
| +7.20 | 0.191 | 0.207 |
| +7.45 | 0.186 | 0.194 |
| +7.70 | 0.173 | 0.173 |
| +7.95 | 0.159 | 0.155 |
| +8.20 | 0.147 | 0.14 |
| +8.45 | 0.14 | 0.13 |
| +8.70 | 0.136 | 0.128 |
| +8.95 | 0.136 | 0.133 |
| +9.20 | 0.14 | 0.141 |
| +9.45 | 0.146 | 0.152 |
| +9.70 | 0.152 | 0.165 |
| +9.95 | 0.155 | 0.174 |
| +10.20 | 0.157 | 0.173 |
| +10.45 | 0.157 | 0.162 |
| +10.70 | 0.154 | 0.151 |
| +10.95 | 0.15 | 0.148 |
| +11.20 | 0.146 | 0.151 |
| +11.45 | 0.145 | 0.152 |
| +11.70 | 0.146 | 0.148 |
| +11.95 | 0.147 | 0.145 |
| +12.20 | 0.148 | 0.142 |
| +12.45 | 0.15 | 0.141 |
| +12.70 | 0.151 | 0.141 |
| +12.95 | 0.149 | 0.141 |
| +13.20 | 0.146 | 0.139 |
| +13.45 | 0.143 | 0.139 |
| +13.70 | 0.144 | 0.139 |
| +13.95 | 0.147 | 0.14 |
| +14.20 | 0.153 | 0.142 |
| +14.45 | 0.159 | 0.145 |
| +14.70 | 0.161 | 0.151 |
| +14.95 | 0.161 | 0.16 |
| +15.20 | 0.159 | 0.17 |
| +15.45 | 0.157 | 0.176 |
| +15.70 | 0.153 | 0.176 |
| +15.95 | 0.148 | 0.17 |
| +16.20 | 0.144 | 0.163 |
| +16.45 |  | 0.158 |

#### Te

The curves' zero, the half height of TeI4's, lies at 596.69 eV on the scale with the file's constant. The cross-sections are in Mb per atom.

| Energy (eV) | Mg3TeI10 (S1) | TeI4 |
| --- | --- | --- |
| -2.65 | 0.000786 | 0.000775 |
| -2.40 | 0.000933 | 0.000919 |
| -2.15 | 0.00113 | 0.00111 |
| -1.90 | 0.00139 | 0.00136 |
| -1.65 | 0.00175 | 0.00172 |
| -1.40 | 0.00229 | 0.00225 |
| -1.15 | 0.00313 | 0.00307 |
| -0.90 | 0.0046 | 0.00451 |
| -0.65 | 0.00754 | 0.00741 |
| -0.40 | 0.0145 | 0.0143 |
| -0.15 | 0.0314 | 0.0309 |
| +0.10 | 0.0621 | 0.0605 |
| +0.35 | 0.0922 | 0.0892 |
| +0.60 | 0.0929 | 0.0904 |
| +0.85 | 0.0635 | 0.0629 |
| +1.10 | 0.0324 | 0.033 |
| +1.35 | 0.0151 | 0.0159 |
| +1.60 | 0.0082 | 0.00914 |
| +1.85 | 0.00554 | 0.00661 |
| +2.10 | 0.00421 | 0.00526 |
| +2.35 | 0.00318 | 0.00407 |
| +2.60 | 0.00231 | 0.00294 |
| +2.85 | 0.00169 | 0.00205 |
| +3.10 | 0.00132 | 0.00148 |
| +3.35 | 0.0011 | 0.00114 |
| +3.60 | 0.000974 | 0.000943 |
| +3.85 | 0.000924 | 0.00081 |
| +4.10 | 0.000931 | 0.000718 |
| +4.35 | 0.000955 | 0.000654 |
| +4.60 | 0.000937 | 0.000616 |
| +4.85 | 0.000882 | 0.000604 |
| +5.10 | 0.000881 | 0.000634 |
| +5.35 | 0.00102 | 0.000722 |
| +5.60 | 0.00131 | 0.000878 |
| +5.85 | 0.00172 | 0.00111 |
| +6.10 | 0.00221 | 0.00148 |
| +6.35 | 0.00273 | 0.00205 |
| +6.60 | 0.00306 | 0.00276 |
| +6.85 | 0.00335 | 0.00368 |
| +7.10 | 0.00357 | 0.00453 |
| +7.35 | 0.00393 | 0.00516 |
| +7.60 | 0.00445 | 0.00541 |
| +7.85 | 0.00502 | 0.00534 |
| +8.10 | 0.00549 | 0.00526 |
| +8.35 | 0.00576 | 0.00534 |
| +8.60 | 0.00592 | 0.00552 |
| +8.85 | 0.00608 | 0.0057 |
| +9.10 | 0.00622 | 0.00591 |
| +9.35 | 0.0063 | 0.00614 |
| +9.60 | 0.00636 | 0.00638 |
| +9.85 | 0.00652 | 0.00665 |
| +10.10 | 0.00688 | 0.00693 |
| +10.35 | 0.00741 | 0.00726 |
| +10.60 | 0.00785 | 0.00768 |
| +10.85 | 0.00796 | 0.00809 |
| +11.10 | 0.00778 | 0.00824 |
| +11.35 | 0.00757 | 0.00813 |
| +11.60 | 0.00755 | 0.008 |
| +11.85 | 0.00777 | 0.00791 |
| +12.10 | 0.00814 | 0.0078 |
| +12.35 | 0.00849 | 0.00766 |
| +12.60 | 0.00869 | 0.00765 |
| +12.85 | 0.00873 | 0.00776 |
| +13.10 | 0.00863 | 0.00791 |
| +13.35 | 0.0084 | 0.00803 |
| +13.60 | 0.00814 | 0.00818 |
| +13.85 | 0.00797 | 0.00843 |
| +14.10 | 0.00793 | 0.00863 |
| +14.35 | 0.00805 | 0.00868 |
| +14.60 | 0.00817 | 0.00859 |
| +14.85 | 0.00812 | 0.00839 |
| +15.10 | 0.00804 | 0.00813 |
| +15.35 | 0.00811 | 0.00801 |
| +15.60 | 0.00826 | 0.00813 |
| +15.85 | 0.00836 | 0.00835 |
| +16.10 | 0.00838 | 0.00845 |
| +16.35 | 0.00837 | 0.00837 |
| +16.60 | 0.00832 | 0.0082 |
| +16.85 | 0.00822 | 0.00797 |
| +17.10 | 0.00809 | 0.00781 |
| +17.35 | 0.00796 | 0.00785 |
| +17.60 | 0.00792 | 0.00804 |
| +17.85 | 0.00805 | 0.00822 |
| +18.10 | 0.00826 | 0.00828 |
| +18.35 | 0.00833 | 0.00821 |
| +18.60 | 0.00818 | 0.0081 |
| +18.85 | 0.00792 | 0.00803 |
| +19.10 | 0.00764 | 0.00807 |

#### I

The curves' zero, the half height of MgI2's, lies at 592.06 eV on the scale with the file's constant. The cross-sections are in Mb per atom.

| Energy (eV) | Mg3TeI10 (S1) | MgI2 | TeI4 |
| --- | --- | --- | --- |
| -6.05 | 0.000041 | 0 | 0.000103 |
| -5.80 | 0.0000502 | 0 | 0.000121 |
| -5.55 | 0.0000647 | 0 | 0.000145 |
| -5.30 | 0.0000812 | 0.0000151 | 0.000178 |
| -5.05 | 0.000102 | 0.0000202 | 0.000223 |
| -4.80 | 0.000131 | 0.0000259 | 0.000289 |
| -4.55 | 0.000174 | 0.0000316 | 0.000392 |
| -4.30 | 0.000244 | 0.0000372 | 0.000572 |
| -4.05 | 0.000378 | 0.0000434 | 0.000938 |
| -3.80 | 0.000684 | 0.0000512 | 0.0018 |
| -3.55 | 0.00141 | 0.0000602 | 0.00378 |
| -3.30 | 0.00277 | 0.0000727 | 0.00703 |
| -3.05 | 0.0042 | 0.0000875 | 0.00986 |
| -2.80 | 0.00451 | 0.000106 | 0.0101 |
| -2.55 | 0.00361 | 0.000129 | 0.00821 |
| -2.30 | 0.00261 | 0.000156 | 0.00623 |
| -2.05 | 0.00199 | 0.00019 | 0.00484 |
| -1.80 | 0.00157 | 0.000234 | 0.00388 |
| -1.55 | 0.00123 | 0.000294 | 0.00306 |
| -1.30 | 0.000983 | 0.000381 | 0.00222 |
| -1.05 | 0.000849 | 0.000521 | 0.00144 |
| -0.80 | 0.000885 | 0.000786 | 0.000877 |
| -0.55 | 0.00123 | 0.00138 | 0.000564 |
| -0.30 | 0.00214 | 0.00269 | 0.000419 |
| -0.05 | 0.00369 | 0.00496 | 0.000359 |
| +0.20 | 0.00518 | 0.00732 | 0.000342 |
| +0.45 | 0.00562 | 0.00834 | 0.000354 |
| +0.70 | 0.00507 | 0.0079 | 0.0004 |
| +0.95 | 0.00427 | 0.00704 | 0.00051 |
| +1.20 | 0.00372 | 0.00628 | 0.000762 |
| +1.45 | 0.00364 | 0.00571 | 0.00126 |
| +1.70 | 0.00411 | 0.00553 | 0.00197 |
| +1.95 | 0.00492 | 0.0059 | 0.00266 |
| +2.20 | 0.0058 | 0.0068 | 0.00318 |
| +2.45 | 0.00674 | 0.00803 | 0.00368 |
| +2.70 | 0.00761 | 0.00923 | 0.00441 |
| +2.95 | 0.00818 | 0.0101 | 0.00536 |
| +3.20 | 0.00849 | 0.0105 | 0.00625 |
| +3.45 | 0.00872 | 0.0105 | 0.00684 |
| +3.70 | 0.00879 | 0.0101 | 0.00714 |
| +3.95 | 0.00859 | 0.00953 | 0.00728 |
| +4.20 | 0.00825 | 0.00891 | 0.00736 |
| +4.45 | 0.00803 | 0.00847 | 0.00742 |
| +4.70 | 0.0081 | 0.00837 | 0.00751 |
| +4.95 | 0.00837 | 0.00864 | 0.00767 |
| +5.20 | 0.00862 | 0.00908 | 0.00785 |
| +5.45 | 0.0087 | 0.0093 | 0.00791 |
| +5.70 | 0.00856 | 0.00909 | 0.00775 |
| +5.95 | 0.0082 | 0.00853 | 0.00745 |
| +6.20 | 0.00773 | 0.00778 | 0.00715 |
| +6.45 | 0.00726 | 0.00702 | 0.00693 |
| +6.70 | 0.00688 | 0.00647 | 0.00677 |
| +6.95 | 0.00659 | 0.00626 | 0.00666 |
| +7.20 | 0.00642 | 0.00642 | 0.00656 |
| +7.45 | 0.00637 | 0.00681 | 0.00646 |
| +7.70 | 0.0064 | 0.00709 | 0.00641 |
| +7.95 | 0.00639 | 0.00697 | 0.00652 |
| +8.20 | 0.0063 | 0.00651 | 0.00673 |
| +8.45 | 0.00622 | 0.00603 | 0.00683 |
| +8.70 | 0.0062 | 0.00577 | 0.00676 |
| +8.95 | 0.00625 | 0.00574 | 0.00664 |
| +9.20 | 0.00629 | 0.00591 | 0.00659 |
| +9.45 | 0.00627 | 0.00619 | 0.0066 |
| +9.70 | 0.00619 | 0.00632 | 0.00661 |
| +9.95 | 0.00614 | 0.00621 | 0.0066 |
| +10.20 | 0.00615 | 0.00609 | 0.00656 |
| +10.45 | 0.00621 | 0.00612 | 0.00649 |
| +10.70 | 0.0063 | 0.00625 | 0.00639 |
| +10.95 | 0.0064 | 0.00636 | 0.00632 |
| +11.20 | 0.00654 | 0.00641 | 0.0063 |
| +11.45 | 0.00673 | 0.00652 | 0.00631 |
| +11.70 | 0.00691 | 0.00675 | 0.00639 |
| +11.95 | 0.00699 | 0.00707 | 0.00655 |
| +12.20 | 0.00694 | 0.00736 | 0.00671 |
| +12.45 | 0.00684 | 0.00746 | 0.00682 |
| +12.70 | 0.00678 | 0.00734 | 0.00688 |
| +12.95 | 0.00679 | 0.00709 | 0.0069 |
| +13.20 | 0.00684 | 0.00691 | 0.00693 |
| +13.45 | 0.00687 | 0.0069 | 0.00697 |
| +13.70 | 0.00689 | 0.00699 | 0.00701 |
| +13.95 | 0.007 | 0.00706 | 0.00702 |
| +14.20 | 0.00718 | 0.00708 | 0.00702 |
| +14.45 | 0.00733 | 0.00708 | 0.007 |
| +14.70 | 0.00737 | 0.00707 | 0.007 |
| +14.95 | 0.00731 | 0.00704 | 0.00702 |
| +15.20 | 0.00718 | 0.00696 | 0.00705 |
| +15.45 | 0.00701 | 0.00686 | 0.00702 |
| +15.70 | 0.00688 | 0.00683 | 0.00694 |
| +15.95 | 0.00688 | 0.00697 |  |
| +16.20 |  | 0.0072 |  |
| +16.45 |  | 0.00746 |  |
| +16.70 |  | 0.00773 |  |
| +16.95 |  | 0.00798 |  |
| +17.20 |  | 0.00808 |  |
| +17.45 |  | 0.00795 |  |
| +17.70 |  | 0.00768 |  |
| +17.95 |  | 0.00746 |  |
| +18.20 |  | 0.0074 |  |
| +18.45 |  | 0.00743 |  |
| +18.70 |  | 0.00747 |  |
| +18.95 |  | 0.00746 |  |

| Element | Phase | Fitted shift (eV) | The fit's uncertainty (eV) | Difference of image energies (eV) |
| --- | --- | --- | --- | --- |
| Mg | Mg3TeI10 (S1) | -0.03 | 0.02 | 0.19 |
| Te | Mg3TeI10 (S1) | -0.01 | 0.01 | none |

| Element | Phase | Reference | Up to five most prominent maxima, in eV (height in Mb) | Misfit to the reference (%) | Shift that aligns them (eV) |
| --- | --- | --- | --- | --- | --- |
| Mg | Mg3TeI10 (S1) | MgI2 | +0.6 (1.05), +7.2 (0.191) | 5.4 | -0.03 ± 0.19 |
| Mg | MgI2 | MgI2 | +0.6 (0.99), +7.1 (0.209), +10.1 (0.175) | the reference |  |
| Te | Mg3TeI10 (S1) | TeI4 | +0.5 (0.0972) | 2.9 | -0.01 ± 0.05 |
| Te | TeI4 | TeI4 | +0.5 (0.0942) | the reference |  |
| I | Mg3TeI10 (S1) | MgI2 | -2.8 (0.00457), +0.4 (0.00563), +3.6 (0.0088), +5.4 (0.0087), +14.6 (0.00738) | 19.7 | shapes differ |
| I | MgI2 | MgI2 | +0.5 (0.00834), +3.3 (0.0105), +5.5 (0.0093), +7.8 (0.0071), +17.2 (0.00808) | the reference |  |
| I | TeI4 | MgI2 | -2.9 (0.0103), +5.4 (0.00792), +8.5 (0.00683) | 43.0 | shapes differ |

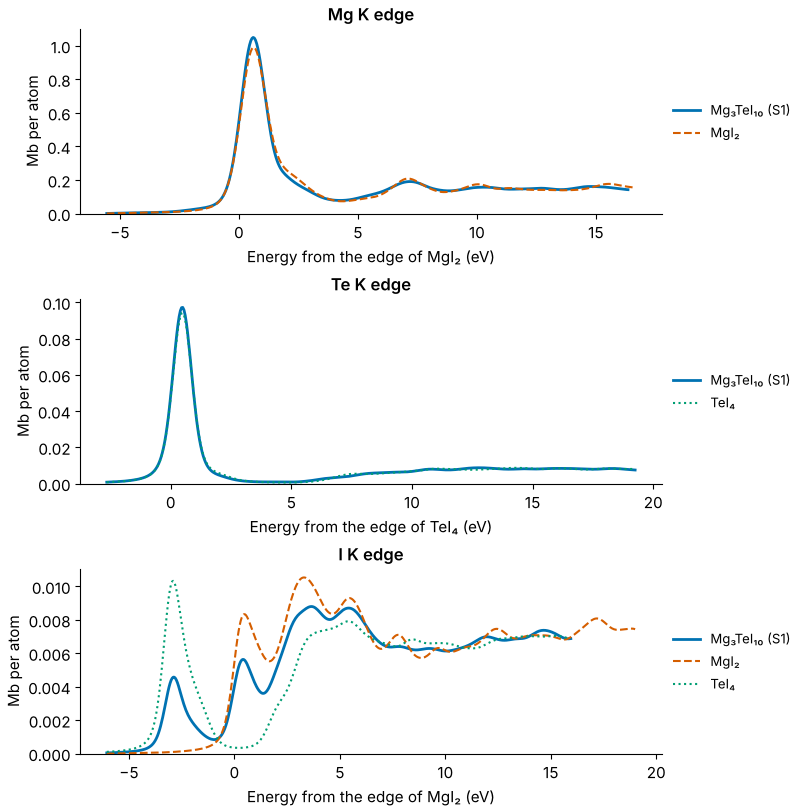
The K edges of a powder of Mg3TeI10 (S1) and of its competing phases, with a whole core hole, in r²SCAN. Lines are broadened by a Gaussian of 0.7 eV and a Lorentzian of 0.4 eV. The hole's lifetime isn't included, and would blur a heavy element's edge much more.

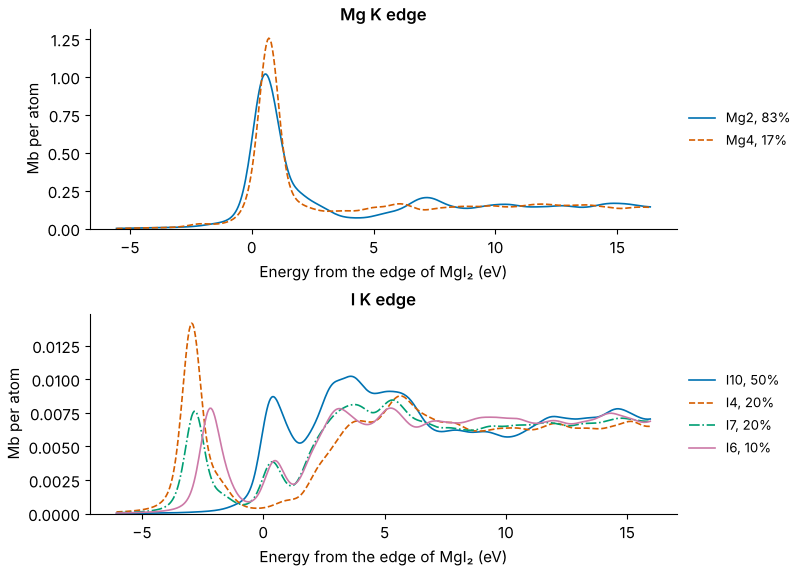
The K edges of single sites of Mg3TeI10 (S1), each with the share of the element's atoms that it stands for.

Each is the whole time from the start to the converged result. Like runs can differ several times over from one machine to another.

```
```

## Surface energies, cleavage and equilibrium shape of Mg₃TeI₁₀, polymorph S1

### Set-up

The slabs are cut from polymorph S1, as DFT relaxed it. Miller indices refer to the conventional P-1 cell with a = 7.225, b = 11.047 and c = 14.625 Å, α = 70.9°, β = 80.4° and γ = 70.9°.

A face's energy γ is what it costs to make a unit of its area, found from a slab with two faces: γ = (E_slab − N e_crystal)/2A, where the slab has N atoms and A is the area of one side. It sets which faces a crystal shows, where it cleaves, and how much small particles or thin films pay for their surface.

The many faces and cuts are ranked first in PET-MAD, an open machine-learned potential trained on r²SCAN, with the D3 dispersion correction added. The faces tried are the lattice's densest planes and those whose planes of atoms lie furthest apart. Each is cut between every two planes of atoms, through a plane whose atoms can be shared between the two sides, and along the path that breaks the weakest bonds, which needn't be flat. Every slab has the crystal's own composition. The lowest cuts are relaxed with their middle held, first in their own symmetry and then after a random shake of 0.1 Å.

### The ranking in PET-MAD

| Face | Spacing of lattice planes (Å) | Widest empty space between planes of atoms (Å) | Faces of its kind, with their opposites |
| --- | --- | --- | --- |
| (001) | 13.79 | 3.46 | 2 |
| (010) | 9.98 | 1.01 | 2 |
| (011) | 9.52 | 0.53 | 2 |
| (0 1 −1) | 7.16 | 0.36 | 2 |
| (100) | 6.81 | 0.35 | 2 |
| (111) | 6.66 | 0.53 | 2 |
| (012) | 6.66 | 1.25 | 2 |
| (110) | 6.60 | 0.55 | 2 |
| (101) | 6.28 | 0.57 | 2 |
| (1 0 −1) | 5.95 | 0.44 | 2 |
| (3 −1 0) | 2.09 | 1.80 | 2 |
| (342) | 2.09 | 1.80 | 2 |
| (052) | 2.09 | 1.52 | 2 |
| (214) | 2.72 | 1.25 | 2 |

For the cuts that were relaxed the program returned the following, with energies in J/m². Each relaxation has at most 90 steps, and a shake is kept only if it gains over 0.02 J/m² and 4%. A result is rejected if an atom moves over 3 Å, atoms come too close, the slab swells by 2.4 Å or its surface energy falls below −0.03 J/m², which may also drop a real reconstruction. Broken bonds are counted for one surface cell, whose area is given. A bond's cutoff is put in the widest gap among that pair's distances in the crystal, between 1.15 and 1.4 times the shortest, which gives 3.68 Å for Mg–I and 3.55 Å for Te–I.

| Face | Atoms | Area (Å²) | Like sides | Broken bonds | Largest move (Å) | As cut | Relaxed | Shaken |
| --- | --- | --- | --- | --- | --- | --- | --- | --- |
| (001) | 28 | 75.4 | no | none | 0.01 | 0.094 | 0.094 | 0.094 |
| (012) | 56 | 156.3 | yes | 4 Mg–I | 0.58 | 0.240 | 0.177 | 0.177 |
| (0 1 −1) | 56 | 145.4 | no | 4 Mg–I | 0.55 | 0.251 | 0.187 | 0.187 |
| (010) | 56 | 104.2 | yes | 4 Mg–I | 0.54 | 0.292 | 0.198 | 0.198 |
| (011) | 56 | 109.3 | no | 4 Mg–I | 0.55 | 0.287 | 0.199 | 0.199 |
| (0 1 −1) | 56 | 145.4 | no | 4 Mg–I | 0.57 | 0.255 | 0.200 | 0.200 |
| (011) | 56 | 109.3 | no | 4 Mg–I | 0.56 | 0.311 | 0.237 | 0.237 |
| (1 0 −1) | 112 | 349.6 | yes | 18 Mg–I | 2.37 | 0.420 | 0.256 | 0.256 |
| (100) | 56 | 152.7 | no | 8 Mg–I, 1 Te–I | 2.81 | 0.406 | 0.264 | 0.264 |
| (100) | 112 | 305.4 | no | 17 Mg–I, 1 Te–I | 2.56 | 0.435 | 0.272 | 0.272 |
| (010) | 56 | 104.2 | no | 6 Mg–I, 2 Te–I | 0.68 | 0.426 | 0.279 | 0.279 |
| (1 0 −1) | 56 | 174.8 | no | 9 Mg–I | 1.35 | 0.429 | 0.279 | 0.279 |
| (011) | 56 | 109.3 | no | 4 Mg–I, 1 Te–I | 2.05 | 0.419 | 0.280 | 0.280 |
| (110) | 56 | 157.7 | no | 9 Mg–I | 2.40 | 0.461 | 0.281 | 0.281 |
| (214) | 112 | 381.8 | no | 12 Mg–I, 4 Te–I | 1.14 | 0.345 | 0.282 | 0.282 |
| (010) | 56 | 104.2 | no | 1 Te–I, 4 Mg–I | 2.03 | 0.435 | 0.289 | 0.289 |
| (010) | 56 | 104.2 | no | 4 Mg–I, 1 Te–I | 2.07 | 0.433 | 0.290 | 0.290 |
| (052) | 140 | 498.2 | yes | 8 Te–I, 24 Mg–I | 0.94 | 0.479 | 0.295 | 0.295 |
| (1 0 −1) | 56 | 174.8 | no | 4 Te–I, 6 Mg–I | 0.83 | 0.416 | 0.303 | 0.303 |
| (011) | 112 | 218.6 | yes | 14 Mg–I, 4 Te–I | 1.99 | 0.552 | 0.304 | 0.303 |
| (001) | 28 | 75.4 | no | 3 Te–I, 1 Mg–I | 2.23 | 0.622 | 0.307 | 0.307 |
| (101) | 56 | 165.7 | no | 6 Mg–I, 4 Te–I | 0.93 | 0.430 | 0.310 | 0.310 |
| (3 −1 0) | 140 | 498.6 | yes | 6 Te–I, 24 Mg–I | 2.46 | 0.420 | 0.311 | 0.311 |
| (342) | 140 | 498.6 | yes | 6 Te–I, 24 Mg–I | 2.57 | 0.420 | 0.311 | 0.311 |
| (052) | 140 | 498.2 | no | 10 Te–I, 24 Mg–I | 0.86 | 0.461 | 0.317 | 0.317 |
| (111) | 56 | 156.3 | no | 6 Mg–I, 4 Te–I | 0.90 | 0.448 | 0.318 | 0.318 |
| (110) | 56 | 157.7 | no | 8 Mg–I, 2 Te–I | 2.89 | 0.495 | 0.319 | 0.319 |
| (100) | 56 | 152.7 | yes | 4 Te–I, 6 Mg–I | 0.77 | 0.451 | 0.321 | 0.321 |
| (110) | 56 | 157.7 | yes | 4 Te–I, 6 Mg–I | 0.79 | 0.446 | 0.322 | 0.322 |
| (1 0 −1) | 112 | 349.6 | yes | 2 Te–I, 18 Mg–I | 2.31 | 0.485 | 0.327 | 0.326 |
| (111) | 56 | 156.3 | no | 6 Mg–I, 4 Te–I | 0.84 | 0.450 | 0.329 | 0.329 |
| (110) | 56 | 157.7 | no | 8 Mg–I, 2 Te–I | 2.91 | 0.500 | 0.332 | 0.332 |
| (214) | 112 | 381.8 | no | 10 Mg–I, 8 Te–I | 2.02 | 0.408 | 0.332 | 0.324 |
| (111) | 112 | 312.5 | no | 18 Mg–I, 2 Te–I | 2.40 | 0.547 | 0.343 | 0.343 |
| (101) | 56 | 165.7 | no | 9 Mg–I, 1 Te–I | 2.28 | 0.540 | 0.343 | 0.343 |
| (342) | 140 | 498.6 | no | 20 Mg–I, 12 Te–I | 0.84 | 0.450 | 0.363 | 0.363 |
| (100) | 56 | 152.7 | no | 4 Te–I, 6 Mg–I | 2.58 | 0.520 | 0.364 (cut to 40 steps, as more were rejected) | rejected |
| (3 −1 0) | 140 | 498.6 | yes | 20 Mg–I, 12 Te–I | 0.49 | 0.453 | 0.365 | 0.365 |
| (342) | 140 | 498.6 | yes | 20 Mg–I, 12 Te–I | 0.39 | 0.453 | 0.365 | 0.365 |
| (111) | 56 | 156.3 | no | 9 Mg–I, 1 Te–I | 1.13 | 0.554 | 0.368 | 0.368 |
| (110) | 56 | 157.7 | yes | 6 Te–I, 6 Mg–I | 1.16 | 0.632 | 0.381 | 0.381 |
| (001) | 56 | 150.8 | yes | 12 Te–I, 6 Mg–I | 2.73 | 1.032 | 0.388 | 0.388 |
| (3 −1 0) | 140 | 498.6 | no | 20 Mg–I, 12 Te–I | 1.11 | 0.453 | 0.394 | 0.394 |
| (111) | 56 | 156.3 | no | 4 Te–I, 6 Mg–I | 0.96 | 0.490 | 0.395 | 0.395 |
| (3 −1 0) | 140 | 498.6 | no | 20 Mg–I, 12 Te–I | 2.19 | 0.483 | 0.410 (cut to 40 steps, as more were rejected) | rejected |
| (001) | 28 | 75.4 | no | 3 Mg–I | 2.25 | 0.574 | 0.429 | 0.429 |
| (001) | 28 | 75.4 | no | 3 Mg–I | 2.25 | 0.575 | 0.429 | 0.429 |
| (214) | 112 | 381.8 | yes | 8 Te–I, 10 Mg–I |  | 0.374 | rejected | rejected |
| (011) | 112 | 218.6 | yes | 10 Mg–I |  | 0.434 | rejected | rejected |
| (1 0 −1) | 56 | 174.8 | no | 3 Te–I, 8 Mg–I |  | 0.452 | rejected | rejected |
| (100) | 112 | 305.4 | no | 3 Te–I, 16 Mg–I |  | 0.456 | rejected | rejected |
| (0 1 −1) | 56 | 145.4 | no | 1 Te–I, 6 Mg–I |  | 0.457 | rejected | rejected |
| (1 0 −1) | 112 | 349.6 | no | 15 Mg–I, 7 Te–I |  | 0.472 | rejected | rejected |
| (342) | 140 | 498.6 | yes | 8 Te–I, 24 Mg–I |  | 0.481 | rejected | rejected |
| (012) | 56 | 156.3 | no | 8 Mg–I, 3 Te–I |  | 0.489 | rejected | rejected |
| (012) | 56 | 156.3 | no | 8 Mg–I, 3 Te–I |  | 0.489 | rejected | rejected |
| (0 1 −1) | 56 | 145.4 | no | 3 Te–I, 7 Mg–I |  | 0.498 | rejected | rejected |
| (0 1 −1) | 112 | 290.7 | no | 6 Te–I, 15 Mg–I |  | 0.501 | rejected | rejected |
| (012) | 56 | 156.3 | no | 3 Te–I, 6 Mg–I |  | 0.506 | rejected | rejected |
| (012) | 56 | 156.3 | yes | 6 Mg–I, 2 Te–I |  | 0.522 | rejected | rejected |
| (101) | 112 | 331.4 | no | 18 Mg–I, 2 Te–I |  | 0.531 | rejected | rejected |
| (101) | 56 | 165.7 | no | 9 Mg–I, 1 Te–I |  | 0.535 | rejected | rejected |
| (0 1 −1) | 112 | 290.7 | yes | 10 Mg–I, 4 Te–I |  | 0.556 | rejected | rejected |
| (101) | 112 | 331.4 | yes | 14 Mg–I, 8 Te–I |  | 0.570 | rejected | rejected |
| (111) | 112 | 312.5 | yes | 14 Mg–I, 8 Te–I |  | 0.592 | rejected | rejected |
| (100) | 112 | 305.4 | yes | 20 Mg–I |  | 0.629 | rejected | rejected |

A face's best cut is its lowest, though a tie within 5% goes to one with like sides, and then to the one with fewest atoms.

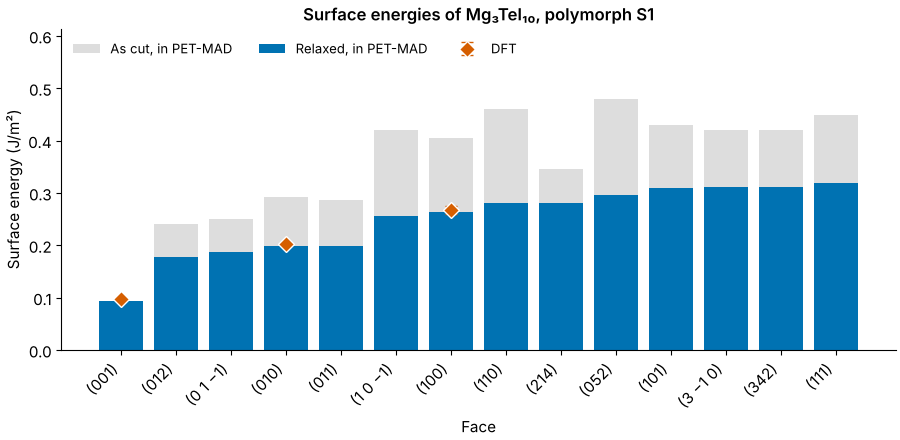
The energy of each face's best cut, before and after relaxing in PET-MAD, and in DFT for the faces that were run there, with their numerical errors where those are larger than the markers.

### The equilibrium shape

By Wulff's construction, the shape of least surface energy for its volume has each face at a distance from the centre in proportion to its γ. A face whose plane lies outside the others' doesn't appear. Where a slab's sides differ, both get their mean energy.

| Face | γ (J/m²) | Share of the area |
| --- | --- | --- |
| (001) | 0.094 | 50% |
| (012) | 0.177 | 3% |
| (0 1 −1) | 0.187 | 1% |
| (010) | 0.198 | 14% |
| (011) | 0.199 | 9% |
| (1 0 −1) | 0.256 | 3% |
| (100) | 0.264 | 11% |
| (110) | 0.281 | 8% |
| (214) | 0.282 | under 1% |
| (052) | 0.295 | none |
| (101) | 0.310 | none |
| (3 −1 0) | 0.311 | none |
| (342) | 0.311 | 1% |
| (111) | 0.318 | 1% |

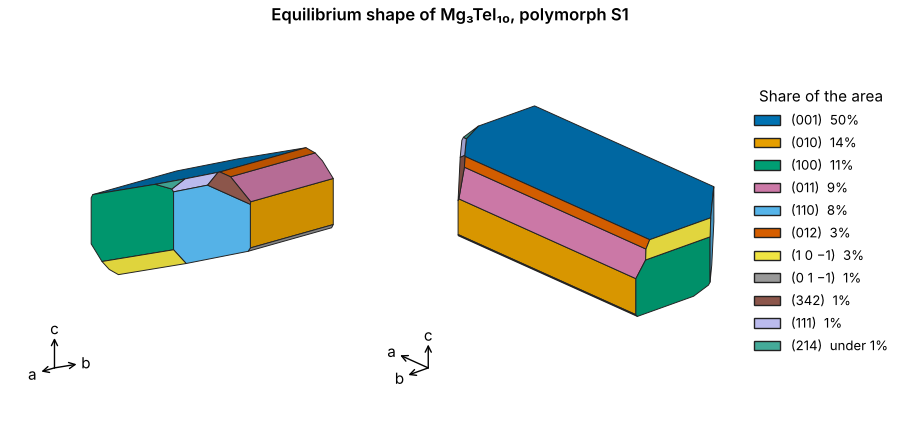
The equilibrium shape by Wulff's construction from PET-MAD's surface energies, seen from two directions. Faces that symmetry makes equal share a colour with their opposites, and the arrows are the cell's edges.

The mean over the area is Σ share × γ = 0.163 J/m², and the faces' spread about it is 45% of that. With the distances in units of γ, the shape has an area of 0.6922 and a volume of 0.03754, so its shape factor A/V^(2/3) is 6.17, against (36π)^(1/3) = 4.84 for a sphere. The crystal has 37.15 Å³ an atom, so a particle whose volume is that of a cube of side L has a surface energy per atom of 10.15 meV/Å² × 6.17 × 37.15 Å³/L, which is 47 meV for 5 nm, 12 meV for 20 nm and 2 meV for 100 nm.

### Slabs in DFT

The faces (001), (010) and (100) are calculated in r²SCAN+rVV10, in VASP with a 600 eV cutoff. Each run starts from PET-MAD's slab. After each DFT point, the next geometry is the least of PET-MAD's energy with its slope corrected to DFT's forces, within 0.2 Å.

#### The (001) face

The slab has 28 atoms in 1 repeat of the crystal, and as cut is 10.3 Å thick between its outermost atoms, with 14.3 Å of vacuum. Its surface cell is 7.225 by 11.047 Å at 70.9°, with an area of 75.42 Å², and its k-mesh is 3×2×1. The cut breaks no bond of the crystal's first shells. Its two sides differ, so a dipole correction is applied, and the energy is the mean of the two. The 10 atoms nearest the middle are held.

The crystal itself is calculated first, in a cell with the same surface vectors and a 3×2×2 mesh, so that errors of the mesh cancel. VASP printed:

```
  FREE ENERGIE OF THE ION-ELECTRON SYSTEM (eV)
  ---------------------------------------------------
  free  energy   TOTEN  =      -584.65092189 eV

  energy  without entropy=     -584.65092189  energy(sigma->0) =     -584.65092189

 POSITION                                       TOTAL-FORCE (eV/Angst)
 -----------------------------------------------------------------------------------
      3.56238      2.03661     10.36500        -0.000132     -0.000229     -0.000921
     -0.04066     -0.05639     10.37245        -0.001466      0.000937      0.000066
      3.55746     -2.14194     10.38762         0.001466     -0.000937     -0.000066
      7.17647      4.12062     10.38003        -0.000000      0.000000     -0.000000
      8.39637      6.22694      3.48429        -0.000000      0.000000     -0.000000
      3.56591      6.20463     10.39507         0.000132      0.000229      0.000921
      4.78421      3.85400      3.48418        -0.001432      0.033288     -0.003160
      4.78386      8.59987      3.48440         0.001432     -0.033288      0.003160
      2.36170     -0.04401     12.02599        -0.000269     -0.000749      0.005587
      4.76912     -0.05922      8.70771        -0.001437      0.001767     -0.007610
      5.93446      2.02881      5.21528        -0.010574     -0.011543      0.006858
      1.15510     -2.15432      8.73407         0.000269      0.000749     -0.005587
      2.31967     -0.01098      5.21623        -0.011550     -0.002184     -0.000523
      9.59309      8.30510      5.18885        -0.030614     -0.001849     -0.016820
      6.10832      6.22851      5.24127        -0.002682     -0.004350      0.011967
      7.19670      8.29609      1.77531         0.029976      0.008175      0.017223
      8.38353      6.21483      8.73123         0.002790     -0.001022     -0.005116
      2.37137      4.15778      5.19328        -0.029976     -0.008175     -0.017223
      7.19964      4.14877      1.77974         0.030614      0.001849      0.016820
      3.63691      2.02528      1.75236         0.011550      0.002184      0.000523
      5.96942      2.02641     12.02883        -0.002790      0.001022      0.005116
      0.02212     -0.01451      1.75331         0.010574      0.011543     -0.006858
      3.45975      6.22536      1.72731         0.002682      0.004350     -0.011967
     -1.25232     -2.13911     12.05236         0.001437     -0.001767      0.007610
      5.97843      6.20822     12.06417        -0.003386     -0.002024      0.008963
      1.14986      2.03302      8.69590         0.003386      0.002024     -0.008963
      4.77298      4.13342      8.72888        -0.001238     -0.002290     -0.003749
      2.35531      4.10782     12.03119         0.001238      0.002290      0.003749
 -----------------------------------------------------------------------------------
    total drift:                                0.000358      0.000169      0.000094
```

Its 28 atoms have −584.6509 eV, or −20.88039 eV each, and its largest force is 0.036 eV/Å. Those leftover forces are taken off the slab's, and the work that they do is added back to its energy, so that only the face moves the atoms.

The slab's point 1:

```
       N       E                     dE             d eps       ncg     rms          rms(c)
DAV:   1    -0.585228222507E+03   -0.58523E+03   -0.93726E+00  1080   0.924E+00    0.655E+00
DAV:   2    -0.584303972358E+03    0.92425E+00   -0.22973E+00  1050   0.342E+00    0.114E+01
DAV:   3    -0.584222151131E+03    0.81821E-01   -0.15126E-01  1155   0.831E-01    0.107E+01
DAV:   4    -0.583874989419E+03    0.34716E+00   -0.19064E-01  1185   0.107E+00    0.806E+00
DAV:   5    -0.583711716297E+03    0.16327E+00   -0.48186E-01  1125   0.153E+00    0.262E+00
DAV:   6    -0.583730777737E+03   -0.19061E-01   -0.14257E-01  1110   0.687E-01    0.104E+00
DAV:   7    -0.583726444533E+03    0.43332E-02   -0.11729E-02  1125   0.329E-01    0.101E+00
DAV:   8    -0.583726534836E+03   -0.90303E-04   -0.51172E-03  1245   0.167E-01    0.114E+00
DAV:   9    -0.583726513622E+03    0.21214E-04   -0.45544E-04  1080   0.649E-02    0.885E-01
DAV:  10    -0.583726964437E+03   -0.45081E-03   -0.38156E-04  1095   0.801E-02    0.615E-01
DAV:  11    -0.583727524189E+03   -0.55975E-03   -0.47405E-04  1020   0.925E-02    0.376E-01
DAV:  12    -0.583728214315E+03   -0.69013E-03   -0.46043E-04   975   0.883E-02    0.188E-01
DAV:  13    -0.583728715186E+03   -0.50087E-03   -0.54427E-04   960   0.926E-02    0.307E-02
DAV:  14    -0.583729265710E+03   -0.55052E-03   -0.44592E-04  1020   0.694E-02    0.105E-01
DAV:  15    -0.583729283763E+03   -0.18053E-04   -0.58705E-05  1230   0.199E-02    0.106E-01
DAV:  16    -0.583729314833E+03   -0.31071E-04   -0.38803E-06   780   0.845E-03    0.101E-01
DAV:  17    -0.583729524372E+03   -0.20954E-03   -0.24133E-04  1005   0.378E-02    0.921E-02
DAV:  18    -0.583729542124E+03   -0.17752E-04   -0.12025E-05   945   0.883E-03    0.842E-02
DAV:  19    -0.583729590938E+03   -0.48814E-04   -0.10881E-05   840   0.904E-03    0.499E-02
DAV:  20    -0.583729622555E+03   -0.31617E-04   -0.69129E-06   855   0.767E-03    0.388E-02
DAV:  21    -0.583729655911E+03   -0.33357E-04   -0.70237E-06   750   0.618E-03    0.391E-02
DAV:  22    -0.583729687158E+03   -0.31247E-04   -0.30708E-06   810   0.480E-03    0.231E-02
DAV:  23    -0.583729723358E+03   -0.36200E-04   -0.51551E-06   825   0.494E-03    0.259E-02
DAV:  24    -0.583729749167E+03   -0.25809E-04   -0.28282E-06   825   0.345E-03    0.261E-02
DAV:  25    -0.583729765295E+03   -0.16127E-04   -0.88589E-07   735   0.237E-03    0.239E-02
DAV:  26    -0.583729787129E+03   -0.21834E-04   -0.13084E-06   810   0.296E-03    0.161E-02
DAV:  27    -0.583729798186E+03   -0.11057E-04   -0.86752E-07   795   0.210E-03    0.148E-02
DAV:  28    -0.583729805106E+03   -0.69207E-05   -0.35931E-07   780   0.169E-03
   1 F= -.58372981E+03 E0= -.58372981E+03  d E =-.131843E-10

  FREE ENERGIE OF THE ION-ELECTRON SYSTEM (eV)
  ---------------------------------------------------
  free  energy   TOTEN  =      -583.72980511 eV

  energy  without entropy=     -583.72980511  energy(sigma->0) =     -583.72980511

 dipolmoment           0.000000      0.000000     -0.016794 electrons x Angstroem

 POSITION                                       TOTAL-FORCE (eV/Angst)
 -----------------------------------------------------------------------------------
      8.39870      6.22679      8.92145         0.006751     -0.000022      0.003355
      3.56529      2.03650     15.79550         0.001246      0.000361      0.006756
     10.79048     10.38004     15.80550         0.005158      0.003126      0.001109
      7.17227      4.12586     15.81343         0.003831     -0.005299      0.002876
      7.17202      8.29278     15.82236        -0.003807      0.003753      0.000914
      3.56816      6.20982     15.83008         0.001403     -0.005593      0.001375
      4.78784      3.85863      8.91079        -0.010353      0.002114      0.053469
      4.78783      8.59382      8.91208        -0.007184     -0.000800      0.057718
      3.45591      6.22471      7.15734        -0.016637      0.004553     -0.036705
      3.63913      2.02465      7.18895         0.011142     -0.003053     -0.003914
      3.63735     10.42437      7.19037         0.009125      0.014195     -0.014809
      7.19563      8.29816      7.21313         0.047921      0.000105     -0.002167
      7.19838      4.14568      7.21770         0.049406      0.008241     -0.003796
      9.59309      8.30510     10.62154        -0.015468     -0.003637     -0.025298
      2.37137      4.15778     10.62596        -0.014341     -0.007163     -0.026868
      5.93446      2.02881     10.64796        -0.028731      0.020592     -0.017530
      5.93116     10.42859     10.64891        -0.030082     -0.036426     -0.025430
      6.10832      6.22851     10.67396        -0.008814     -0.006206      0.008569
      1.14986      2.03302     14.12859         0.010996      0.003271      0.017300
      8.38061     10.38035     14.14039        -0.014284      0.005052     -0.010321
      4.77298      4.13342     14.16156        -0.015126     -0.004211     -0.004575
      8.38353      6.21483     14.16392         0.012555     -0.011928     -0.009399
      4.76659      8.28525     14.16676         0.010555      0.012107     -0.008257
      5.97357     10.39357     17.46557         0.003232     -0.001972      0.002899
      5.97544      2.02704     17.46116        -0.004197      0.002446      0.010215
      2.35634      4.11020     17.47165         0.003110      0.007834      0.002436
      9.58241      8.30241     17.47925        -0.001684     -0.001113      0.009540
      5.97684      6.20755     17.49188        -0.005724     -0.000326      0.010539
 -----------------------------------------------------------------------------------
    total drift:                               -0.000101      0.000161      0.001110
```

The slab's point 2, which is its lowest:

```
       N       E                     dE             d eps       ncg     rms          rms(c)
DAV:   1    -0.583729062028E+03   -0.58373E+03   -0.14815E-01  1110   0.742E-01    0.204E-01
DAV:   2    -0.583730177468E+03   -0.11154E-02   -0.67695E-03  1020   0.191E-01    0.984E-02
DAV:   3    -0.583730117351E+03    0.60117E-04   -0.31834E-04  1215   0.454E-02    0.718E-02
DAV:   4    -0.583730083902E+03    0.33449E-04   -0.75390E-05  1095   0.296E-02    0.454E-02
DAV:   5    -0.583730084459E+03   -0.55666E-06   -0.87049E-05  1275   0.239E-02    0.259E-02
DAV:   6    -0.583730086338E+03   -0.18799E-05   -0.26138E-05  1080   0.132E-02
   1 F= -.58373009E+03 E0= -.58373009E+03  d E =-.707896E-22

  FREE ENERGIE OF THE ION-ELECTRON SYSTEM (eV)
  ---------------------------------------------------
  free  energy   TOTEN  =      -583.73008634 eV

  energy  without entropy=     -583.73008634  energy(sigma->0) =     -583.73008634

 dipolmoment           0.000000      0.000000     -0.022683 electrons x Angstroem

 POSITION                                       TOTAL-FORCE (eV/Angst)
 -----------------------------------------------------------------------------------
      8.39889      6.22644      8.91600        -0.000672     -0.000090      0.001050
      3.56729      2.03735     15.79871        -0.000453      0.000111     -0.000908
     10.79250     10.38067     15.80617        -0.001244      0.001917      0.000123
      7.17362      4.12471     15.81459         0.000080     -0.000120      0.000124
      7.17064      8.29396     15.82189         0.001409     -0.000413      0.000111
      3.56826      6.20881     15.82971         0.000351      0.000285      0.000913
      4.78647      3.85485      8.91463        -0.005633      0.032104      0.001056
      4.78624      8.59784      8.91550        -0.002414     -0.032834      0.007289
      3.45119      6.22438      7.15162         0.004896      0.004455     -0.009549
      3.64065      2.02048      7.19076         0.010911      0.001560     -0.000198
      3.63826     10.42612      7.18932         0.009896      0.012209     -0.008199
      7.19541      8.29511      7.20874         0.030623      0.007305      0.016356
      7.19843      4.14739      7.21327         0.031336      0.002508      0.015996
      9.59309      8.30510     10.62154        -0.022682     -0.004459     -0.022785
      2.37137      4.15778     10.62596        -0.021509     -0.006223     -0.023468
      5.93446      2.02881     10.64796        -0.018277      0.004433     -0.001253
      5.93116     10.42859     10.64891        -0.021260     -0.021084     -0.011052
      6.10832      6.22851     10.67396        -0.002735     -0.005924      0.003594
      1.14986      2.03302     14.12859         0.014266      0.003938      0.022442
      8.38061     10.38035     14.14039        -0.012476      0.009003     -0.005711
      4.77298      4.13342     14.16156        -0.012657     -0.006870     -0.000967
      8.38353      6.21483     14.16392         0.011498     -0.012456     -0.006837
      4.76659      8.28525     14.16676         0.009323      0.012803     -0.008556
      5.97488     10.39426     17.46598        -0.000046     -0.001447      0.005883
      5.97637      2.02783     17.46404        -0.002759      0.000734      0.005004
      2.35711      4.11226     17.47260         0.001453      0.002598      0.003775
      9.58147      8.30330     17.47895         0.001618     -0.002264      0.007263
      5.97606      6.20838     17.49204        -0.002841     -0.001778      0.008504
 -----------------------------------------------------------------------------------
    total drift:                               -0.000658     -0.000748     -0.004322
```

For each point the relaxation's driver returned the following. Its force is the largest on a free atom, after the crystal's are taken off.

| Point | Energy (eV) | Work added back (eV) | Largest force (eV/Å) | Surface energy (J/m²) | Expected further fall (J/m²) | Electronic cycles |
| --- | --- | --- | --- | --- | --- | --- |
| 1 | −583.7298 | 0.0005 | 0.065 | 0.0979 | 0.0001 | 28 |
| 2 | −583.7301 | 0.0002 | 0.006 | 0.0978 | 0.0000 | 6 |

At the lowest point, γ = (E_slab + W − N e_crystal)/2A = (−583.7301 + (0.0002) − 28 × (−20.88039))/(2 × 75.42) = 0.00611 eV/Å², or 0.098 J/m². PET-MAD gave 0.094. The largest force on a held atom is 0.03 eV/Å. The relaxation ends here, since the forces on free atoms are under 0.04 eV/Å.

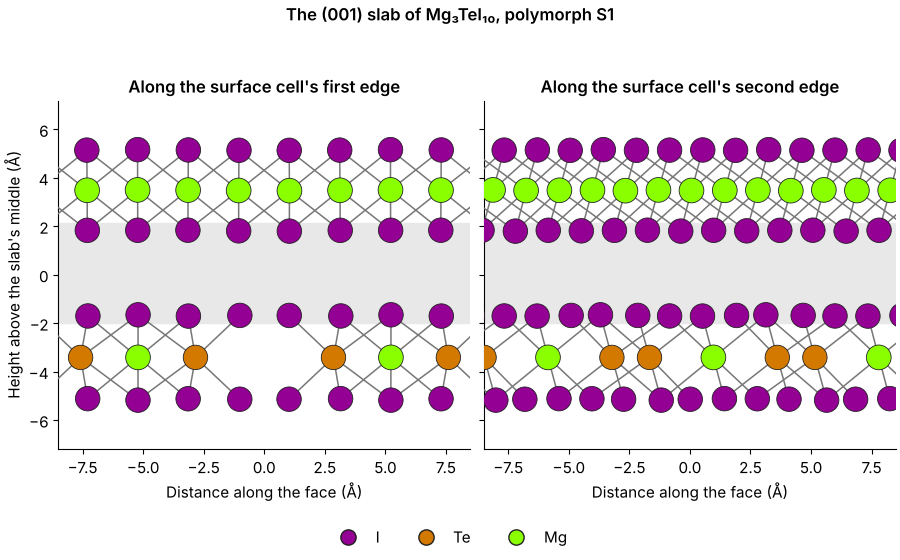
The (001) slab at its lowest point in DFT, seen edge on from two directions, with vacuum above and below. The grey band spans the atoms that were held where the crystal has them.

To test the thickness, the same cut is relaxed in PET-MAD with more repeats and a deeper skin of free atoms, in the cut's own symmetry. It returned:

| Atoms | Thickness (Å) | Energy (eV) | Crystal's energy per atom (eV) | γ (J/m²) |
| --- | --- | --- | --- | --- |
| 28 | 10.34 | −76.1862 | −2.752505 | 0.0939 |
| 56 | 24.13 | −153.2533 | −2.752505 | 0.0942 |
| 84 | 37.92 | −230.3241 | −2.752505 | 0.0941 |

To test the mesh, the first point is run again on 4×3×1, with the crystal on 4×3×2. The crystal's energy and then the slab's:

```
  FREE ENERGIE OF THE ION-ELECTRON SYSTEM (eV)
  ---------------------------------------------------
  free  energy   TOTEN  =      -584.65334875 eV

  energy  without entropy=     -584.65334875  energy(sigma->0) =     -584.65334875

  FREE ENERGIE OF THE ION-ELECTRON SYSTEM (eV)
  ---------------------------------------------------
  free  energy   TOTEN  =      -583.73214267 eV

  energy  without entropy=     -583.73214267  energy(sigma->0) =     -583.73214267
```

With 0.0005 eV of work added back, they give 0.0979 J/m² against 0.0979, a change of 0.0000.

Once relaxed it has I outermost. The atom that moved most is I 9, by 0.01 Å. The atoms are numbered in the order of VASP's output. In the table x and y lie in the face and z is the height above the slab's middle, all in Å. The move is from the atom's place in the crystal, and a positive outward move is away from the middle. Neighbours are counted out to the bonds' cutoffs.

| Atom | x | y | z | Move | Outward | Neighbours in the crystal, as cut and relaxed |
| --- | --- | --- | --- | --- | --- | --- |
| Mg 1 | 8.399 | 6.226 | −3.412 | 0.003 | +0.001 | 6, 6, 6 |
| Mg 2 | 3.567 | 2.037 | 3.470 | 0.005 | +0.001 | 6, 6, 6 |
| Mg 3 | 10.793 | 10.381 | 3.478 | 0.004 | +0.001 | 6, 6, 6 |
| Mg 4 | 7.174 | 4.125 | 3.486 | 0.005 | +0.002 | 6, 6, 6 |
| Mg 5 | 7.171 | 8.294 | 3.493 | 0.004 | +0.002 | 6, 6, 6 |
| Mg 6 | 3.568 | 6.209 | 3.501 | 0.005 | +0.002 | 6, 6, 6 |
| Te 7 | 4.786 | 3.855 | −3.414 | 0.003 | +0.002 | 6, 6, 6 |
| Te 8 | 4.786 | 8.598 | −3.413 | 0.004 | +0.002 | 6, 6, 6 |
| I 9 | 3.451 | 6.224 | −5.177 | 0.012 | +0.008 | 3, 3, 3 |
| I 10 | 3.641 | 2.020 | −5.138 | 0.008 | −0.006 | 1, 1, 1 |
| I 11 | 3.638 | 10.426 | −5.139 | 0.006 | −0.003 | 1, 1, 1 |
| I 12 | 7.195 | 8.295 | −5.120 | 0.002 | −0.001 | 2, 2, 2 |
| I 13 | 7.198 | 4.147 | −5.115 | 0.002 | −0.001 | 2, 2, 2 |
| I 14 | 9.593 | 8.305 | −1.707 | held |  | 2, 2, 2 |
| I 15 | 2.371 | 4.158 | −1.702 | held |  | 2, 2, 2 |
| I 16 | 5.934 | 2.029 | −1.680 | held |  | 1, 1, 1 |
| I 17 | 5.931 | 10.429 | −1.680 | held |  | 1, 1, 1 |
| I 18 | 6.108 | 6.229 | −1.654 | held |  | 3, 3, 3 |
| I 19 | 1.150 | 2.033 | 1.800 | held |  | 3, 3, 3 |
| I 20 | 8.381 | 10.380 | 1.812 | held |  | 3, 3, 3 |
| I 21 | 4.773 | 4.133 | 1.833 | held |  | 3, 3, 3 |
| I 22 | 8.384 | 6.215 | 1.835 | held |  | 3, 3, 3 |
| I 23 | 4.767 | 8.285 | 1.838 | held |  | 3, 3, 3 |
| I 24 | 5.975 | 10.394 | 5.138 | 0.008 | +0.007 | 3, 3, 3 |
| I 25 | 5.976 | 2.028 | 5.136 | 0.008 | +0.003 | 3, 3, 3 |
| I 26 | 2.357 | 4.112 | 5.144 | 0.010 | +0.009 | 3, 3, 3 |
| I 27 | 9.581 | 8.303 | 5.151 | 0.007 | −0.006 | 3, 3, 3 |
| I 28 | 5.976 | 6.208 | 5.164 | 0.005 | −0.005 | 3, 3, 3 |

These are the cut slab's bonds that have an atom within 2 Å of the outermost ones, with the same pairs of atoms after relaxing.

| Bond | Count | Mean and range as cut (Å) | Relaxed (Å) |
| --- | --- | --- | --- |
| Mg–I | 36 | 2.926 (2.88 to 2.94) | 2.926 (2.88 to 2.94) |
| Te–I | 12 | 2.991 (2.77 to 3.24) | 2.992 (2.76 to 3.24) |

The surface stress f is the face's pull on the crystal along it. VASP printed these stresses for the slab's lowest point and then for the crystal, where a negative one is tension. x and y are those of the coordinates above, in which the surface cell's edges are (7.225, 0.000) and (3.611, 10.440) Å.

```
  Direction    XX          YY          ZZ          XY          YZ          ZX
  in kB      -0.04677    -0.13440    -0.04763    -0.01672    -0.05481    -0.23021

  Direction    XX          YY          ZZ          XY          YZ          ZX
  in kB      -0.25050    -0.30319    -0.09782    -0.04236     0.00922    -0.31414
```

With the slab's cell of 1859.7 Å³, and the 1040.2 Å³ that its atoms fill in the crystal, f = −0.01 (σ_slab V_slab − σ_crystal V_crystal)/2A in N/m. So f_xx = −0.01 × (−0.047 × 1859.7 − (−0.251) × 1040.2)/(2 × 75.42) = −0.01 N/m, and likewise f_yy = 0.00 and f_xy = 0.00. Its principal values are −0.01 and 0.00 N/m. A positive value means that the face would shrink, and each is the mean of the slab's two sides.

At point 1, one step from the lowest, the slab's stress was:

```
  Direction    XX          YY          ZZ          XY          YZ          ZX
  in kB       0.00650    -0.12361     0.03659    -0.01608    -0.03613    -0.26251
```

That step changes a principal value by at most 0.01 N/m.

At the starting geometry the slab's stress and the crystal's on the finer mesh were:

```
  Direction    XX          YY          ZZ          XY          YZ          ZX
  in kB       0.00112    -0.14358     0.04976    -0.01747    -0.02586    -0.26321

  Direction    XX          YY          ZZ          XY          YZ          ZX
  in kB      -0.24875    -0.34129    -0.07621    -0.04320     0.02637    -0.31536
```

There f_xx, f_yy and f_xy are −0.02, −0.01 and 0.00 N/m on the usual mesh, and −0.02, −0.01 and 0.00 on the finer. The largest change of a principal value is 0.00 N/m.

The error bar of this face's principal stresses, in N/m, is 0.007 for the last step and 0.001 for the mesh, which combine as √(0.007² + 0.001²) = 0.007. It leaves out the thickness and the held atoms.

By Tersoff and Hamann's rule, an STM's current follows the density of the states between the Fermi level and the bias, at the tip. The tip is set to follow the density that those states have on average 2.5 Å above the outermost atom, or 8 times their largest near 5 Å if that is more. From VASP's partial densities the program returned:

| States | Window on the slab's zero (eV) | Levels in it | Density followed (e/Å³) | Lowest and highest tip (Å) | Corrugation (Å) |
| --- | --- | --- | --- | --- | --- |
| filled | −2.16 to −1.65 | 31 | 4.88e−05 | 1.59 and 2.95 | 1.36 |
| empty | 0.43 to 0.94 | 21 | 3.02e−06 | 1.69 and 2.90 | 1.21 |

The tip is kept between −2.0 and 5 Å. An image that rests on few levels depends on the k-mesh. A crystal with a gap would have to be doped, or be a thin film on a conductor, to be imaged.

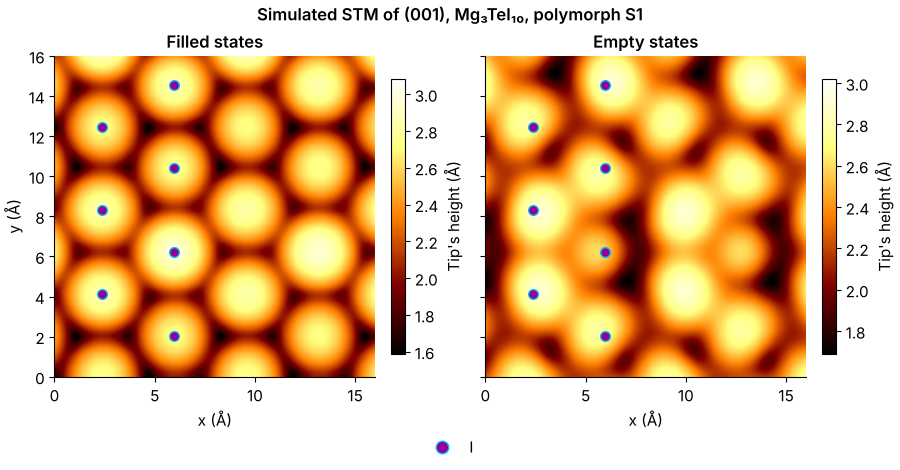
The (001) slab's upper side in a simulated constant-current STM, from its filled and empty states within 0.5 eV of the gap. Heights are from the outermost atom, and the atoms within 1.2 Å of that are marked in the left half.

#### The (010) face

The slab has 56 atoms in 2 repeats of the crystal, and as cut is 19.0 Å thick between its outermost atoms, with 14.3 Å of vacuum. Its surface cell is 7.225 by 14.625 Å at 80.4°, with an area of 104.18 Å², and its k-mesh is 3×2×1. The cut breaks 4 Mg–I bonds in each surface cell. For speed the projectors are applied in real space, here and in the crystal's run. A symmetry turns one side into the other, so the slab has no dipole. The 22 atoms nearest the middle are held.

The crystal itself is calculated first, in a cell with the same surface vectors and a 3×2×2 mesh, so that errors of the mesh cancel. VASP printed:

```
  FREE ENERGIE OF THE ION-ELECTRON SYSTEM (eV)
  ---------------------------------------------------
  free  energy   TOTEN  =      -584.66770986 eV

  energy  without entropy=     -584.66770986  energy(sigma->0) =     -584.66770986

 POSITION                                       TOTAL-FORCE (eV/Angst)
 -----------------------------------------------------------------------------------
      8.44194      9.66553      4.99136         0.000422      0.001150     -0.000337
      4.83891      9.04698      2.99184        -0.001580      0.000583      0.000823
      8.43702      8.42322      1.00169         0.001580     -0.000583     -0.000823
      4.83138     10.25995      6.98886         0.000000     -0.000000      0.000000
      3.61149      3.04969      6.98886         0.000000     -0.000000      0.000000
      8.44547     10.85437      8.98636        -0.000422     -0.001150      0.000337
      7.22399      2.35660      4.71941        -0.009391      0.019500      0.030228
      7.22365      3.74278      9.25832         0.009391     -0.019500     -0.030228
      7.24126      7.46918      3.48673         0.005437      0.003365      0.012828
      9.64869     10.63828      2.50282        -0.011296     -0.032346      0.024263
      3.58937     14.58834      3.47953        -0.006902     -0.020190     -0.016176
      6.03467     10.00102      0.50681        -0.005437     -0.003365     -0.012828
      7.19924     13.99155      1.52900        -0.013489      0.020305     -0.027490
      7.24799     16.44709      9.47433        -0.025140      0.010105      0.013797
     10.98789     15.79032      7.50363        -0.004988     -0.013926     -0.019185
      9.63648      5.28859      8.46852         0.030047      0.000931      0.006195
      6.03843     12.44860      8.51006         0.002364      0.006197     -0.008401
      7.25094     15.23131      5.50920        -0.030047     -0.000931     -0.006195
      2.41476      4.07280      4.50340         0.025140     -0.010105     -0.013797
      6.07669      3.47865      2.46454         0.013489     -0.020305      0.027490
      3.62433      8.07129      5.46766        -0.002364     -0.006197      0.008401
      2.46190      2.88187      0.51401         0.006902      0.020190      0.016176
      5.89953      4.72957      6.47410         0.004988      0.013926      0.019185
      3.62724      6.83193      1.49072         0.011296      0.032346     -0.024263
     10.85799      9.25912      9.47738         0.006601     -0.010298     -0.009796
      6.02942     11.26077      4.50034        -0.006601      0.010298      0.009796
      9.65254     11.84282      6.51876        -0.003514      0.009929      0.012393
      7.23487      8.67707      7.45897         0.003514     -0.009929     -0.012393
 -----------------------------------------------------------------------------------
    total drift:                                0.000665      0.000003     -0.000185
```

Its 28 atoms have −584.6677 eV, or −20.88099 eV each, and its largest force is 0.042 eV/Å. Those leftover forces are taken off the slab's, and the work that they do is added back to its energy, so that only the face moves the atoms.

The slab's point 1:

```
       N       E                     dE             d eps       ncg     rms          rms(c)
DAV:   1    -0.116668855597E+04   -0.11667E+04   -0.18913E-05  1515   0.106E-02    0.741E-03
DAV:   2    -0.116668855559E+04    0.37568E-06   -0.48299E-06  1260   0.465E-03    0.639E-03
DAV:   3    -0.116668855510E+04    0.49328E-06   -0.57009E-07  1245   0.213E-03    0.650E-03
DAV:   4    -0.116668855384E+04    0.12551E-05   -0.37109E-07  1185   0.329E-03    0.522E-03
DAV:   5    -0.116668855339E+04    0.45539E-06   -0.18533E-06  1260   0.412E-03
   1 F= -.11666886E+04 E0= -.11666886E+04  d E =-.718401E-12

  FREE ENERGIE OF THE ION-ELECTRON SYSTEM (eV)
  ---------------------------------------------------
  free  energy   TOTEN  =     -1166.68855339 eV

  energy  without entropy=    -1166.68855339  energy(sigma->0) =    -1166.68855339

 POSITION                                       TOTAL-FORCE (eV/Angst)
 -----------------------------------------------------------------------------------
      4.84977      9.20945      8.20056        -0.013384      0.039390      0.024866
      8.44426      9.61307      9.50191         0.010721      0.029071      0.044808
      4.83130     10.28173     11.74617         0.002205     -0.007782     -0.015356
      3.61724      3.05940     11.67454         0.000194     -0.002750     -0.013311
      8.44547     10.85437     13.68182        -0.000261     -0.029925     -0.081792
      4.82385     11.47291     15.68134        -0.000154      0.000394      0.010097
      8.45039     12.09667     17.67149         0.000553     -0.006223     -0.012608
      4.82877     12.71521     19.67102        -0.000126      0.024489      0.080816
      8.44294     13.28785     21.60667        -0.003017      0.001791      0.012319
      7.21722      6.08967     21.67830        -0.000981     -0.003708      0.010772
      4.82998     13.95651     23.85092        -0.011829     -0.034931     -0.047914
      8.42447     14.36013     25.15228         0.011833     -0.044076     -0.026603
      7.23425      2.34330      9.37657        -0.039074      0.036161      0.027487
      7.22365      3.74278     13.95378        -0.018542     -0.016112     -0.083717
      3.61081      5.40628     19.39906         0.030286      0.018763      0.050356
      3.60021      6.80577     23.97627         0.032078     -0.056212     -0.014284
      6.08957      3.44323      7.10511         0.025898     -0.049227      0.054541
      2.68185     10.41070      7.10700        -0.019146     -0.009642     -0.039724
      1.09554      0.12225      8.13367        -0.010829      0.004923      0.010126
      7.02392      7.63080      7.94114         0.023988     -0.006048     -0.034501
      6.13458     11.42609      9.27653         0.007563     -0.062119     -0.024886
      2.41176      4.07468      9.17501        -0.006870      0.011686     -0.010231
      3.53772      7.99055     10.31700        -0.000585      0.008480     -0.074966
      4.81325      0.83023     10.19409        -0.037013     -0.011882     -0.022699
      5.91198      4.72133     11.15571         0.039735      0.022895      0.035984
      2.45287     11.80675     11.20033        -0.011915     -0.000379     -0.024046
      7.21160      8.69787     12.10869         0.011260     -0.017343     -0.013509
      1.32361      1.37776     12.17272         0.008338      0.016025     -0.028539
      2.41182      5.28859     13.16398         0.034390     -0.012179      0.052159
      6.03843     12.44860     13.20553         0.022231      0.113561      0.068379
      4.80821      2.02658     14.16979        -0.009058      0.013316     -0.026658
      3.63333      9.25912     14.17284        -0.028420     -0.034244      0.126418
      2.42149     13.05071     15.18646        -0.028643      0.027024      0.013978
      6.07339      5.93155     15.19366         0.020215     -0.019991      0.004246
      7.23873      9.88161     16.17037         0.019343     -0.063662     -0.017064
      1.14628      2.62073     16.20865        -0.027800     -0.002438     -0.014446
      2.46352      6.52834     17.14419         0.005718     -0.001457      0.003187
      6.03551     13.68797     17.18247         0.008142      0.011707      0.030424
      4.76107      3.21751     18.15918        -0.014596     -0.001543      0.014008
      3.62809     10.51887     18.16638         0.014392      0.016343      0.011253
      9.64091     14.31046     19.17999         0.004266      0.055341     -0.118940
      6.02625      7.12249     19.18305         0.014763     -0.016757     -0.019460
      7.23581     11.12098     20.14731        -0.038130     -0.088949     -0.114243
      1.19798      3.86048     20.18886        -0.034485      0.049737     -0.017982
      2.28618      7.77131     21.18012        -0.001298      0.019011      0.022445
      3.62286      0.45120     21.24415         0.038381     -0.048386      0.014102
      3.59671     11.76283     22.15251        -0.005172      0.006813      0.030617
      4.92248      4.42774     22.19713         0.014405     -0.012846      0.013069
      6.02121      8.31884     23.15875         0.025391     -0.021305      0.011205
      7.29673      1.15852     23.03584         0.061952     -0.014328      0.027952
      1.19804      5.07439     24.17783        -0.021893      0.012118      0.013107
      7.13966     12.14349     24.07631        -0.041625      0.058267      0.041229
      3.81054      1.51827     25.41170        -0.031380      0.014856      0.011613
      2.51425      9.02681     25.21916         0.001812      0.016323      0.021581
      3.36773     13.15888     26.24584        -0.021495      0.012984      0.017272
      4.74489      5.70584     26.24773        -0.012339      0.054974     -0.012937
 -----------------------------------------------------------------------------------
    total drift:                                0.042132      0.158448      0.061705
```

The slab's point 2, which is its lowest:

```
       N       E                     dE             d eps       ncg     rms          rms(c)
DAV:   1    -0.116657442919E+04   -0.11666E+04   -0.28610E+01  1830   0.762E+00    0.242E+00
DAV:   2    -0.116668315806E+04   -0.10873E+00   -0.13020E+00  1800   0.190E+00    0.596E-01
DAV:   3    -0.116668611407E+04   -0.29560E-02   -0.18216E-02  2205   0.282E-01    0.476E-01
DAV:   4    -0.116668669866E+04   -0.58459E-03   -0.91437E-04  2295   0.688E-02    0.389E-01
DAV:   5    -0.116668820708E+04   -0.15084E-02   -0.46215E-03  2115   0.145E-01    0.153E-01
DAV:   6    -0.116668847319E+04   -0.26610E-03   -0.14613E-03  2190   0.590E-02    0.941E-02
DAV:   7    -0.116668848441E+04   -0.11226E-04   -0.32732E-05  1575   0.122E-02
   1 F= -.11666885E+04 E0= -.11666885E+04  d E =-.215030E-11

  FREE ENERGIE OF THE ION-ELECTRON SYSTEM (eV)
  ---------------------------------------------------
  free  energy   TOTEN  =     -1166.68848441 eV

  energy  without entropy=    -1166.68848441  energy(sigma->0) =    -1166.68848441

 POSITION                                       TOTAL-FORCE (eV/Angst)
 -----------------------------------------------------------------------------------
      4.86615      9.23541      8.15867         0.003069      0.007320     -0.000633
      8.46594      9.64343      9.47092         0.004967      0.005459     -0.001758
      4.83495     10.28088     11.72923         0.000740      0.000223     -0.000452
      3.61511      3.06977     11.66329         0.000526      0.000501     -0.003843
      8.44547     10.85437     13.68182         0.008881     -0.024573     -0.099411
      4.82385     11.47291     15.68134         0.004958      0.001466      0.006575
      8.45039     12.09667     17.67149         0.001149     -0.003452     -0.008167
      4.82877     12.71521     19.67102        -0.003508      0.023035      0.099235
      8.43929     13.28870     21.62361         0.002339     -0.003141     -0.002155
      7.21934      6.07930     21.68955         0.003806     -0.002921      0.002955
      4.80830     13.92615     23.88192         0.000725     -0.008560     -0.001886
      8.40809     14.33417     25.19417         0.002194     -0.009650     -0.000489
      7.22077      2.36346      9.36960        -0.006812     -0.003127      0.026295
      7.22365      3.74278     13.95378        -0.026342     -0.018353     -0.086265
      3.61081      5.40628     19.39906         0.043842      0.024791      0.053823
      3.61368      6.78561     23.98324         0.017200     -0.029725     -0.038599
      6.07322      3.42715      7.08884        -0.019853     -0.012949      0.001767
      2.70928     10.44436      7.05357        -0.003596     -0.018669      0.006238
      1.10017      0.14419      8.13907         0.003246      0.009864     -0.000634
      7.04808      7.65679      7.89376        -0.018292     -0.002930      0.041967
      6.16217     11.42887      9.24554        -0.010593      0.000578      0.034974
      2.39142      4.10152      9.17151         0.050908      0.001208     -0.006057
      3.53521      8.00788     10.26096         0.018311     -0.000118      0.032326
      4.80338      0.84355     10.18271        -0.046886     -0.005523     -0.033195
      5.90661      4.73569     11.15084        -0.010410     -0.016739      0.048130
      2.46507     11.80816     11.17890        -0.019273      0.021412      0.016801
      7.21047      8.71268     12.09084         0.050141     -0.096768     -0.019069
      1.32328      1.39085     12.16334        -0.034982     -0.012129     -0.028349
      2.41182      5.28859     13.16398         0.042631      0.007769      0.050012
      6.03843     12.44860     13.20553         0.025632      0.112842      0.042579
      4.80821      2.02658     14.16979        -0.003967      0.026516     -0.047531
      3.63333      9.25912     14.17284        -0.026187     -0.026557      0.074814
      2.42149     13.05071     15.18646        -0.024566      0.029544      0.002049
      6.07339      5.93155     15.19366         0.023270     -0.011782      0.006342
      7.23873      9.88161     16.17037         0.021890     -0.063382     -0.019212
      1.14628      2.62073     16.20865        -0.027881      0.003221     -0.025478
      2.46352      6.52834     17.14419         0.011510     -0.003316      0.015152
      6.03551     13.68797     17.18247         0.011292      0.015284      0.033436
      4.76107      3.21751     18.15918        -0.011930     -0.005907      0.012853
      3.62809     10.51887     18.16638         0.016028      0.017688      0.024039
      9.64091     14.31046     19.17999         0.007731      0.051544     -0.066419
      6.02625      7.12249     19.18305         0.015407     -0.026162      0.002387
      7.23581     11.12098     20.14731        -0.035829     -0.084402     -0.087510
      1.19798      3.86048     20.18886        -0.037033      0.033623     -0.014928
      2.28651      7.75822     21.18950         0.001095      0.049823      0.046589
      3.62399      0.43639     21.26200        -0.052078      0.061538      0.019598
      3.58450     11.76142     22.17394         0.027867     -0.017842     -0.035885
      4.92785      4.41338     22.20200        -0.013397      0.007226     -0.036627
      6.03108      8.30552     23.17013         0.025808     -0.014148     -0.023683
      7.29925      1.14119     23.09188         0.010934      0.005801      0.011070
      1.21837      5.04755     24.18133        -0.073799      0.004161      0.020673
      7.11206     12.14071     24.10729         0.011246     -0.027029      0.005226
      3.78638      1.49228     25.45907         0.014757      0.002141     -0.025344
      2.50962      9.00488     25.21377         0.017485      0.015862      0.001780
      3.34030     13.12522     26.29926         0.026346      0.042656     -0.016919
      4.76123      5.72192     26.26400        -0.020722     -0.033245     -0.009186
 -----------------------------------------------------------------------------------
    total drift:                               -0.117741      0.051204      0.036566
```

For each point the relaxation's driver returned the following. Its force is the largest on a free atom, after the crystal's are taken off.

| Point | Energy (eV) | Work added back (eV) | Largest force (eV/Å) | Surface energy (J/m²) | Expected further fall (J/m²) | Electronic cycles |
| --- | --- | --- | --- | --- | --- | --- |
| 1 | −1166.6886 | 0.0048 | 0.096 | 0.2039 | 0.0011 | 5 |
| 2 | −1166.6885 | −0.0036 | 0.099 | 0.2033 | 0.0006 | 7 |

At the lowest point, γ = (E_slab + W − N e_crystal)/2A = (−1166.6885 + (−0.0036) − 56 × (−20.88099))/(2 × 104.18) = 0.01269 eV/Å², or 0.203 J/m². PET-MAD gave 0.198. The largest force on a held atom is 0.13 eV/Å. The relaxation ends here, since a further step is expected to gain under 0.004 J/m².

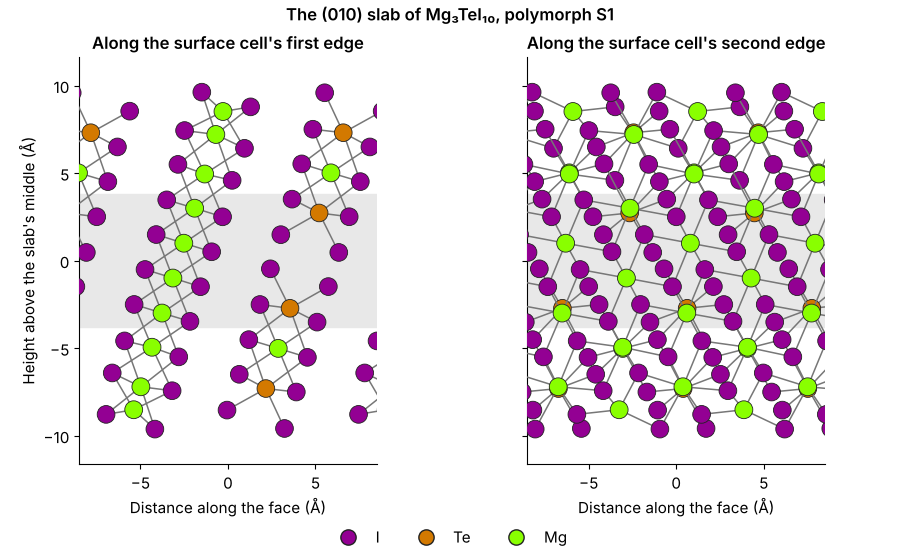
The (010) slab at its lowest point in DFT, seen edge on from two directions, with vacuum above and below. The grey band spans the atoms that were held where the crystal has them.

To test the thickness, the same cut is relaxed in PET-MAD with more repeats and a deeper skin of free atoms, in the cut's own symmetry. It returned:

| Atoms | Thickness (Å) | Energy (eV) | Crystal's energy per atom (eV) | γ (J/m²) |
| --- | --- | --- | --- | --- |
| 56 | 19.03 | −151.5949 | −2.753076 | 0.1982 |
| 84 | 29.02 | −228.6990 | −2.753076 | 0.1968 |
| 112 | 39.00 | −305.7889 | −2.753076 | 0.1965 |

Once relaxed it has I outermost. The atom that moved most is Mg 1, by 0.51 Å. The atoms are numbered in the order of VASP's output. In the table x and y lie in the face and z is the height above the slab's middle, all in Å. The move is from the atom's place in the crystal, and a positive outward move is away from the middle. Neighbours are counted out to the bonds' cutoffs.

| Atom | x | y | z | Move | Outward | Neighbours in the crystal, as cut and relaxed |
| --- | --- | --- | --- | --- | --- | --- |
| Mg 1 | 4.866 | 9.235 | −8.518 | 0.508 | −0.471 | 6, 4, 4 |
| Mg 2 | 8.466 | 9.643 | −7.205 | 0.218 | +0.216 | 6, 6, 6 |
| Mg 3 | 4.835 | 10.281 | −4.947 | 0.050 | −0.045 | 6, 6, 6 |
| Mg 4 | 3.615 | 3.070 | −5.013 | 0.029 | +0.021 | 6, 6, 6 |
| Mg 5 | 8.445 | 10.854 | −2.995 | held |  | 6, 6, 6 |
| Mg 6 | 4.824 | 11.473 | −0.995 | held |  | 6, 6, 6 |
| Mg 7 | 8.450 | 12.097 | 0.995 | held |  | 6, 6, 6 |
| Mg 8 | 4.829 | 12.715 | 2.995 | held |  | 6, 6, 6 |
| Mg 9 | 8.439 | 13.289 | 4.947 | 0.050 | −0.045 | 6, 6, 6 |
| Mg 10 | 7.219 | 6.079 | 5.013 | 0.029 | +0.021 | 6, 6, 6 |
| Mg 11 | 4.808 | 13.926 | 7.206 | 0.218 | +0.216 | 6, 6, 6 |
| Mg 12 | 5.968 | −0.086 | 8.518 | 0.508 | −0.471 | 6, 4, 4 |
| Te 13 | 7.221 | 2.363 | −7.307 | 0.046 | +0.045 | 6, 6, 6 |
| Te 14 | 7.224 | 3.743 | −2.723 | held |  | 6, 6, 6 |
| Te 15 | 3.611 | 5.406 | 2.723 | held |  | 6, 6, 6 |
| Te 16 | 3.614 | 6.786 | 7.307 | 0.046 | +0.045 | 6, 6, 6 |
| I 17 | 6.073 | 3.427 | −9.588 | 0.088 | +0.071 | 1, 1, 1 |
| I 18 | 2.709 | 10.444 | −9.623 | 0.374 | +0.145 | 3, 2, 2 |
| I 19 | 1.100 | 0.144 | −8.537 | 0.066 | +0.036 | 1, 1, 1 |
| I 20 | 7.048 | 7.657 | −8.783 | 0.395 | +0.288 | 3, 2, 2 |
| I 21 | 6.162 | 11.429 | −7.431 | 0.220 | −0.050 | 3, 3, 3 |
| I 22 | 2.391 | 4.102 | −7.505 | 0.046 | +0.027 | 2, 2, 2 |
| I 23 | 3.535 | 8.008 | −6.415 | 0.147 | −0.098 | 3, 3, 3 |
| I 24 | 4.803 | 0.844 | −6.494 | 0.040 | +0.022 | 2, 2, 2 |
| I 25 | 5.907 | 4.736 | −5.526 | 0.021 | +0.019 | 3, 3, 3 |
| I 26 | 2.465 | 11.808 | −5.498 | 0.062 | +0.035 | 3, 3, 3 |
| I 27 | 7.210 | 8.713 | −4.586 | 0.077 | +0.064 | 3, 3, 3 |
| I 28 | 1.323 | 1.391 | −4.513 | 0.041 | +0.036 | 3, 3, 3 |
| I 29 | 2.412 | 5.289 | −3.512 | held |  | 2, 2, 2 |
| I 30 | 6.038 | 12.449 | −3.471 | held |  | 3, 3, 3 |
| I 31 | 4.808 | 2.027 | −2.507 | held |  | 2, 2, 2 |
| I 32 | 3.633 | 9.259 | −2.504 | held |  | 3, 3, 3 |
| I 33 | 2.421 | 13.051 | −1.490 | held |  | 3, 3, 3 |
| I 34 | 6.073 | 5.932 | −1.483 | held |  | 1, 1, 1 |
| I 35 | 7.239 | 9.882 | −0.506 | held |  | 3, 3, 3 |
| I 36 | 1.146 | 2.621 | −0.468 | held |  | 1, 1, 1 |
| I 37 | 2.464 | 6.528 | 0.468 | held |  | 1, 1, 1 |
| I 38 | 6.036 | 13.688 | 0.506 | held |  | 3, 3, 3 |
| I 39 | 4.761 | 3.218 | 1.483 | held |  | 1, 1, 1 |
| I 40 | 3.628 | 10.519 | 1.490 | held |  | 3, 3, 3 |
| I 41 | 9.641 | 14.310 | 2.504 | held |  | 3, 3, 3 |
| I 42 | 6.026 | 7.122 | 2.507 | held |  | 2, 2, 2 |
| I 43 | 7.236 | 11.121 | 3.471 | held |  | 3, 3, 3 |
| I 44 | 1.198 | 3.860 | 3.512 | held |  | 2, 2, 2 |
| I 45 | 2.287 | 7.758 | 4.513 | 0.041 | +0.036 | 3, 3, 3 |
| I 46 | 3.624 | 0.436 | 4.586 | 0.077 | +0.064 | 3, 3, 3 |
| I 47 | 3.584 | 11.761 | 5.498 | 0.062 | +0.035 | 3, 3, 3 |
| I 48 | 4.928 | 4.413 | 5.526 | 0.021 | +0.019 | 3, 3, 3 |
| I 49 | 6.031 | 8.306 | 6.494 | 0.040 | +0.022 | 2, 2, 2 |
| I 50 | 7.299 | 1.141 | 6.415 | 0.147 | −0.098 | 3, 3, 3 |
| I 51 | 1.218 | 5.048 | 7.505 | 0.046 | +0.027 | 2, 2, 2 |
| I 52 | 7.112 | 12.141 | 7.431 | 0.220 | −0.050 | 3, 3, 3 |
| I 53 | 3.786 | 1.492 | 8.783 | 0.395 | +0.288 | 3, 2, 2 |
| I 54 | 2.510 | 9.005 | 8.537 | 0.066 | +0.036 | 1, 1, 1 |
| I 55 | 3.340 | 13.125 | 9.623 | 0.374 | +0.145 | 3, 2, 2 |
| I 56 | 4.761 | 5.722 | 9.588 | 0.088 | +0.071 | 1, 1, 1 |

These are the cut slab's bonds that have an atom within 2 Å of the outermost ones, with the same pairs of atoms after relaxing.

| Bond | Count | Mean and range as cut (Å) | Relaxed (Å) |
| --- | --- | --- | --- |
| Mg–I | 12 | 2.926 (2.92 to 2.93) | 2.801 (2.71 to 2.94) |
| Te–I | 4 | 2.767 (2.77) | 2.767 (2.77) |

The surface stress f is the face's pull on the crystal along it. VASP printed these stresses for the slab's lowest point and then for the crystal, where a negative one is tension. x and y are those of the coordinates above, in which the surface cell's edges are (7.225, 0.000) and (2.440, 14.421) Å.

```
  Direction    XX          YY          ZZ          XY          YZ          ZX
  in kB      -0.59568    -0.03152    -0.69686     0.16588     0.02216    -0.01426

  Direction    XX          YY          ZZ          XY          YZ          ZX
  in kB      -0.25551    -0.18159    -0.43776     0.38710     0.05613    -0.23995
```

With the slab's cell of 3474.8 Å³, and the 2080.4 Å³ that its atoms fill in the crystal, f = −0.01 (σ_slab V_slab − σ_crystal V_crystal)/2A in N/m. So f_xx = −0.01 × (−0.596 × 3474.8 − (−0.256) × 2080.4)/(2 × 104.18) = 0.07 N/m, and likewise f_yy = −0.01 and f_xy = 0.01. Its principal values are −0.01 and 0.08 N/m. A positive value means that the face would shrink, and each is the mean of the slab's two sides.

At point 1, one step from the lowest, the slab's stress was:

```
  Direction    XX          YY          ZZ          XY          YZ          ZX
  in kB      -0.42880    -0.09435    -0.03448     0.31130    -0.04763    -0.12894
```

That step changes a principal value by at most 0.03 N/m.

The error bar of this face's principal stresses, in N/m, is 0.026 for the last step and 0.001 for the mesh, as tested on (001), which combine as √(0.026² + 0.001²) = 0.026. It leaves out the thickness and the held atoms.

By Tersoff and Hamann's rule, an STM's current follows the density of the states between the Fermi level and the bias, at the tip. The tip is set to follow the density that those states have on average 2.5 Å above the outermost atom, or 8 times their largest near 5 Å if that is more. From VASP's partial densities the program returned:

| States | Window on the slab's zero (eV) | Levels in it | Density followed (e/Å³) | Lowest and highest tip (Å) | Corrugation (Å) |
| --- | --- | --- | --- | --- | --- |
| filled | −1.86 to −1.35 | 76 | 6.63e−05 | −0.37 and 3.24 | 3.61 |
| empty | 0.80 to 1.31 | 44 | 1.61e−04 | −1.82 and 3.61 | at least 5.43 |

The tip is kept between −2.0 and 5 Å. An image that rests on few levels depends on the k-mesh. A crystal with a gap would have to be doped, or be a thin film on a conductor, to be imaged.

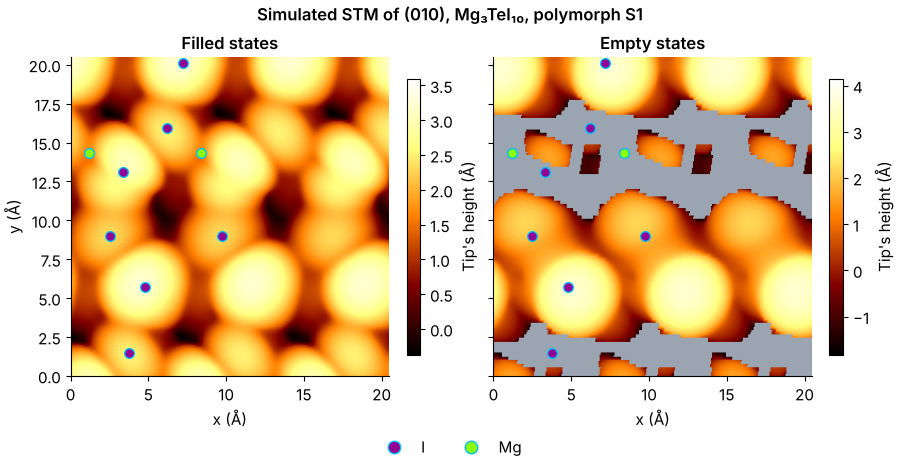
The (010) slab's upper side in a simulated constant-current STM, from its filled and empty states within 0.5 eV of the gap. Heights are from the outermost atom, and the atoms within 1.2 Å of that are marked in the left half. In the grey areas the tip came within 1.5 Å of an atom, or within 0.15 Å of its lowest allowed height, before it reached that current, and gaps of under about 1 Å between such areas are grey too.

#### The (100) face

The slab has 56 atoms in 2 repeats of the crystal, and as cut is 13.4 Å thick between its outermost atoms, with 14.3 Å of vacuum. Its surface cell is 11.047 by 14.625 Å at 109.1°, with an area of 152.69 Å², and its k-mesh is 2×2×1. The cut breaks 8 Mg–I bonds and 1 Te–I bond in each surface cell. For speed the projectors are applied in real space, here and in the crystal's run. Its two sides differ, so a dipole correction is applied, and the energy is the mean of the two. The 20 atoms nearest the middle are held.

The crystal itself is calculated first, in a cell with the same surface vectors and a 2×2×3 mesh, so that errors of the mesh cancel. VASP printed:

```
  FREE ENERGIE OF THE ION-ELECTRON SYSTEM (eV)
  ---------------------------------------------------
  free  energy   TOTEN  =      -584.66451762 eV

  energy  without entropy=     -584.66451762  energy(sigma->0) =     -584.66451762

 POSITION                                       TOTAL-FORCE (eV/Angst)
 -----------------------------------------------------------------------------------
     10.23010      6.16278      5.27719        -0.000771     -0.001029     -0.001005
      7.07417      6.35296      2.56306        -0.000058      0.000820     -0.002272
      6.27956      6.09390      6.63709         0.000058     -0.000820      0.002272
     -0.02742      6.45274      1.19396        -0.000000     -0.000000      0.000000
     -2.41681     13.36409      1.19396        -0.000000     -0.000000      0.000000
      3.12363      6.28408      3.92296         0.000771      0.001029      0.001005
      7.56830     13.08255      5.37427         0.029638      0.000690     -0.012896
      1.00665     13.18701      3.82589        -0.029638     -0.000690      0.012896
      7.87128      7.85055      4.93531         0.005447     -0.017962     -0.007214
      6.28199      4.84521      0.17514         0.018219     -0.019441      0.006678
      8.63627      1.33255      0.35827        -0.014404     -0.001986     -0.013639
      5.48246      4.59632      4.26485        -0.005447      0.017962      0.007214
      7.88876      1.05956      4.42749         0.011966      0.005794     -0.010284
      4.71719      1.21177      1.75898        -0.012554     -0.015362     -0.026047
      3.97739      0.98106      5.96627        -0.026673      0.012763     -0.014031
      1.50840     11.32194      6.08527         0.021750      0.032378      0.036528
      2.34633      4.77703      1.53824        -0.004599     -0.004557     -0.006023
      0.79873      1.12492      3.11488        -0.021750     -0.032378     -0.036528
      6.27458     11.69371      0.62894         0.012554      0.015362      0.026047
      5.46498     11.38731      4.77266        -0.011966     -0.005794      0.010284
     -2.40117      8.12845      0.84968         0.004599      0.004557      0.006023
      2.35549     11.57292      2.02965         0.014404      0.001986      0.013639
     -1.67026     11.46580      3.23388         0.026673     -0.012763      0.014031
      4.70977      8.06026      2.21278        -0.018219      0.019441     -0.006678
      3.91575      7.79635      6.30870        -0.009477      0.002953      0.013412
      9.43798      4.65051      2.89145         0.009477     -0.002953     -0.013412
      1.56087      4.49955      5.62482         0.013514     -0.005943     -0.022762
      0.74626      7.94731      3.57533        -0.013514      0.005943      0.022762
 -----------------------------------------------------------------------------------
    total drift:                                0.000363      0.000113      0.000267
```

Its 28 atoms have −584.6645 eV, or −20.88088 eV each, and its largest force is 0.053 eV/Å. Those leftover forces are taken off the slab's, and the work that they do is added back to its energy, so that only the face moves the atoms.

The slab's point 1:

```
       N       E                     dE             d eps       ncg     rms          rms(c)
DAV:   1    -0.116427004640E+04   -0.11643E+04   -0.10718E+01  2055   0.751E+00    0.782E+00
DAV:   2    -0.116426866492E+04    0.13815E-02   -0.14937E+00  2010   0.225E+00    0.741E+00
DAV:   3    -0.116423891249E+04    0.29752E-01   -0.16135E-01  2010   0.724E-01    0.727E+00
DAV:   4    -0.116422390656E+04    0.15006E-01   -0.12322E-02  2190   0.204E-01    0.611E+00
DAV:   5    -0.116419128094E+04    0.32626E-01   -0.11869E-01  2160   0.733E-01    0.798E-01
DAV:   6    -0.116419428701E+04   -0.30061E-02   -0.39595E-02  2130   0.307E-01    0.130E+00
DAV:   7    -0.116419364324E+04    0.64378E-03   -0.11058E-03  2265   0.674E-02    0.116E+00
DAV:   8    -0.116419328450E+04    0.35874E-03   -0.13690E-03  2235   0.829E-02    0.593E-01
DAV:   9    -0.116419372399E+04   -0.43950E-03   -0.20098E-03  2100   0.735E-02    0.114E-01
DAV:  10    -0.116419388092E+04   -0.15693E-03   -0.27483E-04  2160   0.274E-02    0.814E-02
DAV:  11    -0.116419393392E+04   -0.52999E-04   -0.16248E-05  1440   0.963E-03    0.707E-02
DAV:  12    -0.116419419195E+04   -0.25803E-03   -0.74520E-05  1770   0.238E-02    0.302E-02
DAV:  13    -0.116419432832E+04   -0.13637E-03   -0.10150E-04  2010   0.227E-02    0.249E-02
DAV:  14    -0.116419434881E+04   -0.20491E-04   -0.37763E-05  1695   0.971E-03    0.211E-02
DAV:  15    -0.116419437147E+04   -0.22665E-04   -0.30482E-06  1320   0.433E-03    0.189E-02
DAV:  16    -0.116419456991E+04   -0.19843E-03   -0.84503E-05  1785   0.227E-02    0.274E-02
DAV:  17    -0.116419465679E+04   -0.86885E-04   -0.46112E-05  1680   0.130E-02    0.318E-02
DAV:  18    -0.116419466468E+04   -0.78891E-05   -0.96295E-06  1425   0.498E-03
   1 F= -.11641947E+04 E0= -.11641947E+04  d E =-.479916E-18

  FREE ENERGIE OF THE ION-ELECTRON SYSTEM (eV)
  ---------------------------------------------------
  free  energy   TOTEN  =     -1164.19466468 eV

  energy  without entropy=    -1164.19466468  energy(sigma->0) =    -1164.19466468

 dipolmoment           0.000000      0.000000     -0.637965 electrons x Angstroem

 POSITION                                       TOTAL-FORCE (eV/Angst)
 -----------------------------------------------------------------------------------
     -2.29628     13.61212      7.93408        -0.012363      0.054752     -0.045227
     -0.21864      6.20454      8.20350         0.011732     -0.010554      0.004631
      7.01560      6.47971      9.18383         0.030640     -0.005600      0.004378
      3.14113      6.30658     10.27477        -0.034584      0.003093      0.016248
     -0.81650      6.16278     11.80825         0.022822     -0.101054      0.198382
      6.27956      6.09390     13.16815        -0.116889     -0.027467      0.053049
      2.33455      5.99413     14.53725         0.151801      0.053024     -0.111760
     -0.05484     12.90547     14.53725         0.258774      0.060946     -0.193979
     -1.61046      5.89435     15.90635        -0.085770      0.090930     -0.254077
      5.46152      5.84504     17.45686         0.041014      0.009729     -0.089072
      1.57474      5.61873     18.52086        -0.055502      0.009017     -0.043097
      8.79172      5.83474     19.50810         0.041108      0.005146     -0.031715
      1.03907     13.17230     10.35413         0.055804     -0.102577     -0.032321
     -3.47830     13.08255     11.90533        -0.005969     -0.055199     -0.050480
      3.35568     12.66412     17.29299        -0.044275     -0.075518     -0.041846
     -1.17305     12.84494     18.62244         0.095024     -0.005233     -0.029281
     -3.20978     13.37374      5.53652         0.007865     -0.024250      0.070986
     -2.42294      7.28099      7.00244         0.021097      0.050043     -0.002874
      2.14017      4.92387      7.90155        -0.020120     -0.052431      0.003738
      4.88810      1.22272      8.20286        -0.039686     -0.017089     -0.019401
      2.41658     11.53983      8.58706        -0.030154      0.037128      0.036192
      4.75496      8.03240      8.68519         0.001495     -0.020664      0.002562
      9.29530      4.42665      9.65777        -0.020984      0.035409     -0.014237
      0.77109      1.18207      9.68246        -0.004207     -0.024572     -0.034515
     -1.68309     11.48571      9.67435        -0.036199      0.008016     -0.012986
      0.68501      8.00671     10.14501        -0.000671      0.010036     -0.033199
      5.45044      4.59022     10.71982         0.022156      0.038863     -0.020962
      7.91988      0.99557     10.99635        -0.028667      0.013549     -0.012950
      5.50586     11.37071     11.25088         0.007671      0.016370      0.014426
      7.87128      7.85055     11.46637         0.121270      0.149310      0.106940
      1.56087      4.49955     12.15588         0.006837      0.151238     -0.050673
      3.97739      0.98106     12.49733        -0.036091      0.035514      0.021558
      1.50840     11.32194     12.61633        -0.021185      0.026925     -0.052845
      3.91575      7.79635     12.83976         0.001097     -0.103832     -0.052570
      8.64397      4.38660     13.51844        -0.065283     -0.019343      0.115480
     -0.04836      0.87394     13.70156         0.018580     -0.037853      0.036592
     -2.41005     11.23510     13.97223         0.042993      0.078188      0.112361
     -0.03920      7.66983     14.19298         0.044313     -0.027008     -0.076675
      4.70831      4.31842     14.88153        -0.019069      0.060456      0.093952
      7.07916      0.75315     15.10227        -0.150954     -0.101697      0.018017
      4.71746     11.11431     15.37294        -0.059167      0.086283      0.113628
      7.07174      7.60165     15.55607        -0.014931     -0.123128      0.091624
      0.75335      4.19190     16.23475        -0.108123     -0.130124     -0.069293
      3.07236      0.75765     16.46489        -0.018661     -0.085436      0.093475
      0.61601     11.05909     16.58731         0.019515      0.055970      0.028294
      3.13061      7.51180     16.95105         0.014392      0.004315      0.076621
      7.87361      4.08468     17.55927        -0.022074      0.018630      0.028084
     10.20057      0.58597     17.91484         0.021472      0.014814     -0.004924
     -3.23156     10.98526     18.27610         0.069799      0.064506     -0.009175
     -0.66071      7.60410     18.09260         0.011618     -0.062514      0.068806
      3.86042      4.16754     19.09296        -0.012445     -0.032142      0.026641
      6.27642      0.51372     19.25092        -0.077372     -0.032190      0.028581
      3.80663     10.80737     19.40744         0.055760      0.028973     -0.019811
      6.51485      7.26071     19.80257        -0.019685      0.027136      0.010821
     -0.06924      4.64849     20.66600        -0.029150     -0.011515      0.016785
      2.35386      0.43206     20.63441        -0.006422     -0.009317     -0.082902
 -----------------------------------------------------------------------------------
    total drift:                               -0.026399      0.108993      0.012942
```

The slab's point 2, which is its lowest:

```
       N       E                     dE             d eps       ncg     rms          rms(c)
DAV:   1    -0.116374657327E+04   -0.11637E+04   -0.85698E+01  1800   0.129E+01    0.413E+00
DAV:   2    -0.116419322831E+04   -0.44666E+00   -0.38307E+00  1860   0.318E+00    0.114E+00
DAV:   3    -0.116420273512E+04   -0.95068E-02   -0.59514E-02  2265   0.503E-01    0.879E-01
DAV:   4    -0.116420325697E+04   -0.52186E-03   -0.31435E-03  2205   0.122E-01    0.720E-01
DAV:   5    -0.116420522011E+04   -0.19631E-02   -0.13425E-02  2085   0.254E-01    0.257E-01
DAV:   6    -0.116420598626E+04   -0.76615E-03   -0.53554E-03  2190   0.113E-01    0.170E-01
DAV:   7    -0.116420603805E+04   -0.51794E-04   -0.17309E-04  2175   0.258E-02    0.156E-01
DAV:   8    -0.116420618439E+04   -0.14634E-03   -0.17645E-04  2040   0.267E-02    0.112E-01
DAV:   9    -0.116420634565E+04   -0.16126E-03   -0.15212E-04  2070   0.209E-02    0.684E-02
DAV:  10    -0.116420643042E+04   -0.84769E-04   -0.18026E-05  1530   0.827E-03    0.483E-02
DAV:  11    -0.116420655415E+04   -0.12373E-03   -0.16936E-05  1440   0.889E-03    0.296E-02
DAV:  12    -0.116420673542E+04   -0.18127E-03   -0.24505E-05  1545   0.106E-02    0.943E-03
DAV:  13    -0.116420687224E+04   -0.13682E-03   -0.12467E-05  1530   0.768E-03    0.642E-03
DAV:  14    -0.116420701957E+04   -0.14733E-03   -0.88785E-06  1500   0.644E-03    0.533E-03
DAV:  15    -0.116420716592E+04   -0.14635E-03   -0.76888E-06  1530   0.542E-03    0.397E-03
DAV:  16    -0.116420728462E+04   -0.11871E-03   -0.49947E-06  1500   0.415E-03    0.359E-03
DAV:  17    -0.116420738372E+04   -0.99100E-04   -0.49874E-06  1530   0.365E-03    0.234E-03
DAV:  18    -0.116420744923E+04   -0.65511E-04   -0.40067E-06  1515   0.316E-03    0.128E-03
DAV:  19    -0.116420747858E+04   -0.29344E-04   -0.17086E-06  1470   0.238E-03    0.124E-03
DAV:  20    -0.116420749685E+04   -0.18272E-04   -0.15638E-06  1470   0.227E-03    0.892E-04
DAV:  21    -0.116420750158E+04   -0.47287E-05   -0.58355E-07  1455   0.158E-03
   1 F= -.11642075E+04 E0= -.11642075E+04  d E =-.410261E-11

  FREE ENERGIE OF THE ION-ELECTRON SYSTEM (eV)
  ---------------------------------------------------
  free  energy   TOTEN  =     -1164.20750158 eV

  energy  without entropy=    -1164.20750158  energy(sigma->0) =    -1164.20750158

 dipolmoment           0.000000      0.000000     -0.568329 electrons x Angstroem

 POSITION                                       TOTAL-FORCE (eV/Angst)
 -----------------------------------------------------------------------------------
     -2.32518     13.67658      7.93544        -0.000254     -0.000606      0.014053
     -0.19813      6.20084      8.18918         0.005026      0.000292      0.000400
      7.05441      6.48038      9.17171         0.008831      0.003388      0.001845
      3.13809      6.28254     10.27632         0.007138     -0.000798      0.007120
     -0.81650      6.16278     11.80825         0.024371     -0.076138      0.187366
      6.27956      6.09390     13.16815        -0.111443     -0.019304      0.037438
      2.33455      5.99413     14.53725         0.159680      0.076424     -0.082097
     -0.05484     12.90547     14.53725         0.249248      0.098696     -0.188320
     -1.61046      5.89435     15.90635        -0.087314      0.088404     -0.231391
      5.45951      5.82850     17.43121         0.006636      0.005399      0.001346
      1.54636      5.59622     18.53401        -0.000840     -0.001044     -0.000853
      8.77570      5.81367     19.50897         0.002094     -0.000351      0.001079
      1.02874     13.14313     10.33799        -0.044852     -0.008445      0.076415
     -3.47830     13.08255     11.90533         0.014376     -0.012051     -0.052322
      3.38002     12.65439     17.28611        -0.008365     -0.026417      0.033269
     -1.09061     12.81622     18.64951         0.008207      0.004046     -0.000705
     -3.27306     13.30952      5.57751        -0.003752     -0.017124     -0.022198
     -2.36446      7.37806      7.02347        -0.021935      0.014235     -0.019252
      2.12221      4.84482      7.92851         0.019841      0.006545     -0.041769
      4.87135      1.23441      8.21326         0.003198      0.004085     -0.035322
      2.38706     11.53011      8.56188        -0.011007      0.011159      0.013381
      4.76321      7.97316      8.65615        -0.021980      0.042686     -0.021774
      9.26957      4.44930      9.63434         0.010538     -0.005780     -0.027051
      0.75968      1.21436      9.71281        -0.030740     -0.014907     -0.042155
     -1.73585     11.50606      9.64416         0.086849     -0.037263     -0.006118
      0.70593      7.99811     10.12571         0.006157     -0.010134      0.001044
      5.46380      4.59283     10.72511        -0.063358     -0.015577     -0.019759
      7.88825      0.99284     10.98008         0.023057      0.014343     -0.021222
      5.49749     11.38124     11.25285        -0.027809      0.012899      0.033896
      7.87128      7.85055     11.46637         0.144387      0.176837      0.116000
      1.56087      4.49955     12.15588        -0.009460      0.147833     -0.042601
      3.97739      0.98106     12.49733        -0.039692     -0.003286      0.022369
      1.50840     11.32194     12.61633        -0.015230      0.004797     -0.077050
      3.91575      7.79635     12.83976         0.005892     -0.104837     -0.054291
      8.64397      4.38660     13.51844        -0.049206     -0.020310      0.093851
     -0.04836      0.87394     13.70156         0.022294     -0.035232      0.070367
     -2.41005     11.23510     13.97223         0.055025      0.091555      0.117875
     -0.03920      7.66983     14.19298         0.045233     -0.020456     -0.056181
      4.70831      4.31842     14.88153        -0.027358      0.040607      0.091608
      7.07916      0.75315     15.10227        -0.144242     -0.107436      0.036865
      4.71746     11.11431     15.37294        -0.008412      0.051531      0.014721
      7.07174      7.60165     15.55607         0.009866     -0.121955      0.085766
      0.75335      4.19190     16.23475        -0.114680     -0.157620     -0.097350
      3.12373      0.74859     16.54154         0.002629     -0.011300     -0.077002
      0.64266     11.06356     16.58414         0.037947     -0.053122      0.008947
      3.13361      7.49667     16.96715        -0.034243      0.021082      0.002722
      7.86027      4.07417     17.55194        -0.020427     -0.024025      0.006896
     10.22225      0.58344     17.90536         0.021694     -0.020714     -0.012683
     -3.16049     10.99033     18.22633        -0.024129     -0.032130      0.025111
     -0.64524      7.57818     18.13326         0.011164      0.001864      0.000497
      3.84316      4.16968     19.12314         0.001894     -0.012070      0.002579
      6.31728      0.45945     19.33532        -0.010831      0.009389      0.010756
      3.89508     10.77904     19.35797        -0.040077      0.046162      0.047343
      6.51076      7.26544     19.77823        -0.041241     -0.026646      0.012648
     -0.11895      4.57664     20.66158         0.040032     -0.014998      0.039234
      2.36924      0.41562     20.60536        -0.020430      0.037817      0.014656
 -----------------------------------------------------------------------------------
    total drift:                               -0.181149     -0.030320     -0.019864
```

For each point the relaxation's driver returned the following. Its force is the largest on a free atom, after the crystal's are taken off.

| Point | Energy (eV) | Work added back (eV) | Largest force (eV/Å) | Surface energy (J/m²) | Expected further fall (J/m²) | Electronic cycles |
| --- | --- | --- | --- | --- | --- | --- |
| 1 | −1164.1947 | −0.0253 | 0.140 | 0.2680 | 0.0022 | 18 |
| 2 | −1164.2075 | −0.0396 | 0.072 | 0.2666 | 0.0008 | 21 |

At the lowest point, γ = (E_slab + W − N e_crystal)/2A = (−1164.2075 + (−0.0396) − 56 × (−20.88088))/(2 × 152.69) = 0.01664 eV/Å², or 0.267 J/m². PET-MAD gave 0.264. The largest force on a held atom is 0.33 eV/Å. The relaxation ends here, since a further step is expected to gain under 0.004 J/m².

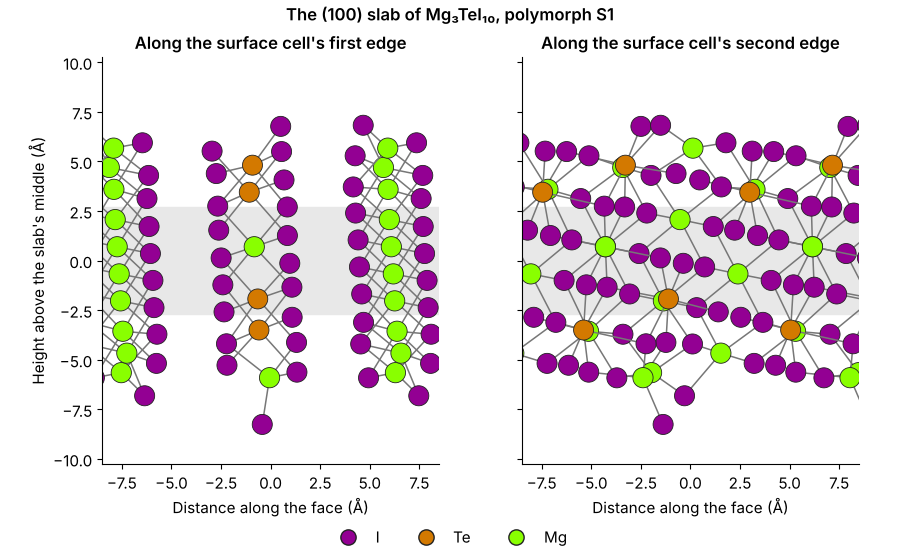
The (100) slab at its lowest point in DFT, seen edge on from two directions, with vacuum above and below. The grey band spans the atoms that were held where the crystal has them.

To test the thickness, the same cut is relaxed in PET-MAD with more repeats and a deeper skin of free atoms, in the cut's own symmetry. It returned:

| Atoms | Thickness (Å) | Energy (eV) | Crystal's energy per atom (eV) | γ (J/m²) |
| --- | --- | --- | --- | --- |
| 56 | 13.35 | −149.1424 | −2.753151 | 0.2641 |
| 84 | 20.17 | −226.3439 | −2.753151 | 0.2582 |
| 112 | 26.98 | −303.4634 | −2.753151 | 0.2565 |

Once relaxed it has I outermost. The atom that moved most is I 17, by 2.71 Å. The atoms are numbered in the order of VASP's output. In the table x and y lie in the face and z is the height above the slab's middle, all in Å. The move is from the atom's place in the crystal, and a positive outward move is away from the middle. Neighbours are counted out to the bonds' cutoffs.

| Atom | x | y | z | Move | Outward | Neighbours in the crystal, as cut and relaxed |
| --- | --- | --- | --- | --- | --- | --- |
| Mg 1 | −2.325 | 13.677 | −5.901 | 0.388 | −0.210 | 6, 4, 4 |
| Mg 2 | −0.198 | 6.201 | −5.648 | 0.555 | −0.464 | 6, 4, 4 |
| Mg 3 | 7.054 | 6.480 | −4.665 | 0.150 | −0.078 | 6, 5, 5 |
| Mg 4 | 3.138 | 6.283 | −3.561 | 0.178 | +0.178 | 6, 6, 6 |
| Mg 5 | −0.817 | 6.163 | −2.029 | held |  | 6, 6, 6 |
| Mg 6 | 6.280 | 6.094 | −0.669 | held |  | 6, 6, 6 |
| Mg 7 | 2.335 | 5.994 | 0.700 | held |  | 6, 6, 6 |
| Mg 8 | −0.055 | 12.905 | 0.700 | held |  | 6, 6, 6 |
| Mg 9 | −1.610 | 5.894 | 2.069 | held |  | 6, 6, 6 |
| Mg 10 | 5.460 | 5.829 | 3.594 | 0.167 | +0.165 | 6, 6, 6 |
| Mg 11 | 1.546 | 5.596 | 4.697 | 0.138 | −0.086 | 6, 5, 5 |
| Mg 12 | 8.776 | 5.814 | 5.672 | 0.522 | −0.471 | 6, 4, 4 |
| Te 13 | 1.029 | 13.143 | −3.499 | 0.053 | +0.019 | 6, 6, 6 |
| Te 14 | −3.478 | 13.083 | −1.932 | held |  | 6, 6, 6 |
| Te 15 | 3.380 | 12.654 | 3.449 | 0.139 | +0.117 | 6, 6, 6 |
| Te 16 | −1.091 | 12.816 | 4.813 | 0.206 | −0.068 | 6, 5, 5 |
| I 17 | 7.774 | 13.310 | −8.259 | 2.713 | +1.582 | 2, 1, 1 |
| I 18 | −2.364 | 7.378 | −6.813 | 0.832 | +0.357 | 3, 2, 2 |
| I 19 | 2.122 | 4.845 | −5.908 | 0.273 | +0.141 | 3, 2, 2 |
| I 20 | 4.871 | 1.234 | −5.624 | 0.174 | +0.077 | 2, 2, 2 |
| I 21 | 2.387 | 11.530 | −5.275 | 0.053 | −0.001 | 1, 1, 1 |
| I 22 | 4.763 | 7.973 | −5.181 | 0.135 | +0.088 | 3, 2, 2 |
| I 23 | 9.270 | 4.449 | −4.203 | 0.337 | −0.212 | 3, 3, 3 |
| I 24 | 0.760 | 1.214 | −4.124 | 0.118 | −0.067 | 2, 2, 2 |
| I 25 | −1.736 | 11.506 | −4.193 | 0.143 | +0.121 | 3, 3, 3 |
| I 26 | 0.706 | 7.998 | −3.711 | 0.068 | −0.019 | 3, 3, 3 |
| I 27 | 5.464 | 4.593 | −3.112 | 0.073 | +0.071 | 3, 3, 3 |
| I 28 | 7.888 | 0.993 | −2.857 | 0.070 | −0.022 | 1, 1, 1 |
| I 29 | 5.497 | 11.381 | −2.584 | 0.061 | +0.051 | 1, 1, 1 |
| I 30 | 7.871 | 7.851 | −2.371 | held |  | 3, 3, 3 |
| I 31 | 1.561 | 4.500 | −1.681 | held |  | 3, 3, 3 |
| I 32 | 3.977 | 0.981 | −1.340 | held |  | 3, 3, 3 |
| I 33 | 1.508 | 11.322 | −1.221 | held |  | 2, 2, 2 |
| I 34 | 3.916 | 7.796 | −0.997 | held |  | 3, 3, 3 |
| I 35 | 8.644 | 4.387 | −0.318 | held |  | 3, 3, 3 |
| I 36 | −0.048 | 0.874 | −0.135 | held |  | 1, 1, 1 |
| I 37 | −2.410 | 11.235 | 0.135 | held |  | 2, 2, 2 |
| I 38 | −0.039 | 7.670 | 0.356 | held |  | 3, 3, 3 |
| I 39 | 4.708 | 4.318 | 1.045 | held |  | 3, 3, 3 |
| I 40 | 7.079 | 0.753 | 1.265 | held |  | 2, 2, 2 |
| I 41 | 4.717 | 11.114 | 1.536 | held |  | 1, 1, 1 |
| I 42 | 7.072 | 7.602 | 1.719 | held |  | 3, 3, 3 |
| I 43 | 0.753 | 4.192 | 2.398 | held |  | 3, 3, 3 |
| I 44 | 3.124 | 0.749 | 2.705 | 0.123 | +0.083 | 2, 2, 2 |
| I 45 | 0.643 | 11.064 | 2.747 | 0.075 | +0.007 | 3, 3, 3 |
| I 46 | 3.134 | 7.497 | 3.130 | 0.055 | +0.049 | 3, 3, 3 |
| I 47 | 7.860 | 4.074 | 3.715 | 0.086 | −0.056 | 3, 3, 3 |
| I 48 | 10.222 | 0.583 | 4.068 | 0.139 | +0.135 | 1, 1, 1 |
| I 49 | −3.160 | 10.990 | 4.389 | 0.140 | +0.110 | 1, 1, 1 |
| I 50 | −0.645 | 7.578 | 4.296 | 0.290 | −0.145 | 3, 3, 3 |
| I 51 | 3.843 | 4.170 | 5.286 | 0.217 | +0.155 | 3, 2, 2 |
| I 52 | 6.317 | 0.459 | 5.498 | 0.072 | +0.026 | 3, 2, 2 |
| I 53 | 3.895 | 10.779 | 5.521 | 0.113 | −0.071 | 2, 1, 1 |
| I 54 | 6.511 | 7.265 | 5.941 | 0.275 | +0.126 | 3, 2, 2 |
| I 55 | −0.119 | 4.577 | 6.825 | 0.732 | +0.331 | 3, 2, 2 |
| I 56 | 2.369 | 0.416 | 6.768 | 0.107 | +0.092 | 1, 1, 1 |

These are the cut slab's bonds that have an atom within 2 Å of the outermost ones, with the same pairs of atoms after relaxing.

| Bond | Count | Mean and range as cut (Å) | Relaxed (Å) |
| --- | --- | --- | --- |
| Mg–I | 11 | 2.928 (2.92 to 2.94) | 2.780 (2.57 to 2.95) |
| Te–I | 4 | 3.053 (2.77 to 3.24) | 2.971 (2.75 to 3.20) |

The surface stress f is the face's pull on the crystal along it. VASP printed these stresses for the slab's lowest point and then for the crystal, where a negative one is tension. x and y are those of the coordinates above, in which the surface cell's edges are (11.047, 0.000) and (−4.779, 13.823) Å.

```
  Direction    XX          YY          ZZ          XY          YZ          ZX
  in kB      -1.45264    -0.38647    -0.09824     0.10816    -0.07004    -0.25853

  Direction    XX          YY          ZZ          XY          YZ          ZX
  in kB      -0.39553     0.03644    -0.17839    -0.08096    -0.19676    -0.13077
```

With the slab's cell of 4225.6 Å³, and the 2080.4 Å³ that its atoms fill in the crystal, f = −0.01 (σ_slab V_slab − σ_crystal V_crystal)/2A in N/m. So f_xx = −0.01 × (−1.453 × 4225.6 − (−0.396) × 2080.4)/(2 × 152.69) = 0.17 N/m, and likewise f_yy = 0.06 and f_xy = −0.02. Its principal values are 0.05 and 0.18 N/m. A positive value means that the face would shrink, and each is the mean of the slab's two sides.

At point 1, one step from the lowest, the slab's stress was:

```
  Direction    XX          YY          ZZ          XY          YZ          ZX
  in kB      -1.56591    -0.57360    -0.35673     0.10374    -0.14770    -0.20964
```

That step changes a principal value by at most 0.03 N/m.

The error bar of this face's principal stresses, in N/m, is 0.026 for the last step and 0.001 for the mesh, as tested on (001), which combine as √(0.026² + 0.001²) = 0.026. It leaves out the thickness and the held atoms.

By Tersoff and Hamann's rule, an STM's current follows the density of the states between the Fermi level and the bias, at the tip. The tip is set to follow the density that those states have on average 2.5 Å above the outermost atom, or 8 times their largest near 5 Å if that is more. From VASP's partial densities the program returned:

| States | Window on the slab's zero (eV) | Levels in it | Density followed (e/Å³) | Lowest and highest tip (Å) | Corrugation (Å) |
| --- | --- | --- | --- | --- | --- |
| empty | −1.05 to −0.54 | 4 | 9.51e−06 | −1.83 and 3.70 | at least 5.53 |

The tip is kept between −2.0 and 5 Å. An image that rests on few levels depends on the k-mesh. A crystal with a gap would have to be doped, or be a thin film on a conductor, to be imaged.

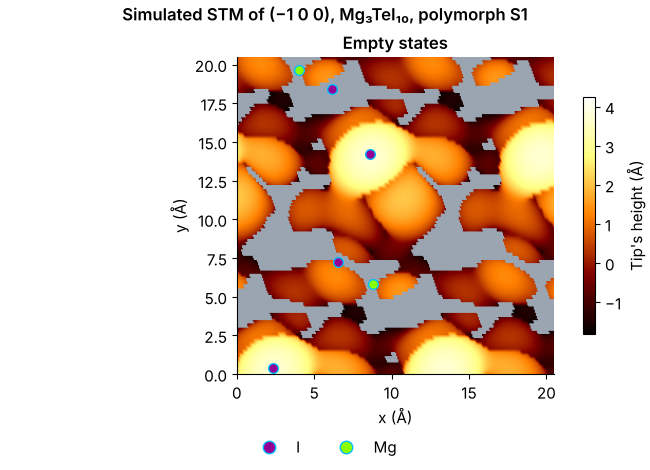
The (100) slab's upper side, which is (−1 0 0), in a simulated constant-current STM, from its empty states within 0.5 eV of the gap. Heights are from the outermost atom, and the atoms within 1.2 Å of that are marked in the left half. In the grey areas the tip came within 1.5 Å of an atom, or within 0.15 Å of its lowest allowed height, before it reached that current, and gaps of under about 1 Å between such areas are grey too.

### What the slabs give

| Face | DFT (J/m²) | PET-MAD (J/m²) | Ratio | 2γ in DFT (meV/Å²) |
| --- | --- | --- | --- | --- |
| (001) | 0.098 | 0.094 | 1.04 | 12.2 |
| (010) | 0.203 | 0.198 | 1.03 | 25.4 |
| (100) | 0.267 | 0.264 | 1.01 | 33.3 |

The errors of (001) in J/m² are 0.000 for further relaxation, 0.000 for the thickness and 0.000 for the mesh, which combine as √(0.000² + 0.000² + 0.000²) = 0.000 (rounded up to 0.01). The errors of (010) in J/m² are 0.001 for further relaxation, 0.002 for the thickness and 0.000 for the mesh, which combine as √(0.001² + 0.002² + 0.000²) = 0.002 (rounded up to 0.01). The errors of (100) in J/m² are 0.001 for further relaxation, 0.008 for the thickness and 0.000 for the mesh, which combine as √(0.001² + 0.008² + 0.000²) = 0.008. The mesh's was found on (001), and is taken for every face. The error bars cover further relaxation, the thickness and the mesh. They don't cover the functional's own error.

The least work that parts the crystal along (001) is that of making two faces, 2γ = 0.196 J/m². A real crack takes more. Since that cut breaks no bond of the first shells, it is also the energy of peeling thick flakes apart there.

### Result

Of the 3 faces calculated in r²SCAN+rVV10, the lowest is (001) at 0.10 ± 0.01 J/m², with I outermost. Its cut breaks no bond of the crystal's first shells. Making two such faces takes 2γ = 0.20 J/m², or 12 meV/Å². Next come (010) at 0.20 ± 0.01 and (100) at 0.27 ± 0.01 J/m². PET-MAD gives 0.09, 0.20 and 0.26 for these. The error bars cover further relaxation, the thickness and the mesh. They don't cover the functional's own error. In PET-MAD the 14 faces run from 0.09 to 0.32 J/m².

By PET-MAD's energies the equilibrium crystal has the most area on (001) (50% of its area), (010) (14%) and (100) (11%), with a mean of 0.16 J/m².

### Limits

The faces are clean, in vacuum and at 0 K, and have the crystal's own composition. A rearrangement that one shake missed, a reconstruction in a larger cell, another termination or adsorbed molecules could lower them. The two sides of (001) differ, so its energy is their mean. The two sides of (100) differ, so its energy is their mean. In PET-MAD an atom moves over 2 Å on (1 0 −1), (110), (3 −1 0) and (342), which may be a reaction. DFT didn't check that, and the ranking depends on it.

## Band edges against the vacuum of Mg₃TeI₁₀, polymorph S1

### Set-up

The slabs are cut from polymorph S1, as DFT relaxed it. The slabs are those of the surface energies, with the same indices.

A crystal's levels have no zero of their own, so a slab ties them to the vacuum. A thin slab's own levels are moved by its faces and by confinement, so the crystal's edges are carried into it instead, by the potential at the cores of the atoms in its middle. The ionisation energy runs from the valence top to the vacuum, and the electron affinity from the conduction bottom. Both depend on the face, through its dipole.

### The crystal

In r²SCAN+rVV10 on a 4×3×2 mesh, VASP printed the potential at each atom's core, and the levels at the k-points of the two edges:

```
 average (electrostatic) potential at core
       1 -42.4603       2 -42.4768       3 -42.4768       4 -42.4684       5 -42.2623
       6 -42.4603       7 -98.4064       8 -98.4064       9 -97.4658      10 -97.4985
      11 -97.6573      12 -97.4658      13 -97.6573      14 -97.4427      15 -97.6507
      16 -97.4419      17 -97.4842      18 -97.4419      19 -97.4427      20 -97.6573
      21 -97.4842      22 -97.6573      23 -97.6507      24 -97.4985      25 -97.4928
      26 -97.4928      27 -97.4628      28 -97.4628

 k-point     1 :       0.0000    0.0000    0.0000
  band No.  band energies     occupation 
     80       2.0171      2.00000
     81       2.0575      2.00000
     82       2.1217      2.00000
     83       4.2997      0.00000
     84       4.3242      0.00000
     85       4.3449      0.00000

 k-point     9 :       0.2500    0.0000    0.5000
  band No.  band energies     occupation 
     80       1.9358      2.00000
     81       2.0100      2.00000
     82       2.0580      2.00000
     83       4.2123      0.00000
     84       4.3003      0.00000
     85       4.4932      0.00000
```

The highest filled level is 2.122 eV and the lowest empty one 4.212, on the crystal's own zero. The band structure of this state, which has more k-points and is given with its DFT results, found its top 0.000 eV above the mesh's, so at 2.122 eV, and a gap of 2.087.

### The (001) face

The slab has 28 atoms in 1 repeat of the crystal, and as cut is 10.3 Å thick. No thicker one was run in DFT.

This is VASP's electrostatic energy of an electron, averaged over planes, on the slab's own zero. Each pair is a height above the slab's middle in Å and the energy in eV.

```
−11.83 4.822; −11.33 4.822; −10.83 4.822; −10.33 4.822; −9.83 4.822; −9.33 4.822; −8.83 4.821; −8.33 4.818; −7.83 4.806; −7.33 4.750; −6.83 4.484; −6.33 3.300; −5.83 −2.760; −5.33 −11.284; −4.83 −10.453; −4.33 −2.777; −3.83 −3.078; −3.33 −4.271; −2.83 −2.164; −2.33 −5.185; −1.83 −11.914; −1.33 −9.195; −0.83 0.327; −0.33 3.835; 0.17 4.261; 0.67 3.085; 1.17 −3.643; 1.67 −11.843; 2.17 −10.493; 2.67 −3.196; 3.17 −2.719; 3.67 −2.944; 4.17 −2.353; 4.67 −8.710; 5.17 −12.517; 5.67 −6.294; 6.17 2.314; 6.67 4.207; 7.17 4.647; 7.67 4.742; 8.17 4.761; 8.67 4.766; 9.17 4.767; 9.67 4.767; 10.17 4.767; 10.67 4.767; 11.17 4.767; 11.67 4.767
```

The vacuum level, read 1.5 Å from the cell's edge, is 4.822 eV below the slab and 4.767 above it. It changes by 0.000 eV over the next 0.7 Å inward.

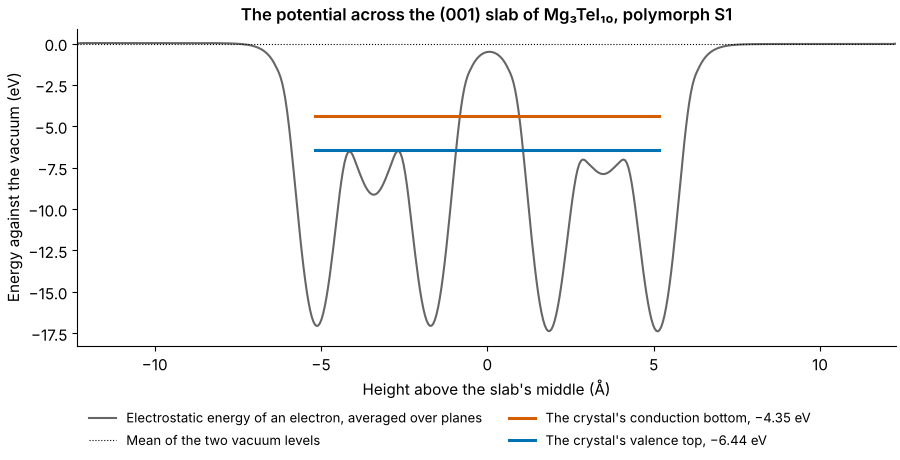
The potential across the (001) slab in r²SCAN+rVV10, with the crystal's band edges placed on it.

VASP printed the potential at each atom's core, and the levels at the k-points of the slab's highest filled one and its lowest empty one:

```
 average (electrostatic) potential at core
       1 -46.0299       2 -46.2609       3 -46.2522       4 -46.2448       5 -46.2422
       6 -46.2260       7-102.1868       8-102.1869       9-101.3919      10-101.4122
      11-101.4117      12-101.1972      13-101.1988      14-101.2023      15-101.2006
      16-101.4283      17-101.4296      18-101.4203      19-101.2595      20-101.2628
      21-101.2278      22-101.2452      23-101.2271      24-101.2425      25-101.2367
      26-101.2395      27-101.2292      28-101.2222

 k-point     1 :       0.0000    0.0000    0.0000
  band No.  band energies     occupation 
     80      -1.7694      2.00000
     81      -1.7266      2.00000
     82      -1.6591      2.00000
     83       0.5529      0.00000
     84       0.5662      0.00000
     85       0.5732      0.00000

 k-point     2 :       0.3333    0.0000    0.0000
  band No.  band energies     occupation 
     80      -1.8776      2.00000
     81      -1.7795      2.00000
     82      -1.7344      2.00000
     83       0.4422      0.00000
     84       0.5538      0.00000
     85       0.7122      0.00000
```

The potential at each atom's core, in eV, is compared with that at the same site of the crystal. The atoms marked as inner give the shift between the two zeros, and the others show how far the face's influence reaches.

| Atom | Height (Å) | In the slab | In the crystal | Shift | Inner |
| --- | --- | --- | --- | --- | --- |
| I 9 | −5.18 | −101.392 | −97.651 | −3.741 |  |
| I 11 | −5.14 | −101.412 | −97.657 | −3.754 |  |
| I 10 | −5.14 | −101.412 | −97.657 | −3.755 |  |
| I 12 | −5.12 | −101.197 | −97.442 | −3.755 |  |
| I 13 | −5.12 | −101.199 | −97.443 | −3.756 |  |
| Te 7 | −3.41 | −102.187 | −98.406 | −3.780 |  |
| Te 8 | −3.41 | −102.187 | −98.406 | −3.780 |  |
| Mg 1 | −3.41 | −46.030 | −42.262 | −3.768 |  |
| I 14 | −1.71 | −101.202 | −97.443 | −3.760 | yes |
| I 15 | −1.70 | −101.201 | −97.442 | −3.759 | yes |
| I 16 | −1.68 | −101.428 | −97.657 | −3.771 | yes |
| I 17 | −1.68 | −101.430 | −97.657 | −3.772 | yes |
| I 18 | −1.65 | −101.420 | −97.651 | −3.770 | yes |
| I 19 | 1.80 | −101.260 | −97.493 | −3.767 | yes |
| I 20 | 1.81 | −101.263 | −97.499 | −3.764 | yes |
| I 21 | 1.83 | −101.228 | −97.463 | −3.765 | yes |
| I 22 | 1.84 | −101.245 | −97.484 | −3.761 | yes |
| I 23 | 1.84 | −101.227 | −97.466 | −3.761 | yes |
| Mg 2 | 3.47 | −46.261 | −42.460 | −3.801 |  |
| Mg 3 | 3.48 | −46.252 | −42.477 | −3.775 |  |
| Mg 4 | 3.49 | −46.245 | −42.468 | −3.776 |  |
| Mg 5 | 3.49 | −46.242 | −42.477 | −3.765 |  |
| Mg 6 | 3.50 | −46.226 | −42.460 | −3.766 |  |
| I 25 | 5.14 | −101.237 | −97.484 | −3.752 |  |
| I 24 | 5.14 | −101.243 | −97.466 | −3.777 |  |
| I 26 | 5.14 | −101.240 | −97.463 | −3.777 |  |
| I 27 | 5.15 | −101.229 | −97.499 | −3.731 |  |
| I 28 | 5.16 | −101.222 | −97.493 | −3.729 |  |

The 10 inner atoms' mean shift is −3.765 eV, with a scatter of 0.004 about a slope that, if it went on, would drop 0.00 eV from the middle to a side.

So the crystal's valence top lies at 2.122 + (−3.765) = −1.643 eV on the slab's zero. The ionisation energy is 4.795 − (−1.643) = 6.438 eV, as the mean of 6.46 below and 6.41 above. The electron affinity is that less the gap, 6.438 − 2.087 = 4.351 eV.

To test the mesh, the slab's starting geometry is run on 3×2×1 and on 4×3×1. The cores' potentials and the planar averages, on each in turn:

```
 average (electrostatic) potential at core
       1 -46.0366       2 -46.2521       3 -46.2445       4 -46.2371       5 -46.2378
       6 -46.2216       7-102.1890       8-102.1886       9-101.4178      10-101.4172
      11-101.4151      12-101.2160      13-101.2184      14-101.1944      15-101.1924
      16-101.4121      17-101.4127      18-101.4280      19-101.2530      20-101.2592
      21-101.2224      22-101.2425      23-101.2209      24-101.2323      25-101.2278
      26-101.2298      27-101.2267      28-101.2179

−10.83 4.812; −9.33 4.812; −7.83 4.797; −6.33 3.300; −4.83 −10.506; −3.33 −4.269; −1.83 −11.906; −0.33 3.841; 1.17 −3.638; 2.67 −3.196; 4.17 −2.349; 5.67 −6.271; 7.17 4.654; 8.67 4.772; 10.17 4.773

 average (electrostatic) potential at core
       1 -46.0358       2 -46.2523       3 -46.2447       4 -46.2372       5 -46.2380
       6 -46.2217       7-102.1891       8-102.1886       9-101.4176      10-101.4174
      11-101.4157      12-101.2156      13-101.2181      14-101.1941      15-101.1922
      16-101.4128      17-101.4129      18-101.4280      19-101.2537      20-101.2598
      21-101.2230      22-101.2431      23-101.2215      24-101.2329      25-101.2284
      26-101.2304      27-101.2273      28-101.2184

−10.83 4.812; −9.33 4.812; −7.83 4.797; −6.33 3.300; −4.83 −10.506; −3.33 −4.269; −1.83 −11.905; −0.33 3.841; 1.17 −3.639; 2.67 −3.196; 4.17 −2.350; 5.67 −6.271; 7.17 4.654; 8.67 4.772; 10.17 4.773
```

The vacuum level less the inner cores' mean is 4.793 − (−101.284) = 106.077 eV on the first, and 4.793 − (−101.284) = 106.077 on the second.

At each point of the relaxation the driver returned the mean vacuum level and the held cores' mean potential, in eV.

| Point | Vacuum | Cores | Difference |
| --- | --- | --- | --- |
| 1 | 4.792 | −101.284 | 106.076 |
| 2 | 4.794 | −101.290 | 106.084 |

For both energies the error in eV is 0.004 for the inner cores' scatter, 0.004 for the field inside, 0.008 for the last step of the relaxation and 0.000 for the mesh, which combine as √(0.004² + 0.004² + 0.008² + 0.000²) = 0.010. The slab's highest filled level lies 0.02 eV below the crystal's valence top. Within the atoms' spheres it is 94% I p and 4% Te s, with 46% on the 64% of the atoms that lie within 2.5 Å of the outermost. The slab's lowest empty level lies 0.00 eV below the crystal's conduction bottom. Within the atoms' spheres it is 47% I p, 44% Te p and 4% I s, with 72% on the 64% of the atoms that lie within 2.5 Å of the outermost.

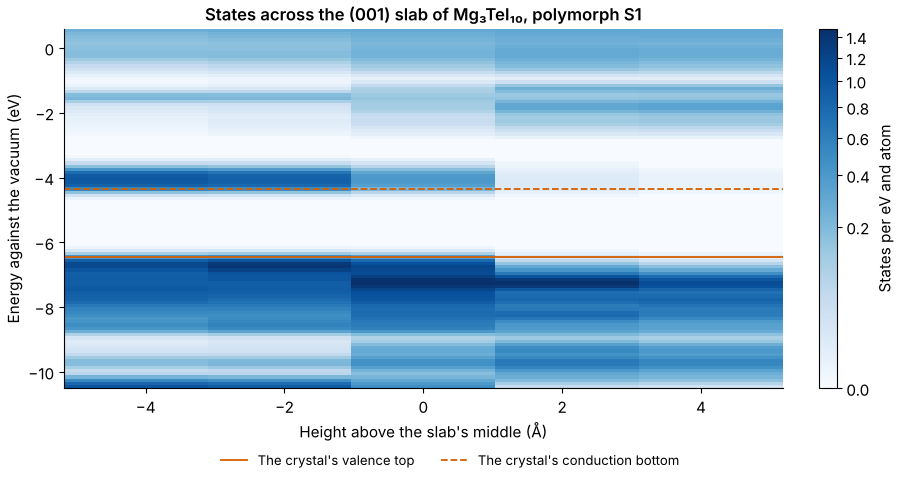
The density of states in slices across the (001) slab in r²SCAN+rVV10, counting only what lies within the atoms' spheres, with each atom shared between its two nearest slices. It comes from a 3×2×1 mesh with each level broadened by a Gaussian of 0.1 eV, so edges are blurred and a wide band can show false dips. The colour scale is stretched at its low end, so that faint states show.

These are the states per eV and atom near the edges, by slices of height in Å. Energies are in eV from the crystal's valence top.

| Energy | −5.2 to −3.1 | −3.1 to −1.0 | −1.0 to 1.0 | 1.0 to 3.1 | 3.1 to 5.2 |
| --- | --- | --- | --- | --- | --- |
| −2.42 | 0.087 | 0.117 | 0.190 | 0.203 | 0.165 |
| −2.22 | 0.427 | 0.523 | 0.584 | 0.389 | 0.335 |
| −2.02 | 0.441 | 0.544 | 0.653 | 0.490 | 0.395 |
| −1.82 | 0.476 | 0.477 | 0.764 | 0.792 | 0.623 |
| −1.62 | 0.567 | 0.581 | 0.768 | 0.648 | 0.637 |
| −1.42 | 0.771 | 0.713 | 0.921 | 0.741 | 0.807 |
| −1.22 | 0.875 | 0.848 | 1.037 | 0.772 | 0.771 |
| −1.02 | 0.970 | 0.930 | 1.210 | 0.979 | 0.839 |
| −0.82 | 0.911 | 0.916 | 1.468 | 1.481 | 1.118 |
| −0.62 | 0.906 | 0.987 | 1.268 | 1.022 | 0.751 |
| −0.42 | 1.010 | 1.251 | 1.155 | 0.435 | 0.283 |
| −0.22 | 1.156 | 1.337 | 1.058 | 0.149 | 0.072 |
| −0.02 | 0.428 | 0.484 | 0.364 | 0.020 | 0.005 |
| 0.18 | 0.013 | 0.017 | 0.012 | 0.001 | 0.000 |
| 0.38 | 0.000 | 0.000 | 0.000 | 0.000 | 0.000 |
| 0.58 | 0.000 | 0.000 | 0.000 | 0.000 | 0.000 |
| 0.78 | 0.000 | 0.000 | 0.000 | 0.000 | 0.000 |
| 0.98 | 0.000 | 0.000 | 0.000 | 0.000 | 0.000 |
| 1.18 | 0.000 | 0.000 | 0.000 | 0.000 | 0.000 |
| 1.38 | 0.000 | 0.000 | 0.000 | 0.000 | 0.000 |
| 1.58 | 0.000 | 0.000 | 0.000 | 0.000 | 0.000 |
| 1.78 | 0.002 | 0.002 | 0.001 | 0.000 | 0.000 |
| 1.98 | 0.165 | 0.154 | 0.069 | 0.002 | 0.000 |
| 2.18 | 0.866 | 0.804 | 0.362 | 0.011 | 0.002 |
| 2.38 | 0.984 | 0.878 | 0.403 | 0.009 | 0.002 |
| 2.58 | 0.762 | 0.682 | 0.313 | 0.006 | 0.001 |
| 2.78 | 0.171 | 0.154 | 0.070 | 0.001 | 0.000 |
| 2.98 | 0.006 | 0.006 | 0.003 | 0.000 | 0.000 |
| 3.18 | 0.000 | 0.000 | 0.000 | 0.000 | 0.000 |
| 3.38 | 0.000 | 0.000 | 0.000 | 0.000 | 0.000 |
| 3.58 | 0.000 | 0.000 | 0.000 | 0.000 | 0.000 |
| 3.78 | 0.000 | 0.001 | 0.005 | 0.013 | 0.015 |
| 3.98 | 0.001 | 0.004 | 0.019 | 0.055 | 0.062 |
| 4.18 | 0.003 | 0.007 | 0.043 | 0.125 | 0.140 |
| 4.38 | 0.005 | 0.008 | 0.049 | 0.142 | 0.158 |
| 4.58 | 0.014 | 0.020 | 0.112 | 0.309 | 0.337 |

### The (010) face

The slab has 56 atoms in 2 repeats of the crystal, and as cut is 19.0 Å thick. No thicker one was run in DFT.

This is VASP's electrostatic energy of an electron, averaged over planes, on the slab's own zero. Each pair is a height above the slab's middle in Å and the energy in eV.

```
−16.18 5.105; −15.68 5.105; −15.18 5.105; −14.68 5.105; −14.18 5.105; −13.68 5.104; −13.18 5.104; −12.68 5.103; −12.18 5.098; −11.68 5.073; −11.18 4.958; −10.68 4.460; −10.18 2.008; −9.68 −0.728; −9.18 −2.457; −8.68 −2.256; −8.18 −2.517; −7.68 −4.147; −7.18 −5.199; −6.68 −3.939; −6.18 −3.208; −5.68 −3.274; −5.18 −4.023; −4.68 −3.491; −4.18 −2.836; −3.68 −2.843; −3.18 −4.776; −2.68 −5.121; −2.18 −4.011; −1.68 −2.687; −1.18 −2.891; −0.68 −2.583; −0.18 −2.559; 0.32 −2.401; 0.82 −2.861; 1.32 −2.671; 1.82 −3.037; 2.32 −4.299; 2.82 −5.386; 3.32 −4.080; 3.82 −2.782; 4.32 −2.868; 4.82 −3.892; 5.32 −3.686; 5.82 −3.353; 6.32 −3.063; 6.82 −4.590; 7.32 −5.010; 7.82 −3.658; 8.32 −2.229; 8.82 −2.439; 9.32 −2.088; 9.82 −0.052; 10.32 2.959; 10.82 4.677; 11.32 5.012; 11.82 5.085; 12.32 5.100; 12.82 5.103; 13.32 5.104; 13.82 5.104; 14.32 5.105; 14.82 5.105; 15.32 5.105; 15.82 5.105; 16.32 5.105
```

The vacuum level, read 1.5 Å from the cell's edge, is 5.105 eV. It changes by 0.000 eV over the next 0.7 Å inward.

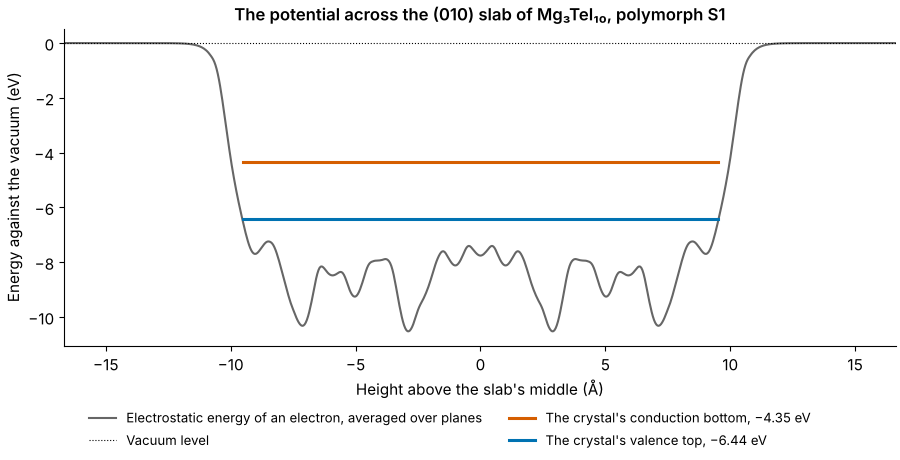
The potential across the (010) slab in r²SCAN+rVV10, with the crystal's band edges placed on it.

VASP printed the potential at each atom's core, and the levels at the k-points of the slab's highest filled one and its lowest empty one:

```
 average (electrostatic) potential at core
       1 -45.6829       2 -45.9686       3 -45.9395       4 -45.7052       5 -45.9288
       6 -45.9340       7 -45.9341       8 -45.9287       9 -45.9394      10 -45.7053
      11 -45.9686      12 -45.6829      13-101.8817      14-101.8521      15-101.8521
      16-101.8817      17-101.0521      18-100.5151      19-101.0549      20-100.5110
      21-101.0190      22-100.8546      23-101.0629      24-100.8647      25-101.0596
      26-100.8281      27-100.8155      28-101.0870      29-100.8872      30-100.9437
      31-100.8730      32-100.9531      33-100.9224      34-101.0997      35-100.9534
      36-101.1146      37-101.1147      38-100.9534      39-101.0998      40-100.9225
      41-100.9532      42-100.8732      43-100.9437      44-100.8872      45-101.0871
      46-100.8155      47-100.8279      48-101.0596      49-100.8647      50-101.0629
      51-100.8545      52-101.0190      53-100.5110      54-101.0549      55-100.5150
      56-101.0521

 k-point     1 :       0.0000    0.0000    0.0000
  band No.  band energies     occupation 
    162      -1.4435      2.00000
    163      -1.3884      2.00000
    164      -1.3625      2.00000
    165       0.8494      0.00000
    166       0.8549      0.00000
    167       0.8949      0.00000

 k-point     4 :       0.3333    0.5000    0.0000
  band No.  band energies     occupation 
    162      -1.4802      2.00000
    163      -1.4438      2.00000
    164      -1.4286      2.00000
    165       0.8090      0.00000
    166       0.8203      0.00000
    167       0.9034      0.00000
```

The potential at each atom's core, in eV, is compared with that at the same site of the crystal. The atoms marked as inner give the shift between the two zeros, and the others show how far the face's influence reaches.

| Atom | Height (Å) | In the slab | In the crystal | Shift | Inner |
| --- | --- | --- | --- | --- | --- |
| I 18 | −9.62 | −100.515 | −97.499 | −3.017 |  |
| I 17 | −9.59 | −101.052 | −97.657 | −3.395 |  |
| I 20 | −8.78 | −100.511 | −97.466 | −3.045 |  |
| I 19 | −8.54 | −101.055 | −97.657 | −3.398 |  |
| Mg 1 | −8.52 | −45.683 | −42.477 | −3.206 |  |
| I 22 | −7.50 | −100.855 | −97.443 | −3.412 |  |
| I 21 | −7.43 | −101.019 | −97.493 | −3.526 |  |
| Te 13 | −7.31 | −101.882 | −98.406 | −3.475 |  |
| Mg 2 | −7.21 | −45.969 | −42.460 | −3.508 |  |
| I 24 | −6.49 | −100.865 | −97.442 | −3.423 |  |
| I 23 | −6.42 | −101.063 | −97.484 | −3.579 |  |
| I 25 | −5.53 | −101.060 | −97.651 | −3.409 |  |
| I 26 | −5.50 | −100.828 | −97.463 | −3.365 |  |
| Mg 4 | −5.01 | −45.705 | −42.262 | −3.443 |  |
| Mg 3 | −4.95 | −45.940 | −42.468 | −3.471 |  |
| I 27 | −4.59 | −100.816 | −97.463 | −3.353 |  |
| I 28 | −4.51 | −101.087 | −97.651 | −3.436 |  |
| I 29 | −3.51 | −100.887 | −97.442 | −3.445 | yes |
| I 30 | −3.47 | −100.944 | −97.484 | −3.460 | yes |
| Mg 5 | −2.99 | −45.929 | −42.460 | −3.469 | yes |
| Te 14 | −2.72 | −101.852 | −98.406 | −3.446 | yes |
| I 31 | −2.51 | −100.873 | −97.443 | −3.430 | yes |
| I 32 | −2.50 | −100.953 | −97.493 | −3.460 | yes |
| I 33 | −1.49 | −100.922 | −97.466 | −3.457 | yes |
| I 34 | −1.48 | −101.100 | −97.657 | −3.442 | yes |
| Mg 6 | −1.00 | −45.934 | −42.477 | −3.457 | yes |
| I 35 | −0.51 | −100.953 | −97.499 | −3.455 | yes |
| I 36 | −0.47 | −101.115 | −97.657 | −3.457 | yes |
| I 37 | 0.47 | −101.115 | −97.657 | −3.457 | yes |
| I 38 | 0.51 | −100.953 | −97.499 | −3.455 | yes |
| Mg 7 | 1.00 | −45.934 | −42.477 | −3.457 | yes |
| I 39 | 1.48 | −101.100 | −97.657 | −3.442 | yes |
| I 40 | 1.49 | −100.922 | −97.466 | −3.457 | yes |
| I 41 | 2.50 | −100.953 | −97.493 | −3.460 | yes |
| I 42 | 2.51 | −100.873 | −97.443 | −3.430 | yes |
| Te 15 | 2.72 | −101.852 | −98.406 | −3.446 | yes |
| Mg 8 | 2.99 | −45.929 | −42.460 | −3.468 | yes |
| I 43 | 3.47 | −100.944 | −97.484 | −3.460 | yes |
| I 44 | 3.51 | −100.887 | −97.442 | −3.445 | yes |
| I 45 | 4.51 | −101.087 | −97.651 | −3.436 |  |
| I 46 | 4.59 | −100.816 | −97.463 | −3.353 |  |
| Mg 9 | 4.95 | −45.939 | −42.468 | −3.471 |  |
| Mg 10 | 5.01 | −45.705 | −42.262 | −3.443 |  |
| I 47 | 5.50 | −100.828 | −97.463 | −3.365 |  |
| I 48 | 5.53 | −101.060 | −97.651 | −3.409 |  |
| I 50 | 6.42 | −101.063 | −97.484 | −3.579 |  |
| I 49 | 6.49 | −100.865 | −97.442 | −3.423 |  |
| Mg 11 | 7.21 | −45.969 | −42.460 | −3.508 |  |
| Te 16 | 7.31 | −101.882 | −98.406 | −3.475 |  |
| I 52 | 7.43 | −101.019 | −97.493 | −3.526 |  |
| I 51 | 7.50 | −100.855 | −97.443 | −3.412 |  |
| Mg 12 | 8.52 | −45.683 | −42.477 | −3.206 |  |
| I 54 | 8.54 | −101.055 | −97.657 | −3.398 |  |
| I 53 | 8.78 | −100.511 | −97.466 | −3.045 |  |
| I 56 | 9.59 | −101.052 | −97.657 | −3.395 |  |
| I 55 | 9.62 | −100.515 | −97.499 | −3.016 |  |

The 22 inner atoms' mean shift is −3.453 eV, with a scatter of 0.010.

So the crystal's valence top lies at 2.122 + (−3.453) = −1.331 eV on the slab's zero. The ionisation energy is 5.105 − (−1.331) = 6.436 eV. The electron affinity is that less the gap, 6.436 − 2.087 = 4.349 eV.

At each point of the relaxation the driver returned the mean vacuum level and the held cores' mean potential, in eV.

| Point | Vacuum | Cores | Difference |
| --- | --- | --- | --- |
| 1 | 5.098 | −91.034 | 96.132 |
| 2 | 5.105 | −91.042 | 96.147 |

For both energies the error in eV is 0.010 for the inner cores' scatter, 0.015 for the last step of the relaxation and 0.000 for the mesh, which combine as √(0.010² + 0.015² + 0.000²) = 0.018, with the mesh's taken from (001). The slab's highest filled level lies 0.03 eV below the crystal's valence top. Within the atoms' spheres it is 92% I p and 6% Te s, with 40% on the 32% of the atoms that lie within 2.5 Å of the outermost. The slab's lowest empty level lies 0.05 eV above the crystal's conduction bottom. Within the atoms' spheres it is 48% I p, 43% Te p and 3% I d, with 32% on the 32% of the atoms that lie within 2.5 Å of the outermost.

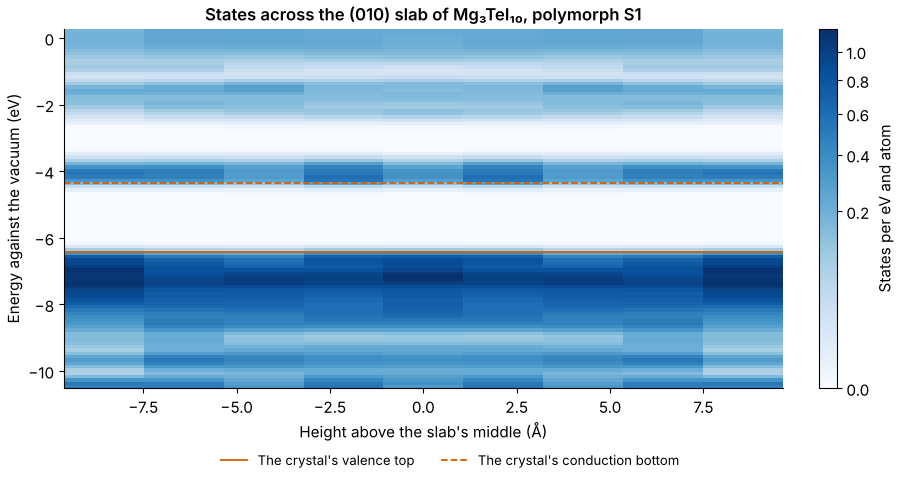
The density of states in slices across the (010) slab in r²SCAN+rVV10, counting only what lies within the atoms' spheres, with each atom shared between its two nearest slices. It comes from a 3×2×1 mesh with each level broadened by a Gaussian of 0.1 eV, so edges are blurred and a wide band can show false dips. The colour scale is stretched at its low end, so that faint states show.

These are the states per eV and atom near the edges, by slices of height in Å, for the upper half of the slab. Energies are in eV from the crystal's valence top.

| Energy | −1.1 to 1.1 | 1.1 to 3.2 | 3.2 to 5.3 | 5.3 to 7.5 | 7.5 to 9.6 |
| --- | --- | --- | --- | --- | --- |
| −2.43 | 0.152 | 0.137 | 0.162 | 0.229 | 0.152 |
| −2.23 | 0.381 | 0.383 | 0.393 | 0.451 | 0.282 |
| −2.03 | 0.536 | 0.531 | 0.472 | 0.491 | 0.362 |
| −1.83 | 0.654 | 0.581 | 0.512 | 0.477 | 0.443 |
| −1.63 | 0.712 | 0.592 | 0.644 | 0.630 | 0.624 |
| −1.43 | 0.717 | 0.619 | 0.698 | 0.705 | 0.822 |
| −1.23 | 0.762 | 0.704 | 0.746 | 0.743 | 0.920 |
| −1.03 | 0.866 | 0.877 | 0.901 | 0.905 | 1.091 |
| −0.83 | 1.130 | 0.994 | 1.030 | 0.961 | 1.115 |
| −0.63 | 1.103 | 0.954 | 0.960 | 0.851 | 1.118 |
| −0.43 | 0.874 | 0.744 | 0.669 | 0.807 | 1.027 |
| −0.23 | 0.859 | 0.826 | 0.580 | 0.688 | 0.923 |
| −0.03 | 0.393 | 0.379 | 0.228 | 0.252 | 0.363 |
| 0.17 | 0.012 | 0.012 | 0.007 | 0.008 | 0.011 |
| 0.37 | 0.000 | 0.000 | 0.000 | 0.000 | 0.000 |
| 0.57 | 0.000 | 0.000 | 0.000 | 0.000 | 0.000 |
| 0.77 | 0.000 | 0.000 | 0.000 | 0.000 | 0.000 |
| 0.97 | 0.000 | 0.000 | 0.000 | 0.000 | 0.000 |
| 1.17 | 0.000 | 0.000 | 0.000 | 0.000 | 0.000 |
| 1.37 | 0.000 | 0.000 | 0.000 | 0.000 | 0.000 |
| 1.57 | 0.000 | 0.000 | 0.000 | 0.000 | 0.000 |
| 1.77 | 0.000 | 0.000 | 0.000 | 0.000 | 0.000 |
| 1.97 | 0.030 | 0.056 | 0.026 | 0.031 | 0.029 |
| 2.17 | 0.292 | 0.537 | 0.260 | 0.364 | 0.346 |
| 2.37 | 0.364 | 0.512 | 0.300 | 0.475 | 0.554 |
| 2.57 | 0.268 | 0.451 | 0.272 | 0.364 | 0.349 |
| 2.77 | 0.068 | 0.118 | 0.073 | 0.085 | 0.076 |
| 2.97 | 0.003 | 0.005 | 0.003 | 0.004 | 0.004 |
| 3.17 | 0.000 | 0.000 | 0.000 | 0.000 | 0.000 |
| 3.37 | 0.000 | 0.000 | 0.000 | 0.000 | 0.000 |
| 3.57 | 0.000 | 0.000 | 0.000 | 0.000 | 0.000 |
| 3.77 | 0.000 | 0.000 | 0.000 | 0.000 | 0.000 |
| 3.97 | 0.019 | 0.016 | 0.014 | 0.010 | 0.006 |
| 4.17 | 0.128 | 0.103 | 0.084 | 0.063 | 0.034 |
| 4.37 | 0.094 | 0.098 | 0.138 | 0.147 | 0.096 |
| 4.57 | 0.142 | 0.142 | 0.152 | 0.159 | 0.137 |

### The (100) face

The slab has 56 atoms in 2 repeats of the crystal, and as cut is 13.4 Å thick. No thicker one was run in DFT.

This is VASP's electrostatic energy of an electron, averaged over planes, on the slab's own zero. Each pair is a height above the slab's middle in Å and the energy in eV.

```
−13.34 4.686; −12.84 4.686; −12.34 4.686; −11.84 4.686; −11.34 4.685; −10.84 4.684; −10.34 4.675; −9.84 4.637; −9.34 4.475; −8.84 3.676; −8.34 2.905; −7.84 2.963; −7.34 2.745; −6.84 1.587; −6.34 −0.337; −5.84 −2.747; −5.34 −3.717; −4.84 −3.338; −4.34 −4.420; −3.84 −5.661; −3.34 −5.195; −2.84 −4.989; −2.34 −4.822; −1.84 −4.907; −1.34 −4.838; −0.84 −4.005; −0.34 −3.921; 0.16 −4.181; 0.66 −3.836; 1.16 −4.157; 1.66 −3.921; 2.16 −3.675; 2.66 −4.402; 3.16 −5.051; 3.66 −5.300; 4.16 −5.582; 4.66 −5.047; 5.16 −4.867; 5.66 −4.006; 6.16 −2.033; 6.66 −0.564; 7.16 1.007; 7.66 3.099; 8.16 3.823; 8.66 3.972; 9.16 4.004; 9.66 4.010; 10.16 4.012; 10.66 4.012; 11.16 4.012; 11.66 4.012; 12.16 4.012; 12.66 4.012; 13.16 4.012
```

The vacuum level, read 1.5 Å from the cell's edge, is 4.686 eV below the slab and 4.012 above it. It changes by 0.000 eV over the next 0.7 Å inward.

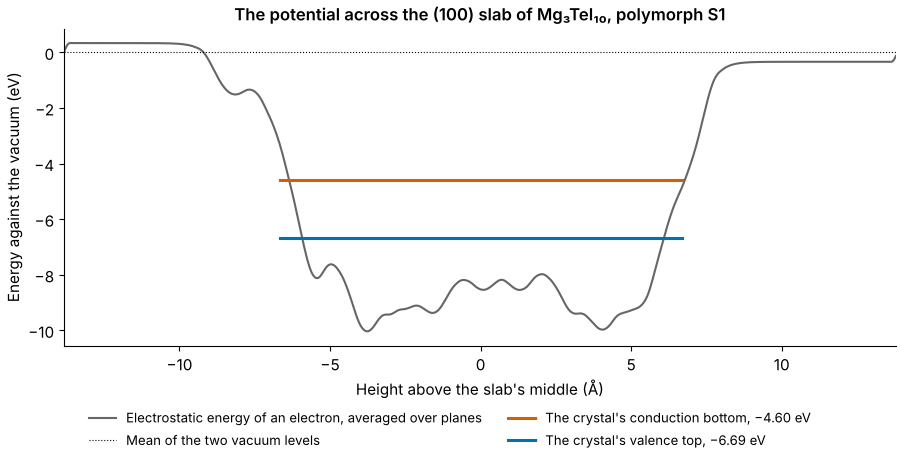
The potential across the (100) slab in r²SCAN+rVV10, with the crystal's band edges placed on it. The step at the cell's edge is the dipole correction.

VASP printed the potential at each atom's core, and the levels at the k-points of the slab's highest filled one and its lowest empty one:

```
 average (electrostatic) potential at core
       1 -46.0364       2 -46.7484       3 -46.9102       4 -46.8917       5 -46.9809
       6 -46.9570       7 -46.9418       8 -46.8959       9 -47.0762      10 -46.9483
      11 -46.9943      12 -46.8264      13-102.9849      14-102.9359      15-102.7094
      16-103.1545      17-100.1087      18-101.6492      19-101.4842      20-101.9669
      21-102.2179      22-101.3439      23-102.0278      24-102.0108      25-102.0915
      26-102.0959      27-101.8986      28-102.2003      29-102.1508      30-102.0467
      31-101.8351      32-102.1482      33-102.0351      34-101.7788      35-101.9404
      36-102.2126      37-102.0527      38-101.9765      39-101.8438      40-101.4559
      41-101.8426      42-101.8530      43-102.1827      44-102.9378      45-102.2511
      46-101.8998      47-102.1358      48-102.0424      49-102.0729      50-102.1329
      51-101.4050      52-101.7509      53-101.5799      54-101.5573      55-101.7695
      56-102.3637

 k-point     2 :       0.5000    0.0000    0.0000
  band No.  band energies     occupation 
    162      -2.3259      2.00000
    163      -1.8067      2.00000
    164      -1.7705      2.00000
    165      -1.0304      0.00000
    166      -0.2774      0.00000
    167      -0.2094      0.00000

 k-point     3 :       0.0000    0.5000    0.0000
  band No.  band energies     occupation 
    162      -2.3233      2.00000
    163      -1.8082      2.00000
    164      -1.7719      2.00000
    165      -1.0378      0.00000
    166      -0.2588      0.00000
    167      -0.2310      0.00000
```

The potential at each atom's core, in eV, is compared with that at the same site of the crystal. The atoms marked as inner give the shift between the two zeros, and the others show how far the face's influence reaches.

| Atom | Height (Å) | In the slab | In the crystal | Shift | Inner |
| --- | --- | --- | --- | --- | --- |
| I 17 | −8.26 | −100.109 | −97.443 | −2.666 |  |
| I 18 | −6.81 | −101.649 | −97.484 | −4.165 |  |
| I 19 | −5.91 | −101.484 | −97.484 | −4.000 |  |
| Mg 1 | −5.90 | −46.036 | −42.262 | −3.774 |  |
| Mg 2 | −5.65 | −46.748 | −42.468 | −4.280 |  |
| I 20 | −5.62 | −101.967 | −97.443 | −4.524 |  |
| I 21 | −5.28 | −102.218 | −97.657 | −4.561 |  |
| I 22 | −5.18 | −101.344 | −97.499 | −3.845 |  |
| Mg 3 | −4.67 | −46.910 | −42.477 | −4.433 |  |
| I 23 | −4.20 | −102.028 | −97.493 | −4.535 |  |
| I 25 | −4.19 | −102.091 | −97.651 | −4.441 |  |
| I 24 | −4.12 | −102.011 | −97.442 | −4.569 |  |
| I 26 | −3.71 | −102.096 | −97.463 | −4.633 |  |
| Mg 4 | −3.56 | −46.892 | −42.460 | −4.431 |  |
| Te 13 | −3.50 | −102.985 | −98.406 | −4.578 |  |
| I 27 | −3.11 | −101.899 | −97.466 | −4.433 |  |
| I 28 | −2.86 | −102.200 | −97.657 | −4.543 |  |
| I 29 | −2.58 | −102.151 | −97.657 | −4.493 |  |
| I 30 | −2.37 | −102.047 | −97.466 | −4.581 | yes |
| Mg 5 | −2.03 | −46.981 | −42.460 | −4.521 | yes |
| Te 14 | −1.93 | −102.936 | −98.406 | −4.529 | yes |
| I 31 | −1.68 | −101.835 | −97.463 | −4.372 | yes |
| I 32 | −1.34 | −102.148 | −97.651 | −4.498 | yes |
| I 33 | −1.22 | −102.035 | −97.442 | −4.593 | yes |
| I 34 | −1.00 | −101.779 | −97.493 | −4.286 | yes |
| Mg 6 | −0.67 | −46.957 | −42.477 | −4.480 | yes |
| I 35 | −0.32 | −101.940 | −97.499 | −4.442 | yes |
| I 36 | −0.14 | −102.213 | −97.657 | −4.555 | yes |
| I 37 | 0.14 | −102.053 | −97.443 | −4.610 | yes |
| I 38 | 0.36 | −101.977 | −97.484 | −4.492 | yes |
| Mg 7 | 0.70 | −46.942 | −42.468 | −4.473 | yes |
| Mg 8 | 0.70 | −46.896 | −42.262 | −4.634 | yes |
| I 39 | 1.04 | −101.844 | −97.484 | −4.360 | yes |
| I 40 | 1.27 | −101.456 | −97.443 | −4.013 | yes |
| I 41 | 1.54 | −101.843 | −97.657 | −4.185 | yes |
| I 42 | 1.72 | −101.853 | −97.499 | −4.354 | yes |
| Mg 9 | 2.07 | −47.076 | −42.477 | −4.599 | yes |
| I 43 | 2.40 | −102.183 | −97.493 | −4.690 | yes |
| I 44 | 2.70 | −102.938 | −97.442 | −5.496 |  |
| I 45 | 2.75 | −102.251 | −97.651 | −4.600 |  |
| I 46 | 3.13 | −101.900 | −97.463 | −4.437 |  |
| Te 15 | 3.45 | −102.709 | −98.406 | −4.303 |  |
| Mg 10 | 3.59 | −46.948 | −42.460 | −4.488 |  |
| I 47 | 3.72 | −102.136 | −97.466 | −4.670 |  |
| I 48 | 4.07 | −102.042 | −97.657 | −4.385 |  |
| I 50 | 4.30 | −102.133 | −97.466 | −4.667 |  |
| I 49 | 4.39 | −102.073 | −97.657 | −4.416 |  |
| Mg 11 | 4.70 | −46.994 | −42.460 | −4.534 |  |
| Te 16 | 4.81 | −103.154 | −98.406 | −4.748 |  |
| I 51 | 5.29 | −101.405 | −97.463 | −3.942 |  |
| I 52 | 5.50 | −101.751 | −97.651 | −4.100 |  |
| I 53 | 5.52 | −101.580 | −97.442 | −4.138 |  |
| Mg 12 | 5.67 | −46.826 | −42.477 | −4.350 |  |
| I 54 | 5.94 | −101.557 | −97.493 | −4.064 |  |
| I 56 | 6.77 | −102.364 | −97.657 | −4.706 |  |
| I 55 | 6.82 | −101.769 | −97.499 | −4.271 |  |

The 20 inner atoms' mean shift is −4.463 eV, with a scatter of 0.158 about a slope that, if it went on, would drop 0.12 eV from the middle to a side.

So the crystal's valence top lies at 2.122 + (−4.463) = −2.341 eV on the slab's zero. The ionisation energy is 4.349 − (−2.341) = 6.690 eV, as the mean of 7.03 below and 6.35 above. The electron affinity is that less the gap, 6.690 − 2.087 = 4.603 eV.

At each point of the relaxation the driver returned the mean vacuum level and the held cores' mean potential, in eV.

| Point | Vacuum | Cores | Difference |
| --- | --- | --- | --- |
| 1 | 4.349 | −88.235 | 92.584 |
| 2 | 4.349 | −88.250 | 92.599 |

For both energies the error in eV is 0.158 for the inner cores' scatter, 0.120 for the field inside, 0.015 for the last step of the relaxation and 0.000 for the mesh, which combine as √(0.158² + 0.120² + 0.015² + 0.000²) = 0.199, with the mesh's taken from (001). The slab's highest filled level lies 0.57 eV above the crystal's valence top. Within the atoms' spheres it is 99% I p, with 96% on the 25% of the atoms that lie within 2.5 Å of the outermost. The slab's lowest empty level lies 0.78 eV below the crystal's conduction bottom. Within the atoms' spheres it is 51% I p, 42% Te p and 2% I d, with 58% on the 25% of the atoms that lie within 2.5 Å of the outermost.

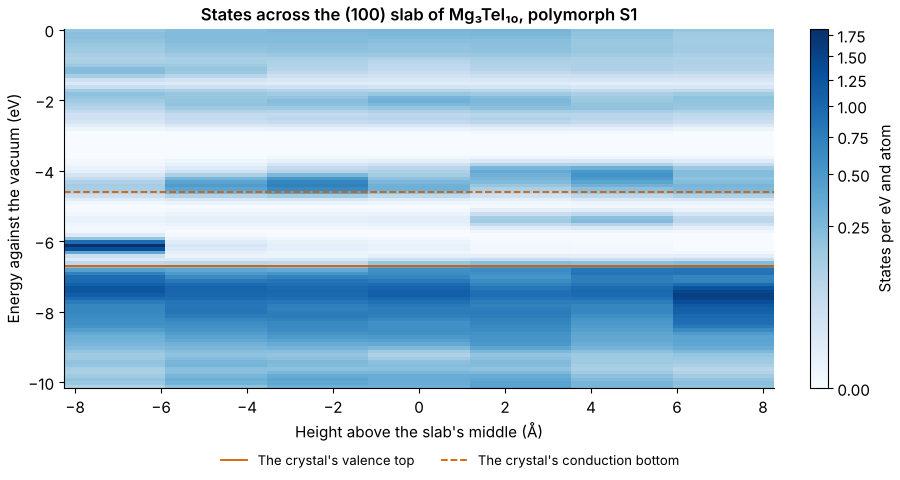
The density of states in slices across the (100) slab in r²SCAN+rVV10, counting only what lies within the atoms' spheres, with each atom shared between its two nearest slices. It comes from a 2×2×1 mesh with each level broadened by a Gaussian of 0.1 eV, so edges are blurred and a wide band can show false dips. The colour scale is stretched at its low end, so that faint states show.

These are the states per eV and atom near the edges, by slices of height in Å. Energies are in eV from the crystal's valence top.

| Energy | −8.3 to −5.9 | −5.9 to −3.5 | −3.5 to −1.2 | −1.2 to 1.2 | 1.2 to 3.5 | 3.5 to 5.9 | 5.9 to 8.3 |
| --- | --- | --- | --- | --- | --- | --- | --- |
| −2.43 | 0.180 | 0.221 | 0.221 | 0.148 | 0.263 | 0.210 | 0.253 |
| −2.23 | 0.273 | 0.304 | 0.343 | 0.357 | 0.503 | 0.336 | 0.386 |
| −2.03 | 0.315 | 0.419 | 0.482 | 0.503 | 0.533 | 0.370 | 0.403 |
| −1.83 | 0.459 | 0.524 | 0.609 | 0.583 | 0.610 | 0.430 | 0.631 |
| −1.63 | 0.576 | 0.604 | 0.648 | 0.572 | 0.677 | 0.502 | 0.906 |
| −1.43 | 0.628 | 0.774 | 0.774 | 0.735 | 0.767 | 0.583 | 0.988 |
| −1.23 | 0.668 | 0.837 | 0.725 | 0.769 | 0.748 | 0.674 | 1.110 |
| −1.03 | 0.770 | 0.849 | 0.815 | 0.893 | 0.759 | 0.751 | 1.343 |
| −0.83 | 1.135 | 1.009 | 0.990 | 1.097 | 0.918 | 0.961 | 1.570 |
| −0.63 | 1.233 | 1.039 | 0.977 | 1.043 | 0.817 | 0.948 | 1.246 |
| −0.43 | 0.958 | 0.808 | 0.847 | 0.810 | 0.611 | 0.754 | 0.704 |
| −0.23 | 0.712 | 0.481 | 0.522 | 0.608 | 0.574 | 0.867 | 0.860 |
| −0.03 | 0.225 | 0.244 | 0.206 | 0.410 | 0.480 | 0.527 | 0.558 |
| 0.17 | 0.013 | 0.015 | 0.015 | 0.043 | 0.058 | 0.049 | 0.057 |
| 0.37 | 0.379 | 0.004 | 0.001 | 0.001 | 0.000 | 0.000 | 0.000 |
| 0.57 | 1.830 | 0.019 | 0.006 | 0.003 | 0.000 | 0.000 | 0.000 |
| 0.77 | 0.184 | 0.002 | 0.001 | 0.000 | 0.000 | 0.000 | 0.000 |
| 0.97 | 0.000 | 0.000 | 0.000 | 0.000 | 0.000 | 0.001 | 0.000 |
| 1.17 | 0.001 | 0.002 | 0.002 | 0.003 | 0.062 | 0.099 | 0.033 |
| 1.37 | 0.002 | 0.004 | 0.004 | 0.007 | 0.133 | 0.212 | 0.070 |
| 1.57 | 0.000 | 0.000 | 0.000 | 0.000 | 0.005 | 0.008 | 0.003 |
| 1.77 | 0.001 | 0.001 | 0.002 | 0.001 | 0.000 | 0.001 | 0.002 |
| 1.97 | 0.042 | 0.103 | 0.142 | 0.072 | 0.032 | 0.076 | 0.110 |
| 2.17 | 0.131 | 0.410 | 0.632 | 0.310 | 0.119 | 0.221 | 0.254 |
| 2.37 | 0.107 | 0.408 | 0.687 | 0.261 | 0.246 | 0.404 | 0.235 |
| 2.57 | 0.023 | 0.116 | 0.253 | 0.141 | 0.311 | 0.551 | 0.222 |
| 2.77 | 0.002 | 0.012 | 0.060 | 0.082 | 0.266 | 0.317 | 0.164 |
| 2.97 | 0.000 | 0.001 | 0.004 | 0.005 | 0.015 | 0.017 | 0.009 |
| 3.17 | 0.000 | 0.000 | 0.000 | 0.000 | 0.000 | 0.000 | 0.000 |
| 3.37 | 0.000 | 0.000 | 0.000 | 0.000 | 0.000 | 0.000 | 0.000 |
| 3.57 | 0.000 | 0.000 | 0.000 | 0.000 | 0.000 | 0.000 | 0.000 |
| 3.77 | 0.000 | 0.000 | 0.000 | 0.000 | 0.000 | 0.000 | 0.000 |
| 3.97 | 0.008 | 0.015 | 0.019 | 0.020 | 0.027 | 0.022 | 0.013 |
| 4.17 | 0.033 | 0.062 | 0.078 | 0.089 | 0.105 | 0.087 | 0.060 |
| 4.37 | 0.059 | 0.096 | 0.090 | 0.108 | 0.128 | 0.134 | 0.109 |
| 4.57 | 0.119 | 0.190 | 0.211 | 0.256 | 0.244 | 0.188 | 0.182 |

### The hybrid's correction

A semilocal functional usually puts a crystal's filled levels too high and its gap too narrow. The effect of the hybrid HSE06 is found on a thin slab of 28 atoms cut on (012) and relaxed in PET-MAD, and on the crystal. Each is run in both functionals at one geometry, cutoff (500 eV) and mesh, so that those errors cancel. The slab gives the move of the valence top against the vacuum, and the crystal the change of the gap.

The thin slab in r²SCAN+rVV10, with its cycles, its levels at the two edges and its planar average:

```
       N       E                     dE             d eps       ncg     rms          rms(c)
DAV:   1    -0.582530512257E+03   -0.58253E+03   -0.88771E+00   540   0.851E+00    0.633E+00
DAV:   2    -0.581691981689E+03    0.83853E+00   -0.21202E+00   540   0.317E+00    0.112E+01
DAV:   3    -0.581624208203E+03    0.67773E-01   -0.13274E-01   570   0.771E-01    0.105E+01
DAV:   4    -0.581307196445E+03    0.31701E+00   -0.18340E-01   600   0.102E+00    0.785E+00
DAV:   5    -0.581159936544E+03    0.14726E+00   -0.45863E-01   570   0.146E+00    0.246E+00
DAV:   6    -0.581177742362E+03   -0.17806E-01   -0.12756E-01   555   0.668E-01    0.102E+00
DAV:   7    -0.581172877818E+03    0.48645E-02   -0.11628E-02   555   0.318E-01    0.102E+00
DAV:   8    -0.581172695464E+03    0.18235E-03   -0.53873E-03   615   0.170E-01    0.116E+00
DAV:   9    -0.581172996430E+03   -0.30097E-03   -0.51215E-04   555   0.737E-02    0.867E-01
DAV:  10    -0.581174287978E+03   -0.12915E-02   -0.82168E-04   510   0.116E-01    0.511E-01
DAV:  11    -0.581175009496E+03   -0.72152E-03   -0.51366E-04   570   0.868E-02    0.329E-01
DAV:  12    -0.581175558714E+03   -0.54922E-03   -0.22655E-04   510   0.524E-02    0.231E-01
DAV:  13    -0.581177274268E+03   -0.17156E-02   -0.11942E-03   510   0.136E-01    0.711E-02
DAV:  14    -0.581178237669E+03   -0.96340E-03   -0.11228E-03   555   0.112E-01    0.169E-01
DAV:  15    -0.581178399188E+03   -0.16152E-03   -0.34932E-04   570   0.420E-02    0.181E-01
DAV:  16    -0.581178369010E+03    0.30178E-04   -0.10650E-05   435   0.117E-02    0.177E-01
DAV:  17    -0.581178662053E+03   -0.29304E-03   -0.61087E-05   525   0.274E-02    0.183E-01
DAV:  18    -0.581179117728E+03   -0.45568E-03   -0.29715E-04   540   0.510E-02    0.114E-01
DAV:  19    -0.581179231219E+03   -0.11349E-03   -0.54497E-05   585   0.178E-02    0.722E-02
DAV:  20    -0.581179332710E+03   -0.10149E-03   -0.86619E-06   405   0.884E-03    0.338E-02
DAV:  21    -0.581179469837E+03   -0.13713E-03   -0.37555E-05   540   0.141E-02    0.270E-02
DAV:  22    -0.581179521003E+03   -0.51166E-04   -0.14135E-05   480   0.847E-03    0.420E-02
DAV:  23    -0.581179516825E+03    0.41781E-05   -0.40379E-06   435   0.523E-03
   1 F= -.58117952E+03 E0= -.58117952E+03  d E =-.249303E-14

 k-point     1 :       0.0000    0.0000    0.0000
  band No.  band energies     occupation 
     80      -4.1506      2.00000
     81      -4.0642      2.00000
     82      -3.9866      2.00000
     83      -1.6787      0.00000
     84      -1.6653      0.00000
     85      -1.6326      0.00000

 k-point     2 :       0.3333    0.0000    0.0000
  band No.  band energies     occupation 
     80      -4.1483      2.00000
     81      -4.0954      2.00000
     82      -4.0252      2.00000
     83      -1.7156      0.00000
     84      -1.7080      0.00000
     85      -1.5763      0.00000

−10.67 2.536; −10.17 2.536; −9.67 2.537; −9.17 2.537; −8.67 2.537; −8.17 2.538; −7.67 2.538; −7.17 2.539; −6.67 2.538; −6.17 2.533; −5.67 2.509; −5.17 2.391; −4.67 1.780; −4.17 0.158; −3.67 −0.963; −3.17 −1.619; −2.67 −2.159; −2.17 −3.178; −1.67 −6.061; −1.17 −7.809; −0.67 −6.710; −0.17 −5.964; 0.33 −5.970; 0.83 −7.228; 1.33 −7.615; 1.83 −5.062; 2.33 −2.658; 2.83 −1.988; 3.33 −1.402; 3.83 −0.754; 4.33 0.728; 4.83 2.098; 5.33 2.449; 5.83 2.521; 6.33 2.536; 6.83 2.539; 7.33 2.539; 7.83 2.538; 8.33 2.538; 8.83 2.537; 9.33 2.537; 9.83 2.536; 10.33 2.536; 10.83 2.536
```

The crystal in r²SCAN+rVV10:

```
       N       E                     dE             d eps       ncg     rms          rms(c)
DAV:   1    -0.584657706834E+03   -0.58466E+03   -0.54436E+00  1965   0.659E+00    0.564E+00
DAV:   2    -0.584635459918E+03    0.22247E-01   -0.22785E-01  2295   0.118E+00    0.505E+00
DAV:   3    -0.584629064927E+03    0.63950E-02   -0.23386E-02  2430   0.323E-01    0.323E+00
DAV:   4    -0.584622799513E+03    0.62654E-02   -0.13582E-02  2235   0.279E-01    0.170E-01
DAV:   5    -0.584622872330E+03   -0.72816E-04   -0.92000E-04  2355   0.750E-02    0.133E-01
DAV:   6    -0.584622888113E+03   -0.15783E-04   -0.11399E-04  2565   0.265E-02    0.983E-02
DAV:   7    -0.584622904251E+03   -0.16139E-04   -0.22921E-05  2160   0.219E-02    0.185E-02
DAV:   8    -0.584622907542E+03   -0.32908E-05   -0.33041E-05  2295   0.128E-02
   1 F= -.58462291E+03 E0= -.58462291E+03  d E =-.713727E-17

 k-point     1 :       0.0000    0.0000    0.0000
  band No.  band energies     occupation 
     80       2.0176      2.00000
     81       2.0576      2.00000
     82       2.1219      2.00000
     83       4.3001      0.00000
     84       4.3244      0.00000
     85       4.3451      0.00000

 k-point     6 :       0.3333    0.0000    0.5000
  band No.  band energies     occupation 
     80       1.9033      2.00000
     81       1.9904      2.00000
     82       2.0347      2.00000
     83       4.2177      0.00000
     84       4.3120      0.00000
     85       4.4764      0.00000
```

The thin slab in HSE06, with its cycles, its levels at the two edges and its planar average:

```
       N       E                     dE             d eps       ncg     rms          rms(c)
DAV:   1    -0.795107210442E+02   -0.79511E+02   -0.74545E+00   470   0.771E+00    0.352E+01
DAV:   2    -0.795665741855E+02   -0.55853E-01   -0.28752E-01   540   0.140E+00    0.275E+01
DAV:   3    -0.795394900002E+02    0.27084E-01   -0.17417E-01   520   0.113E+00    0.265E+00
DAV:   4    -0.795360351141E+02    0.34549E-02   -0.48676E-02   500   0.447E-01    0.443E+00
DAV:   5    -0.795371820707E+02   -0.11470E-02   -0.23472E-03   640   0.101E-01    0.561E+00
DAV:   6    -0.795244401257E+02    0.12742E-01   -0.17731E-02   500   0.345E-01    0.539E+00
DAV:   7    -0.795272154882E+02   -0.27754E-02   -0.12410E-02   510   0.192E-01    0.349E+00
DAV:   8    -0.795266362738E+02    0.57921E-03   -0.16096E-03   480   0.876E-02    0.279E+00
DAV:   9    -0.795266154507E+02    0.20823E-04   -0.19123E-04   530   0.285E-02    0.260E+00
DAV:  10    -0.795265209919E+02    0.94459E-04   -0.75764E-05   490   0.185E-02    0.203E+00
DAV:  11    -0.795264545263E+02    0.66466E-04   -0.64386E-05   510   0.167E-02    0.141E+00
DAV:  12    -0.795263675975E+02    0.86929E-04   -0.12643E-04   490   0.264E-02    0.956E-01
DAV:  13    -0.795263742005E+02   -0.66031E-05   -0.10588E-04   520   0.196E-02    0.780E-01
DAV:  14    -0.795263864958E+02   -0.12295E-04   -0.37891E-05   500   0.118E-02    0.645E-01
DAV:  15    -0.795264051136E+02   -0.18618E-04   -0.19575E-05   510   0.101E-02    0.495E-01
DAV:  16    -0.795264093205E+02   -0.42070E-05   -0.79822E-06   460   0.554E-03    0.366E-01
DAV:  17    -0.795264080645E+02    0.12560E-05   -0.20185E-06   350   0.420E-03
   1 F= -.79526408E+02 E0= -.79526408E+02  d E =-.171107E-11

 k-point     1 :       0.0000    0.0000    0.0000
  band No.  band energies     occupation 
     80      -4.5389      2.00000
     81      -4.4845      2.00000
     82      -4.3010      2.00000
     83      -1.5325      0.00000
     84      -1.5011      0.00000
     85      -1.4511      0.00000

 k-point     2 :       0.3333    0.0000    0.0000
  band No.  band energies     occupation 
     80      -4.5170      2.00000
     81      -4.4565      2.00000
     82      -4.4287      2.00000
     83      -1.5556      0.00000
     84      -1.5479      0.00000
     85      -1.4036      0.00000

−10.67 2.530; −10.17 2.530; −9.67 2.530; −9.17 2.530; −8.67 2.530; −8.17 2.530; −7.67 2.530; −7.17 2.529; −6.67 2.528; −6.17 2.522; −5.67 2.496; −5.17 2.377; −4.67 1.767; −4.17 0.151; −3.67 −0.968; −3.17 −1.619; −2.67 −2.153; −2.17 −3.164; −1.67 −6.040; −1.17 −7.780; −0.67 −6.677; −0.17 −5.926; 0.33 −5.934; 0.83 −7.196; 1.33 −7.590; 1.83 −5.043; 2.33 −2.650; 2.83 −1.984; 3.33 −1.404; 3.83 −0.759; 4.33 0.719; 4.83 2.085; 5.33 2.436; 5.83 2.509; 6.33 2.525; 6.83 2.528; 7.33 2.529; 7.83 2.530; 8.33 2.530; 8.83 2.530; 9.33 2.530; 9.83 2.530; 10.33 2.530; 10.83 2.530
```

The crystal in HSE06:

```
       N       E                     dE             d eps       ncg     rms          rms(c)
DAV:   1    -0.804243617138E+02   -0.80424E+02   -0.74549E+00  2040   0.711E+00    0.353E+01
DAV:   2    -0.804806441449E+02   -0.56282E-01   -0.28884E-01  2260   0.127E+00    0.279E+01
DAV:   3    -0.804479397627E+02    0.32704E-01   -0.19443E-01  2020   0.118E+00    0.378E+00
DAV:   4    -0.804450402887E+02    0.28995E-02   -0.47715E-02  2220   0.459E-01    0.371E+00
DAV:   5    -0.804462922769E+02   -0.12520E-02   -0.19573E-03  2640   0.949E-02    0.466E+00
DAV:   6    -0.804360487248E+02    0.10244E-01   -0.11723E-02  2200   0.296E-01    0.422E+00
DAV:   7    -0.804373591484E+02   -0.13104E-02   -0.95279E-03  2240   0.188E-01    0.266E+00
DAV:   8    -0.804370694597E+02    0.28969E-03   -0.15442E-03  2180   0.827E-02    0.214E+00
DAV:   9    -0.804370523550E+02    0.17105E-04   -0.13325E-04  2300   0.233E-02    0.204E+00
DAV:  10    -0.804370319862E+02    0.20369E-04   -0.27122E-05  2220   0.975E-03    0.181E+00
DAV:  11    -0.804369034044E+02    0.12858E-03   -0.88891E-05  2100   0.200E-02    0.927E-01
DAV:  12    -0.804368858252E+02    0.17579E-04   -0.29689E-05  2120   0.104E-02    0.807E-01
DAV:  13    -0.804368664528E+02    0.19372E-04   -0.59334E-06  1980   0.558E-03    0.736E-01
DAV:  14    -0.804368475739E+02    0.18879E-04   -0.65582E-06  1960   0.592E-03    0.698E-01
DAV:  15    -0.804367955528E+02    0.52021E-04   -0.51549E-05  2180   0.179E-02    0.379E-01
DAV:  16    -0.804367940875E+02    0.14653E-05   -0.47281E-05  2180   0.131E-02    0.227E-01
DAV:  17    -0.804367961190E+02   -0.20314E-05   -0.86256E-06  1920   0.515E-03
   1 F= -.80436796E+02 E0= -.80436796E+02  d E =-.787663E-20

 k-point     1 :       0.0000    0.0000    0.0000
  band No.  band energies     occupation 
     80       1.6047      2.00000
     81       1.6281      2.00000
     82       1.7660      2.00000
     83       4.4647      0.00000
     84       4.4796      0.00000
     85       4.4931      0.00000

 k-point     6 :       0.3333    0.0000    0.5000
  band No.  band energies     occupation 
     80       1.4734      2.00000
     81       1.6133      2.00000
     82       1.6776      2.00000
     83       4.3729      0.00000
     84       4.4578      0.00000
     85       4.6495      0.00000
```

| eV | r²SCAN+rVV10 | HSE06 |
| --- | --- | --- |
| Slab (3×1×1): vacuum level | 2.537 | 2.530 |
| Slab: highest filled level | −3.987 | −4.301 |
| Slab: their difference | 6.524 | 6.831 |
| Crystal (3×2×2): highest filled level | 2.122 | 1.766 |
| Crystal: lowest empty level | 4.218 | 4.373 |
| Crystal: gap on that mesh | 2.096 | 2.607 |

HSE06 changes the ionisation energy by 6.831 − 6.524 = +0.307 eV, and the gap by +0.511 eV, to 2.60. The electron affinity therefore changes by −0.204 eV. These changes are applied to every face, which assumes that the thin slab's levels respond as the crystal's do. As a test, the thin slab's own gap goes from 2.271 to 2.745 eV, a change that differs from the crystal's by 0.037 eV. That is taken as the error of the shift, though it tests the gap and not the valence top alone.

### The alignment

| Face | Ionisation energy, r²SCAN+rVV10 (eV) | Electron affinity (eV) | Ionisation energy, shifted by HSE06 (eV) | Electron affinity (eV) |
| --- | --- | --- | --- | --- |
| (001) | 6.44 | 4.35 | 6.74 | 4.15 |
| (010) | 6.44 | 4.35 | 6.74 | 4.14 |
| (100) | 6.69 | 4.60 | 7.00 | 4.40 |

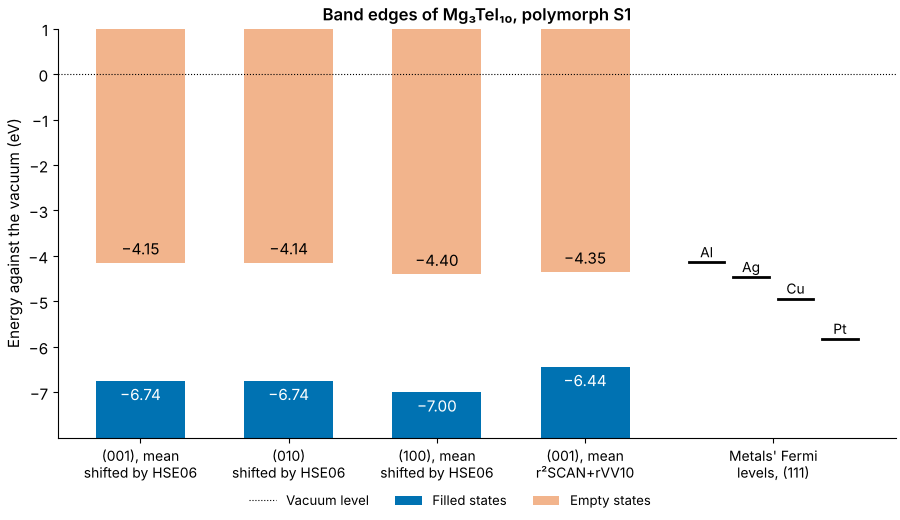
The band edges against the vacuum, face by face, beside the Fermi levels of metals as calculated in r²SCAN+rVV10. A mean is that of a slab's two unlike sides.

In r²SCAN+rVV10 the (001) slab has no state as much as 0.15 eV inside the crystal's gap, on its k-mesh.

By the Schottky–Mott rule a metal of work function Φ has a barrier of Φ less the affinity for electrons, and of the ionisation energy less Φ for holes. A negative barrier means that carriers spill in. Real interfaces have states of their own, which draw the barriers toward a common value. The metals' work functions come from (111) slabs, calculated in r²SCAN+rVV10 by the same method. For each, the Fermi level and the planar average were:

```
Al, 9 layers, 20×20×1 mesh

 E-fermi :   4.0038     XC(G=0):  -7.6679     alpha+bet : -9.9940

−14.64 8.146; −13.14 8.146; −11.64 8.032; −10.14 3.371; −8.64 −3.695; −7.14 −11.490; −5.64 3.044; −4.14 −6.661; −2.64 −9.401; −1.14 3.188; 0.36 −9.142; 1.86 −6.858; 3.36 3.047; 4.86 −11.383; 6.36 −4.547; 7.86 2.814; 9.36 −13.411; 10.86 7.278; 12.36 8.130; 13.86 8.147; 15.36 8.145
```

So Al has 8.146 − (4.004) = 4.14 eV.

```
Ag, 9 layers, 20×20×1 mesh

 E-fermi :   3.0705     XC(G=0):  -8.9833     alpha+bet : -6.3007

−15.12 7.538; −13.62 7.537; −12.12 7.489; −10.62 5.384; −9.12 −10.134; −7.62 −4.396; −6.12 2.654; −4.62 −13.264; −3.12 0.235; −1.62 −0.237; −0.12 −13.071; 1.38 2.918; 2.88 −5.026; 4.38 −9.917; 5.88 3.656; 7.38 −9.875; 8.88 −4.741; 10.38 3.585; 11.88 7.450; 13.38 7.536; 14.88 7.538
```

So Ag has 7.538 − (3.070) = 4.47 eV.

```
Cu, 10 layers, 22×22×1 mesh

 E-fermi :   1.7365     XC(G=0):  -9.4817     alpha+bet : -7.3724

−14.81 6.679; −13.31 6.674; −11.81 6.627; −10.31 4.255; −8.81 −5.879; −7.31 −8.695; −5.81 −1.137; −4.31 0.255; −2.81 −7.567; −1.31 −7.301; 0.19 0.661; 1.69 −1.623; 3.19 −9.003; 4.69 −5.147; 6.19 1.355; 7.69 −3.765; 9.19 −9.046; 10.69 5.743; 12.19 6.656; 13.69 6.675; 15.19 6.680
```

So Cu has 6.679 − (1.736) = 4.94 eV.

```
Pt, 9 layers, 20×20×1 mesh

 E-fermi :   4.3449     XC(G=0): -10.1580     alpha+bet : -9.2344

−14.69 10.172; −13.19 10.170; −11.69 10.127; −10.19 6.765; −8.69 −10.223; −7.19 −10.721; −5.69 3.965; −4.19 −12.144; −2.69 −10.215; −1.19 3.995; 0.31 −12.902; 1.81 −9.117; 3.31 3.831; 4.81 −13.684; 6.31 −8.427; 7.81 4.113; 9.31 −14.334; 10.81 9.616; 12.31 10.164; 13.81 10.171; 15.31 10.172
```

So Pt has 10.172 − (4.345) = 5.83 eV.

The barriers are those on (001), as the mean of its two sides, in the HSE06-shifted levels, whose ionisation energy is 6.74 eV and affinity 4.15 eV. Another face's differ as its edges do.

| Metal | Φ on (111) (eV) | Barrier for electrons (eV) | Barrier for holes (eV) |
| --- | --- | --- | --- |
| Al | 4.14 | 0.00 | 2.60 |
| Ag | 4.47 | 0.32 | 2.28 |
| Cu | 4.94 | 0.80 | 1.80 |
| Pt | 5.83 | 1.68 | 0.92 |

### Result

On (001), the lowest of the faces that give band edges in DFT, the ionisation energy is 6.74 ± 0.04 eV and the electron affinity 4.15 ± 0.04 eV in the HSE06-shifted levels, with a gap of 2.60 eV. These are the means of its two unlike sides. The error in eV is 0.004 for the inner cores' scatter, 0.004 for the field inside, 0.008 for the last step of the relaxation, 0.000 for the mesh and 0.037 for the hybrid's shift, which combine as √(0.004² + 0.004² + 0.008² + 0.000² + 0.037²) = 0.038, and leaves out the functional's own. In r²SCAN+rVV10 they are 6.44 and 4.35 eV, which shows how much the functional matters. In the HSE06-shifted levels they are 6.74 and 4.14 eV on (010) and 7.00 and 4.40 eV on (100).

By the Schottky–Mott rule, which ignores the interface's own states, the barrier for electrons from Al is none, and that for holes from Pt is 0.92 eV. Water's redox levels weren't simulated, so nothing is claimed about splitting it.

### Limits

The faces are clean and in vacuum. Water, adsorbates or another termination add dipoles, which would move these levels. Spin–orbit coupling is left out, and would move an edge that lies on a heavy element.
